# Simulated properties of TaTi4NbVPS16Cl4, polymorph F1 (part 1 of 4)

The nominal charges in TaTi4NbVPS16Cl4 are Ta +5, Ti +4, Nb +5, V +5, P +5, S -2 and Cl -1. A structure search gave the polymorphs and their orderings their names. “The learned potential” is the interatomic potential of that search. PET-MAD and PET-OMat are open learned potentials, and are named wherever they're used. Our DFT code, like VASP, is a plane-wave DFT code. These logs supplement a report on the compound, whose other calculations supply the inputs that aren't derived here.

F1-1, one ordering of polymorph F1, as relaxed in r²SCAN+rVV10 with no U, in fractional coordinates:
Cm; a 17.882, b 13.609, c 10.273, α 90.0, β 116.7, γ 90.0
Ta 2a 0.949 0.500 0.624
Ta 2a 0.447 0.500 0.628
Ti 4b 0.947 0.249 0.626
Ti 4b 0.045 0.375 0.369
Ti 4b 0.153 0.389 0.888
Ti 4b 0.655 0.610 0.891
Nb 4b 0.043 0.114 0.370
V 2a 0.831 0.500 0.105
V 2a 0.327 0.500 0.103
P 4b 0.871 0.249 0.128
S 4b 0.883 0.375 0.724
S 4b 0.105 0.249 0.269
S 4b 0.050 0.373 0.629
S 4b 0.945 0.251 0.365
S 4b 0.835 0.374 0.502
S 4b 0.156 0.248 0.490
S 2a 0.055 0.500 0.900
S 4b 0.931 0.373 0.093
S 4b 0.883 0.126 0.728
S 2a 0.103 0.500 0.266
S 4b 0.050 0.124 0.630
S 2a 0.940 0.500 0.363
S 4b 0.333 0.626 0.506
S 2a 0.155 0.500 0.489
S 2a 0.237 0.500 0.840
S 4b 0.931 0.121 0.095
S 2a 0.556 0.500 0.903
S 2a 0.615 0.500 0.271
S 2a 0.432 0.500 0.364
S 2a 0.665 0.500 0.491
S 2a 0.739 0.500 0.841
Cl 4b 0.062 0.249 0.908
Cl 4b 0.740 0.380 0.144
Cl 4b 0.226 0.250 0.837
Cl 4b 0.235 0.620 0.143
Ta has 8 S at 2.48–2.62 Å; Ti has 6 or 8 S/Cl at 2.34–2.69 Å; Nb has 8 S at 2.50–2.63 Å; V has 6 S/Cl at 2.45–2.53 Å; P has 3 S at 2.12–2.19 Å; S–S contacts of 2.03–2.05 Å; Ti–Ti contacts of 3.01 Å; Nb–Nb contacts of 3.10 Å.
By those neighbours, no two Ta share an anion; the Ti polyhedra share corners, edges and faces with one another and form chains; the Nb polyhedra share faces with one another and form isolated groups; no two V share an anion; no two P share an anion. All the bonds between cations and anions together form sheets.

A calculation below may use another cell or other axes, or relax the structure again.

## Vibrations at the zone centre, in DFT: polymorph F1 of TaTi4NbVPS16Cl4

Polymorph F1 of TaTi4NbVPS16Cl4 has several orderings, and each that is calculated stands for those nearest to it. At 300 K, ordering F1-1 (P1) stands for 92% of the polymorph. Orderings that stand for the other 8% weren't taken further.

### The relaxed cell

A calculation with spin can converge on a state that isn't the lowest. With a U, here 4.44 eV on Ti and 4.55 eV on V, several fillings of a partly filled shell can each be self-consistent too. So a single point in r²SCAN+rVV10+U came before the relaxation, on a coarse k-mesh and with scf.lower_state_search set to standard. At that setting our DFT code can try other magnetic orders of the same cell and keep a lower one. It doesn't always try any, and no setting proves that a state is the lowest.

That run ended at an energy of -94050.4350 eV, with a net moment of -2.00 μB in its cell. The magnetic atoms kept the relative signs that they started with. The relaxed cell has a net moment of 0.00 μB, with opposed moments (5 Ti and 1 V up, 3 Ti and 1 V down). The sizes of its atoms' moments differ from the single point's by up to 0.30 μB. The table has each atom that was given a starting moment or ended either run with at least 0.3 μB. These moments needn't add up to the cell's.

| Atom | Start (μB) | After the single point (μB) | Relaxed (μB) |
|---|---:|---:|---:|
| Ti1 | 0.86 | 0.89 | 1.02 |
| Ti2 | 0.00 | 0.08 | 0.31 |
| Ti3 | -0.70 | -0.88 | -0.89 |
| Ti4 | 0.86 | 0.60 | 0.88 |
| Ti5 | -0.70 | -0.90 | -1.03 |
| Ti6 | 0.86 | 0.60 | 0.88 |
| Ti7 | 0.00 | 0.09 | 0.32 |
| Ti8 | -0.70 | -0.80 | -0.88 |
| V1 | 2.46 | 2.45 | 2.55 |
| V2 | -2.43 | -2.44 | -2.55 |
| Nb1 | -0.15 | -0.29 | 0.00 |
| Nb2 | -0.15 | -0.30 | 0.00 |

Frequencies are curvatures of the energy at its minimum, and a low one moves a lot with a small error in the structure. So the cell and the atoms were relaxed again with the settings that give the forces: r²SCAN+rVV10 with a Hubbard U of 4.44 eV on Ti and 4.55 eV on V in our DFT code, with projector-augmented waves up to 500 eV and a mesh of 4×4×4 k-points through Γ. All the runs here are without spin–orbit coupling. Our DFT code's steps follow, between which the energy can also shift slightly as the basis follows the cell. The aim was forces under 0.004 eV/Å and stresses under 0.01 GPa.

| Step | Energy above the lowest (meV/atom) | Largest force component (eV/Å) | Pressure (GPa) |
| --- | --- | --- | --- |
| 1 | 42.445 | 1.4146 | 3.848 |
| 2 | 11.378 | 0.7085 | 0.242 |
| 3 | 3.050 | 0.2968 | -0.030 |
| 4 | 0.956 | 0.1925 | 0.028 |
| 5 | 0.675 | 0.1440 | 0.060 |
| 6 | 0.592 | 0.3048 | 0.071 |
| 7 | 0.318 | 0.0889 | -0.006 |
| 8 | 0.243 | 0.0464 | -0.008 |
| 9 | 0.223 | 0.0160 | 0.000 |
| 10 | 0.214 | 0.0164 | -0.001 |
| 11 | 0.214 | 0.0056 | 0.000 |
| 12 | 0.212 | 0.0030 | 0.000 |
| 13 | 0.000 | 0.0028 | 0.003 |

The volume went from 19.936 to 20.850 Å³ per atom. The total energy at rest is -1679.5146 eV per atom, which compares only with runs of the same build and settings and the same U. The space group is P1 and the point group 1. The gap on this mesh is 0.49 eV. The primitive cell that it returned, averaged over that symmetry, has these vectors, as rows in Å. They fix the Cartesian axes x, y and z of every tensor below:

```
10.1667  -0.1667  -0.1260
 3.8100  10.7329  -0.1473
 3.8261   1.5514  10.5761
```

| Atom | Fractional coordinates in the primitive cell | Moment (μB) |
| --- | --- | --- |
| P1 | 0.87745 0.12711 0.62265 | 0.00 |
| P2 | 0.87773 0.62526 0.12556 | 0.00 |
| S1 | 0.26648 0.26259 0.50125 | -0.03 |
| S2 | 0.73072 0.35758 0.85936 | -0.03 |
| S3 | 0.37601 0.41985 0.67005 | -0.01 |
| S4 | 0.64209 0.19083 0.69270 | -0.01 |
| S5 | 0.48824 0.21444 0.45409 | -0.04 |
| S6 | 0.51011 0.40044 0.90552 | -0.03 |
| S7 | 0.10112 0.55264 0.55416 | 0.05 |
| S8 | 0.90429 0.31092 0.56639 | -0.04 |
| S9 | 0.26566 0.00212 0.76264 | -0.03 |
| S10 | 0.73768 0.60427 0.60471 | -0.10 |
| S11 | 0.37614 0.16755 0.92169 | -0.01 |
| S12 | 0.63189 0.44261 0.44140 | -0.04 |
| S13 | 0.48774 0.95492 0.71201 | -0.03 |
| S14 | 0.51680 0.65209 0.65344 | -0.10 |
| S15 | 0.16026 0.73653 0.73529 | 0.06 |
| S16 | 0.90183 0.07094 0.81085 | 0.01 |
| S17 | 0.26496 0.76205 0.00480 | 0.03 |
| S18 | 0.73053 0.85924 0.35792 | -0.03 |
| S19 | 0.37599 0.92151 0.16926 | 0.00 |
| S20 | 0.64238 0.69388 0.19002 | 0.00 |
| S21 | 0.48711 0.71279 0.95521 | 0.03 |
| S22 | 0.50966 0.90502 0.40182 | -0.03 |
| S23 | 0.10272 0.05094 0.05332 | -0.03 |
| S24 | 0.90177 0.81304 0.06937 | 0.01 |
| S25 | 0.26553 0.50290 0.26300 | 0.03 |
| S26 | 0.73778 0.10484 0.10465 | 0.00 |
| S27 | 0.37510 0.66882 0.42321 | 0.00 |
| S28 | 0.63067 0.94065 0.94042 | 0.01 |
| S29 | 0.48735 0.45511 0.21473 | 0.03 |
| S30 | 0.51500 0.15231 0.15276 | 0.00 |
| S31 | 0.16347 0.23419 0.23140 | -0.08 |
| S32 | 0.90413 0.56830 0.30964 | -0.03 |
| Cl1 | 0.08498 0.30650 0.81085 | -0.02 |
| Cl2 | 0.85302 0.11959 0.35954 | 0.00 |
| Cl3 | 0.17241 0.47871 0.97395 | 0.01 |
| Cl4 | 0.85214 0.86214 0.61838 | 0.00 |
| Cl5 | 0.08498 0.81196 0.31296 | 0.01 |
| Cl6 | 0.85482 0.62149 0.85898 | 0.00 |
| Cl7 | 0.17135 0.98238 0.48048 | 0.00 |
| Cl8 | 0.85300 0.36065 0.11732 | 0.00 |
| Ti1 | 0.36734 0.19209 0.69061 | 1.02 |
| Ti2 | 0.63437 0.42130 0.66671 | 0.31 |
| Ti3 | 0.11539 0.52950 0.76774 | -0.89 |
| Ti4 | 0.11432 0.26863 0.03124 | 0.88 |
| Ti5 | 0.36807 0.69085 0.19393 | -1.03 |
| Ti6 | 0.11520 0.03336 0.27116 | 0.88 |
| Ti7 | 0.63363 0.66725 0.42169 | 0.32 |
| Ti8 | 0.11641 0.77169 0.53574 | -0.88 |
| V1 | 0.89275 0.33575 0.33363 | 2.55 |
| V2 | 0.89413 0.83707 0.83338 | -2.55 |
| Nb1 | 0.63305 0.16822 0.91727 | 0.00 |
| Nb2 | 0.63274 0.91818 0.16858 | 0.00 |
| Ta1 | 0.37091 0.44845 0.44952 | -0.01 |
| Ta2 | 0.36987 0.94628 0.94685 | 0.01 |

The spins are collinear and not all parallel, with 0.0 μB in the cell: opposed moments (5 Ti and 1 V up, 3 Ti and 1 V down); started from the lowest order of the magnetic calculations.

The U is the same as in the magnetic calculations, where it is calculated by linear response. A U belongs to its program's projectors, so this one is our DFT code's alone.

The tensors are averaged over the crystal's symmetry without its spins, which this order may break slightly.

### Displaced cells and force constants

Each atom that symmetry doesn't relate to an earlier one was moved by 0.015 Å, in as many directions as its site's symmetry needs, and in both senses unless symmetry turns one into the other. That takes 336 cells, where there would be 336 without symmetry. Our DFT code returned these energies in eV (at zero smearing) and forces along x, y and z in eV/Å, with the shifts in Å:

```
at rest; energy -94052.816212
P1 -0.00123 0.00027 0.00160
P2 0.00136 0.00023 -0.00082
S1 0.00062 0.00044 -0.00083
S2 -0.00090 -0.00052 0.00143
S3 -0.00047 0.00009 -0.00099
S4 0.00120 0.00015 0.00032
S5 -0.00106 -0.00084 0.00010
S6 0.00161 0.00085 0.00029
S7 -0.00048 0.00077 0.00005
S8 0.00074 -0.00044 -0.00054
S9 -0.00073 -0.00055 -0.00083
S10 -0.00054 0.00006 0.00112
S11 -0.00010 -0.00043 -0.00027
S12 -0.00011 -0.00011 0.00063
S13 0.00124 0.00011 -0.00013
S14 -0.00026 0.00007 -0.00056
S15 0.00009 -0.00271 0.00064
S16 0.00016 -0.00086 -0.00206
S17 -0.00080 -0.00056 -0.00018
S18 0.00011 0.00106 0.00160
S19 0.00033 -0.00032 -0.00088
S20 -0.00051 -0.00022 -0.00012
S21 0.00061 0.00003 -0.00083
S22 -0.00073 0.00049 -0.00129
S23 -0.00001 0.00048 -0.00171
S24 -0.00045 -0.00016 0.00082
S25 -0.00008 0.00003 -0.00058
S26 -0.00017 0.00080 0.00105
S27 0.00015 0.00085 -0.00025
S28 -0.00001 0.00019 0.00021
S29 0.00020 -0.00084 0.00036
S30 -0.00011 0.00086 -0.00054
S31 0.00112 -0.00077 -0.00060
S32 0.00013 0.00084 0.00019
Cl1 -0.00067 -0.00014 -0.00092
Cl2 -0.00045 -0.00034 0.00064
Cl3 0.00032 -0.00064 0.00181
Cl4 0.00039 -0.00065 0.00031
Cl5 0.00022 0.00029 -0.00016
Cl6 0.00003 0.00075 0.00111
Cl7 -0.00044 0.00006 0.00137
Cl8 0.00022 0.00032 0.00010
Ti1 -0.00146 0.00012 0.00047
Ti2 0.00078 0.00002 -0.00063
Ti3 0.00083 0.00145 -0.00281
Ti4 0.00114 0.00250 0.00136
Ti5 -0.00010 0.00024 0.00031
Ti6 -0.00283 -0.00022 0.00049
Ti7 0.00192 -0.00041 -0.00066
Ti8 0.00032 0.00063 0.00060
V1 0.00091 -0.00035 -0.00009
V2 -0.00160 -0.00071 -0.00012
Nb1 -0.00203 -0.00113 -0.00144
Nb2 0.00109 -0.00138 0.00047
Ta1 -0.00062 0.00061 0.00009
Ta2 0.00115 -0.00041 0.00126

P1 moved by 0.01500 -0.00025 -0.00019; energy -94052.814931
P1 -0.16824 0.00610 0.00869
P2 0.00067 -0.00034 -0.00139
S1 0.00020 0.00092 -0.00138
S2 -0.00028 0.00169 0.00255
S3 0.00002 0.00132 -0.00139
S4 0.07251 -0.04098 -0.03317
S5 -0.00045 -0.00037 0.00039
S6 0.00321 0.00046 -0.00017
S7 0.00034 0.00142 0.00023
S8 0.04122 0.04397 -0.00920
S9 -0.00147 -0.00088 -0.00037
S10 -0.00006 -0.00057 0.00080
S11 -0.00134 -0.00027 0.00198
S12 0.00280 -0.00012 0.00104
S13 0.00184 0.00048 0.00029
S14 -0.00092 -0.00043 -0.00014
S15 0.00046 -0.00211 0.00080
S16 0.03643 -0.00151 0.04327
S17 -0.00071 -0.00066 -0.00014
S18 0.00027 0.00103 0.00167
S19 0.00056 -0.00055 -0.00021
S20 -0.00043 -0.00045 0.00011
S21 0.00062 -0.00008 -0.00051
S22 -0.00067 -0.00007 -0.00140
S23 0.00063 0.00070 -0.00086
S24 0.00016 0.00027 0.00087
S25 0.00006 0.00005 -0.00058
S26 -0.00077 0.00037 0.00085
S27 0.00052 0.00135 -0.00049
S28 0.00194 0.00022 0.00046
S29 0.00025 -0.00060 0.00019
S30 -0.00012 0.00063 0.00174
S31 0.00164 -0.00034 0.00016
S32 0.00067 0.00101 0.00069
Cl1 -0.00139 0.00007 -0.00097
Cl2 0.00470 -0.00083 0.00470
Cl3 0.00041 -0.00065 0.00181
Cl4 0.00541 0.00395 -0.00064
Cl5 0.00065 0.00052 0.00016
Cl6 0.00019 0.00102 0.00150
Cl7 0.01247 -0.00624 -0.00386
Cl8 0.00029 0.00083 0.00039
Ti1 0.00863 -0.00026 0.00099
Ti2 -0.00638 -0.00748 0.00542
Ti3 0.00087 0.00162 -0.00353
Ti4 0.00157 0.00122 0.00119
Ti5 -0.00032 0.00021 0.00009
Ti6 -0.00675 0.00043 -0.00229
Ti7 0.00177 -0.00011 -0.00031
Ti8 -0.00320 -0.00174 0.00160
V1 -0.00163 -0.00428 -0.00263
V2 -0.00376 -0.00314 -0.00334
Nb1 -0.00510 0.00350 -0.01685
Nb2 0.00054 -0.00043 0.00037
Ta1 -0.00125 -0.00113 0.00142
Ta2 0.00075 0.00119 -0.00064

P1 moved by -0.01500 0.00025 0.00019; energy -94052.814939
P1 0.17188 -0.00872 -0.00825
P2 0.00207 0.00081 -0.00026
S1 0.00102 -0.00004 -0.00026
S2 -0.00157 -0.00273 0.00031
S3 -0.00097 -0.00111 -0.00060
S4 -0.07643 0.04418 0.03645
S5 -0.00165 -0.00132 -0.00018
S6 0.00003 0.00129 0.00074
S7 -0.00132 0.00011 -0.00013
S8 -0.03996 -0.04426 0.00771
S9 -0.00003 -0.00019 -0.00129
S10 -0.00102 0.00069 0.00145
S11 0.00111 -0.00058 -0.00245
S12 -0.00296 -0.00016 0.00026
S13 0.00068 -0.00026 -0.00055
S14 0.00041 0.00055 -0.00099
S15 -0.00030 -0.00330 0.00045
S16 -0.03627 -0.00048 -0.04678
S17 -0.00090 -0.00046 -0.00021
S18 -0.00003 0.00109 0.00154
S19 0.00009 -0.00012 -0.00152
S20 -0.00060 0.00001 -0.00034
S21 0.00061 0.00013 -0.00113
S22 -0.00079 0.00104 -0.00118
S23 -0.00064 0.00026 -0.00254
S24 -0.00106 -0.00060 0.00077
S25 -0.00023 0.00002 -0.00057
S26 0.00044 0.00123 0.00130
S27 -0.00022 0.00038 -0.00004
S28 -0.00194 0.00018 -0.00008
S29 0.00016 -0.00107 0.00051
S30 -0.00007 0.00109 -0.00288
S31 0.00056 -0.00120 -0.00135
S32 -0.00042 0.00066 -0.00032
Cl1 0.00005 -0.00037 -0.00089
Cl2 -0.00560 0.00013 -0.00349
Cl3 0.00022 -0.00063 0.00179
Cl4 -0.00461 -0.00534 0.00125
Cl5 -0.00019 0.00005 -0.00048
Cl6 -0.00012 0.00047 0.00072
Cl7 -0.01307 0.00606 0.00633
Cl8 0.00014 -0.00019 -0.00018
Ti1 -0.01124 0.00057 0.00003
Ti2 0.00783 0.00767 -0.00649
Ti3 0.00081 0.00127 -0.00207
Ti4 0.00074 0.00376 0.00152
Ti5 0.00014 0.00027 0.00052
Ti6 0.00112 -0.00085 0.00321
Ti7 0.00208 -0.00068 -0.00102
Ti8 0.00388 0.00297 -0.00037
V1 0.00350 0.00359 0.00246
V2 0.00061 0.00176 0.00310
Nb1 0.00090 -0.00570 0.01396
Nb2 0.00166 -0.00232 0.00054
Ta1 -0.00002 0.00232 -0.00123
Ta2 0.00153 -0.00199 0.00312

P1 moved by 0.00502 0.01413 -0.00019; energy -94052.814716
P1 -0.05608 -0.19316 0.01504
P2 0.00050 0.00023 -0.00338
S1 0.00405 -0.00011 -0.00185
S2 -0.00156 0.00246 0.00228
S3 -0.00087 0.00208 -0.00147
S4 0.00033 0.01577 0.00891
S5 -0.00251 -0.00120 0.00013
S6 0.00384 0.00456 0.00018
S7 -0.00073 -0.00122 -0.00039
S8 0.06024 0.13039 -0.02298
S9 -0.00110 -0.00026 -0.00069
S10 -0.00107 0.00323 0.00321
S11 0.00022 -0.00129 -0.00188
S12 0.00376 -0.00162 0.00091
S13 0.00218 0.00035 -0.00078
S14 0.00052 -0.00091 0.00037
S15 0.00162 -0.00481 0.00199
S16 0.00558 0.02142 0.00872
S17 -0.00067 -0.00053 -0.00007
S18 0.00048 0.00063 0.00187
S19 0.00088 -0.00060 -0.00147
S20 -0.00040 -0.00088 0.00029
S21 0.00068 -0.00006 -0.00094
S22 -0.00139 0.00007 -0.00032
S23 0.00090 0.00118 -0.00217
S24 0.00000 -0.00020 0.00151
S25 0.00028 -0.00007 -0.00038
S26 -0.00046 0.00257 0.00261
S27 0.00102 -0.00054 -0.00067
S28 0.00015 0.00045 0.00143
S29 0.00025 -0.00115 0.00032
S30 -0.00068 0.00004 0.00059
S31 0.00087 0.00200 -0.00038
S32 0.00123 0.00034 0.00230
Cl1 -0.00119 -0.00012 -0.00161
Cl2 0.00093 0.00083 -0.00146
Cl3 0.00041 -0.00086 0.00180
Cl4 0.00810 0.00590 -0.00131
Cl5 0.00051 -0.00056 -0.00107
Cl6 0.00009 -0.00027 0.00199
Cl7 -0.00086 -0.00283 -0.00140
Cl8 0.00046 0.00122 0.00112
Ti1 -0.00401 0.00035 0.00107
Ti2 -0.01477 0.01147 0.00907
Ti3 0.00133 0.00388 -0.00282
Ti4 0.00115 0.00122 0.00206
Ti5 -0.00079 0.00132 0.00026
Ti6 -0.00460 -0.00143 0.00597
Ti7 0.00137 0.00236 -0.00311
Ti8 -0.00429 0.00908 0.00207
V1 -0.00396 -0.00551 -0.01138
V2 -0.00345 0.00336 -0.01000
Nb1 0.00096 -0.00946 -0.00651
Nb2 0.00098 0.00013 -0.00018
Ta1 -0.00117 0.00136 0.00047
Ta2 0.00079 -0.00062 0.00204

P1 moved by -0.00502 -0.01413 0.00019; energy -94052.814770
P1 0.05001 0.18464 -0.00817
P2 0.00223 0.00024 0.00172
S1 -0.00280 0.00100 0.00021
S2 -0.00023 -0.00338 0.00065
S3 -0.00014 -0.00187 -0.00050
S4 0.00215 -0.01583 -0.00835
S5 0.00038 -0.00050 0.00010
S6 -0.00055 -0.00276 0.00045
S7 -0.00029 0.00279 0.00048
S8 -0.05477 -0.12160 0.01843
S9 -0.00042 -0.00081 -0.00098
S10 0.00001 -0.00304 -0.00090
S11 -0.00048 0.00044 0.00135
S12 -0.00387 0.00136 0.00031
S13 0.00033 -0.00009 0.00053
S14 -0.00102 0.00117 -0.00152
S15 -0.00155 -0.00056 -0.00079
S16 -0.00556 -0.02316 -0.01327
S17 -0.00094 -0.00059 -0.00027
S18 -0.00025 0.00151 0.00135
S19 -0.00023 -0.00006 -0.00025
S20 -0.00065 0.00042 -0.00050
S21 0.00055 0.00011 -0.00069
S22 -0.00006 0.00089 -0.00224
S23 -0.00091 -0.00023 -0.00121
S24 -0.00091 -0.00013 0.00011
S25 -0.00046 0.00016 -0.00078
S26 0.00012 -0.00089 -0.00042
S27 -0.00076 0.00228 0.00014
S28 -0.00017 -0.00015 -0.00094
S29 0.00017 -0.00050 0.00038
S30 0.00047 0.00162 -0.00160
S31 0.00131 -0.00352 -0.00075
S32 -0.00095 0.00130 -0.00190
Cl1 -0.00016 -0.00018 -0.00027
Cl2 -0.00178 -0.00152 0.00289
Cl3 0.00021 -0.00041 0.00179
Cl4 -0.00763 -0.00738 0.00200
Cl5 -0.00006 0.00111 0.00076
Cl6 -0.00001 0.00178 0.00021
Cl7 -0.00020 0.00295 0.00423
Cl8 -0.00001 -0.00058 -0.00090
Ti1 0.00132 -0.00005 -0.00007
Ti2 0.01610 -0.01149 -0.01015
Ti3 0.00038 -0.00105 -0.00275
Ti4 0.00116 0.00373 0.00063
Ti5 0.00065 -0.00084 0.00034
Ti6 -0.00098 0.00104 -0.00510
Ti7 0.00243 -0.00316 0.00173
Ti8 0.00526 -0.00801 -0.00095
V1 0.00571 0.00481 0.01103
V2 0.00029 -0.00476 0.00998
Nb1 -0.00501 0.00690 0.00319
Nb2 0.00119 -0.00281 0.00099
Ta1 -0.00007 -0.00020 -0.00029
Ta2 0.00151 -0.00018 0.00044

P1 moved by 0.00506 0.00205 0.01397; energy -94052.814846
P1 -0.05366 -0.01787 -0.17609
P2 0.00057 -0.00222 -0.00051
S1 0.00059 0.00064 -0.00059
S2 -0.00139 0.00156 0.00307
S3 -0.00006 -0.00203 -0.00054
S4 0.00686 0.00923 0.01191
S5 -0.00028 -0.00159 0.00052
S6 0.00274 0.00121 0.00435
S7 0.00045 0.00063 0.00075
S8 0.00608 0.01183 0.02084
S9 0.00239 -0.00152 -0.00120
S10 -0.00147 -0.00022 0.00240
S11 -0.00043 -0.00075 0.00114
S12 0.00018 0.00095 0.00042
S13 0.00019 -0.00006 -0.00091
S14 -0.00046 0.00127 -0.00109
S15 0.00020 -0.00163 0.00336
S16 0.04989 0.00381 0.11547
S17 -0.00045 -0.00039 -0.00035
S18 0.00077 0.00134 0.00085
S19 0.00120 -0.00087 -0.00195
S20 -0.00045 -0.00001 -0.00072
S21 0.00064 -0.00007 -0.00118
S22 -0.00180 0.00090 -0.00145
S23 -0.00036 -0.00021 -0.00387
S24 0.00063 0.00176 0.00013
S25 0.00011 0.00007 -0.00055
S26 -0.00109 0.00576 0.00407
S27 0.00032 0.00029 -0.00035
S28 0.00279 0.00017 0.00056
S29 0.00021 -0.00100 0.00050
S30 0.00031 0.00052 -0.00131
S31 0.00250 0.00009 -0.00301
S32 0.00075 0.00155 0.00001
Cl1 -0.00120 -0.00074 -0.00126
Cl2 0.00793 -0.00121 0.00712
Cl3 0.00038 -0.00053 0.00150
Cl4 0.00150 -0.00220 0.00187
Cl5 0.00049 -0.00087 -0.00059
Cl6 0.00042 0.00189 0.00170
Cl7 -0.00082 -0.00261 -0.00060
Cl8 0.00027 0.00117 -0.00091
Ti1 -0.00648 0.00080 0.00077
Ti2 0.00695 -0.00103 -0.00504
Ti3 0.00041 0.00195 -0.00376
Ti4 0.00181 0.00258 0.00415
Ti5 -0.00071 0.00049 0.00137
Ti6 -0.00789 0.00305 0.00865
Ti7 0.00121 -0.00040 -0.00001
Ti8 -0.00135 0.00496 -0.00192
V1 -0.00137 -0.01003 0.00543
V2 -0.00599 -0.01197 -0.00333
Nb1 -0.01389 0.00252 0.00563
Nb2 0.00023 -0.00267 0.00284
Ta1 -0.00070 0.00155 -0.00085
Ta2 0.00039 0.00010 0.00246

P1 moved by -0.00506 -0.00205 -0.01397; energy -94052.814854
P1 0.04824 0.02052 0.17129
P2 0.00215 0.00267 -0.00111
S1 0.00061 0.00024 -0.00105
S2 -0.00044 -0.00250 -0.00010
S3 -0.00093 0.00220 -0.00143
S4 -0.00431 -0.00905 -0.01172
S5 -0.00183 -0.00010 -0.00028
S6 0.00055 0.00059 -0.00373
S7 -0.00142 0.00093 -0.00065
S8 -0.00501 -0.01338 -0.02188
S9 -0.00386 0.00043 -0.00045
S10 0.00040 0.00034 -0.00010
S11 0.00019 -0.00011 -0.00166
S12 -0.00039 -0.00117 0.00079
S13 0.00230 0.00029 0.00065
S14 -0.00005 -0.00107 -0.00004
S15 -0.00007 -0.00373 -0.00211
S16 -0.04631 -0.00698 -0.11095
S17 -0.00117 -0.00074 0.00000
S18 -0.00054 0.00081 0.00237
S19 -0.00057 0.00022 0.00022
S20 -0.00060 -0.00044 0.00050
S21 0.00059 0.00012 -0.00047
S22 0.00035 0.00007 -0.00113
S23 0.00029 0.00116 0.00051
S24 -0.00152 -0.00207 0.00148
S25 -0.00030 0.00001 -0.00062
S26 0.00069 -0.00398 -0.00187
S27 -0.00005 0.00146 -0.00018
S28 -0.00273 0.00011 -0.00004
S29 0.00020 -0.00065 0.00021
S30 -0.00049 0.00114 0.00030
S31 -0.00037 -0.00168 0.00189
S32 -0.00047 0.00009 0.00036
Cl1 -0.00016 0.00043 -0.00059
Cl2 -0.00913 0.00059 -0.00599
Cl3 0.00024 -0.00076 0.00211
Cl4 -0.00068 0.00103 -0.00129
Cl5 -0.00003 0.00146 0.00025
Cl6 -0.00034 -0.00037 0.00052
Cl7 -0.00024 0.00282 0.00331
Cl8 0.00018 -0.00055 0.00113
Ti1 0.00374 -0.00050 0.00022
Ti2 -0.00529 0.00078 0.00368
Ti3 0.00128 0.00091 -0.00185
Ti4 0.00051 0.00243 -0.00151
Ti5 0.00057 -0.00003 -0.00076
Ti6 0.00257 -0.00359 -0.00789
Ti7 0.00259 -0.00045 -0.00135
Ti8 0.00210 -0.00377 0.00315
V1 0.00322 0.00956 -0.00567
V2 0.00274 0.01042 0.00311
Nb1 0.00977 -0.00491 -0.00868
Nb2 0.00188 -0.00006 -0.00203
Ta1 -0.00054 -0.00035 0.00103
Ta2 0.00193 -0.00091 0.00000

P2 moved by 0.01500 -0.00025 -0.00019; energy -94052.814985
P1 -0.00193 -0.00037 0.00115
P2 -0.16367 0.01009 0.00325
S1 0.00078 0.00044 -0.00079
S2 -0.00082 -0.00044 0.00137
S3 -0.00009 -0.00015 -0.00061
S4 0.00128 0.00036 0.00002
S5 -0.00103 -0.00096 0.00036
S6 0.00165 0.00069 -0.00026
S7 0.00019 0.00082 0.00056
S8 0.00129 0.00009 -0.00047
S9 -0.00064 -0.00051 -0.00093
S10 -0.00007 -0.00033 0.00052
S11 0.00013 0.00005 -0.00062
S12 0.00293 0.00030 0.00044
S13 0.00124 0.00039 -0.00027
S14 -0.00094 0.00041 -0.00107
S15 0.00022 -0.00250 0.00123
S16 0.00078 -0.00074 -0.00165
S17 -0.00154 -0.00019 -0.00060
S18 0.00071 0.00260 0.00368
S19 -0.00080 0.00174 -0.00098
S20 0.07138 -0.04089 -0.03605
S21 0.00118 0.00050 -0.00048
S22 0.00089 -0.00017 -0.00161
S23 0.00060 0.00129 -0.00158
S24 0.03419 0.04362 -0.00629
S25 -0.00048 -0.00044 -0.00006
S26 -0.00084 0.00042 0.00072
S27 0.00071 0.00073 0.00105
S28 0.00202 0.00044 0.00010
S29 0.00077 -0.00047 0.00079
S30 -0.00009 0.00312 -0.00116
S31 0.00151 -0.00005 -0.00017
S32 0.03991 -0.00089 0.04574
Cl1 -0.00034 0.00014 -0.00086
Cl2 -0.00040 0.00006 0.00107
Cl3 0.01184 -0.00789 -0.00411
Cl4 0.00057 -0.00031 0.00047
Cl5 -0.00049 0.00026 0.00006
Cl6 0.00516 0.00067 0.00642
Cl7 -0.00035 -0.00002 0.00143
Cl8 0.00503 0.00430 -0.00083
Ti1 -0.00166 -0.00008 0.00051
Ti2 0.00059 0.00036 -0.00028
Ti3 -0.00223 0.00211 -0.00506
Ti4 -0.00196 0.00067 0.00214
Ti5 0.00988 0.00066 -0.00029
Ti6 -0.00238 -0.00053 -0.00074
Ti7 -0.00520 0.00467 -0.00849
Ti8 0.00038 0.00016 0.00055
V1 -0.00154 -0.00368 -0.00340
V2 -0.00366 -0.00414 -0.00193
Nb1 -0.00269 -0.00115 -0.00039
Nb2 -0.00144 -0.01485 0.00717
Ta1 -0.00129 0.00151 -0.00182
Ta2 0.00080 -0.00195 0.00300

P2 moved by -0.01500 0.00025 0.00019; energy -94052.814912
P1 -0.00054 0.00092 0.00207
P2 0.17271 -0.01275 -0.00759
S1 0.00047 0.00044 -0.00086
S2 -0.00097 -0.00059 0.00149
S3 -0.00086 0.00032 -0.00137
S4 0.00111 -0.00006 0.00062
S5 -0.00110 -0.00073 -0.00013
S6 0.00157 0.00102 0.00085
S7 -0.00117 0.00072 -0.00046
S8 0.00019 -0.00097 -0.00063
S9 -0.00083 -0.00058 -0.00072
S10 -0.00100 0.00048 0.00176
S11 -0.00033 -0.00089 0.00006
S12 -0.00308 -0.00051 0.00076
S13 0.00125 -0.00016 0.00001
S14 0.00048 -0.00026 -0.00004
S15 -0.00004 -0.00293 0.00004
S16 -0.00047 -0.00098 -0.00247
S17 -0.00008 -0.00093 0.00024
S18 -0.00052 -0.00047 -0.00048
S19 0.00143 -0.00231 -0.00080
S20 -0.07875 0.04352 0.03827
S21 0.00008 -0.00044 -0.00119
S22 -0.00233 0.00116 -0.00092
S23 -0.00063 -0.00032 -0.00184
S24 -0.03531 -0.04347 0.00759
S25 0.00030 0.00050 -0.00109
S26 0.00051 0.00120 0.00139
S27 -0.00044 0.00097 -0.00150
S28 -0.00202 -0.00008 0.00033
S29 -0.00035 -0.00122 -0.00007
S30 -0.00011 -0.00145 0.00008
S31 0.00070 -0.00147 -0.00105
S32 -0.03989 0.00224 -0.04474
Cl1 -0.00099 -0.00042 -0.00099
Cl2 -0.00051 -0.00074 0.00021
Cl3 -0.01098 0.00631 0.00746
Cl4 0.00020 -0.00100 0.00015
Cl5 0.00093 0.00030 -0.00038
Cl6 -0.00506 0.00079 -0.00428
Cl7 -0.00053 0.00014 0.00130
Cl8 -0.00459 -0.00372 0.00103
Ti1 -0.00123 0.00032 0.00044
Ti2 0.00095 -0.00039 -0.00095
Ti3 0.00390 0.00078 -0.00059
Ti4 0.00428 0.00428 0.00059
Ti5 -0.00980 -0.00010 0.00095
Ti6 -0.00325 0.00009 0.00171
Ti7 0.00891 -0.00526 0.00722
Ti8 0.00029 0.00110 0.00064
V1 0.00341 0.00298 0.00322
V2 0.00051 0.00273 0.00172
Nb1 -0.00136 -0.00112 -0.00248
Nb2 0.00347 0.01211 -0.00616
Ta1 0.00002 -0.00027 0.00197
Ta2 0.00149 0.00112 -0.00045

P2 moved by 0.00502 0.01413 -0.00019; energy -94052.814837
P1 -0.00204 0.00025 -0.00087
P2 -0.04853 -0.17936 0.00761
S1 0.00079 0.00047 -0.00078
S2 -0.00035 -0.00119 0.00190
S3 -0.00034 -0.00027 -0.00174
S4 0.00126 -0.00051 0.00070
S5 -0.00106 -0.00082 -0.00007
S6 0.00071 0.00067 0.00070
S7 0.00028 0.00120 -0.00057
S8 0.00135 -0.00054 0.00017
S9 -0.00039 -0.00068 -0.00061
S10 -0.00146 0.00122 0.00069
S11 0.00076 -0.00151 -0.00065
S12 0.00016 -0.00015 0.00162
S13 0.00129 -0.00025 -0.00017
S14 -0.00042 -0.00030 0.00077
S15 -0.00033 -0.00042 0.00149
S16 0.00125 -0.00120 -0.00004
S17 0.00233 -0.00115 -0.00106
S18 -0.00012 0.00301 0.00323
S19 -0.00012 0.00119 -0.00134
S20 0.00465 0.01277 0.00680
S21 -0.00045 -0.00071 -0.00089
S22 0.00003 0.00459 -0.00174
S23 -0.00038 -0.00166 -0.00204
S24 0.04797 0.11770 -0.01275
S25 -0.00022 0.00033 -0.00044
S26 -0.00121 0.00426 0.00499
S27 0.00023 0.00101 -0.00228
S28 0.00281 0.00030 0.00030
S29 0.00099 -0.00055 -0.00046
S30 0.00011 -0.00002 -0.00054
S31 0.00245 -0.00296 0.00055
S32 0.00514 0.02433 0.00902
Cl1 -0.00043 -0.00085 -0.00196
Cl2 -0.00039 -0.00119 0.00162
Cl3 -0.00091 -0.00275 -0.00052
Cl4 0.00070 0.00008 0.00132
Cl5 -0.00023 0.00003 -0.00063
Cl6 0.00114 0.00207 -0.00065
Cl7 -0.00035 -0.00026 0.00159
Cl8 0.00812 0.00590 -0.00170
Ti1 -0.00204 0.00129 0.00046
Ti2 0.00000 0.00075 -0.00081
Ti3 0.00012 0.00069 0.00300
Ti4 -0.00367 0.01052 0.00314
Ti5 -0.00500 0.00066 0.00110
Ti6 -0.00223 0.00232 0.00015
Ti7 0.00817 -0.00504 -0.00100
Ti8 0.00023 -0.00028 0.00054
V1 -0.00127 0.00370 -0.01025
V2 -0.00599 -0.00565 -0.01033
Nb1 -0.00263 0.00131 -0.00324
Nb2 -0.01018 0.00674 0.00373
Ta1 -0.00070 0.00004 0.00130
Ta2 0.00044 0.00083 0.00159

P2 moved by -0.00502 -0.01413 0.00019; energy -94052.814859
P1 -0.00043 0.00030 0.00407
P2 0.04835 0.17209 -0.00593
S1 0.00045 0.00041 -0.00085
S2 -0.00145 0.00016 0.00097
S3 -0.00061 0.00044 -0.00021
S4 0.00111 0.00084 -0.00008
S5 -0.00106 -0.00087 0.00031
S6 0.00251 0.00102 -0.00013
S7 -0.00124 0.00034 0.00070
S8 0.00011 -0.00034 -0.00126
S9 -0.00108 -0.00040 -0.00105
S10 0.00039 -0.00110 0.00150
S11 -0.00099 0.00069 0.00010
S12 -0.00036 -0.00011 -0.00034
S13 0.00120 0.00049 -0.00008
S14 -0.00014 0.00039 -0.00184
S15 0.00049 -0.00498 -0.00017
S16 -0.00093 -0.00054 -0.00407
S17 -0.00392 0.00003 0.00069
S18 0.00032 -0.00078 0.00004
S19 0.00074 -0.00179 -0.00044
S20 -0.00550 -0.01364 -0.00708
S21 0.00167 0.00077 -0.00076
S22 -0.00144 -0.00356 -0.00076
S23 0.00032 0.00265 -0.00138
S24 -0.04566 -0.10964 0.01159
S25 0.00002 -0.00026 -0.00072
S26 0.00081 -0.00257 -0.00274
S27 0.00004 0.00071 0.00177
S28 -0.00275 0.00017 0.00001
S29 -0.00057 -0.00111 0.00117
S30 -0.00031 0.00179 -0.00060
S31 -0.00029 0.00149 -0.00180
S32 -0.00529 -0.02268 -0.00929
Cl1 -0.00092 0.00056 0.00013
Cl2 -0.00051 0.00052 -0.00037
Cl3 0.00140 0.00149 0.00424
Cl4 0.00008 -0.00138 -0.00067
Cl5 0.00066 0.00054 0.00029
Cl6 -0.00104 -0.00060 0.00300
Cl7 -0.00054 0.00039 0.00113
Cl8 -0.00796 -0.00540 0.00196
Ti1 -0.00083 -0.00104 0.00048
Ti2 0.00156 -0.00066 -0.00050
Ti3 0.00156 0.00222 -0.00869
Ti4 0.00621 -0.00573 -0.00052
Ti5 0.00496 -0.00012 -0.00044
Ti6 -0.00339 -0.00281 0.00084
Ti7 -0.00419 0.00409 -0.00050
Ti8 0.00045 0.00152 0.00064
V1 0.00313 -0.00443 0.01028
V2 0.00275 0.00422 0.00994
Nb1 -0.00148 -0.00366 0.00040
Nb2 0.01232 -0.00967 -0.00284
Ta1 -0.00055 0.00119 -0.00115
Ta2 0.00186 -0.00170 0.00095

P2 moved by 0.00506 0.00205 0.01397; energy -94052.814687
P1 -0.00212 -0.00224 0.00195
P2 -0.05331 -0.01863 -0.19779
S1 0.00097 0.00063 -0.00096
S2 -0.00063 -0.00024 0.00103
S3 0.00034 -0.00054 -0.00245
S4 0.00131 0.00040 -0.00036
S5 -0.00102 -0.00097 -0.00018
S6 0.00112 0.00166 -0.00031
S7 -0.00083 -0.00005 -0.00241
S8 0.00188 0.00155 -0.00137
S9 -0.00064 -0.00043 -0.00082
S10 -0.00109 0.00266 0.00411
S11 0.00043 -0.00100 -0.00048
S12 0.00384 -0.00010 -0.00098
S13 0.00134 0.00001 -0.00018
S14 0.00063 0.00084 -0.00142
S15 0.00101 -0.00233 -0.00159
S16 0.00063 -0.00017 -0.00217
S17 -0.00121 -0.00034 0.00003
S18 -0.00032 0.00244 0.00416
S19 0.00044 -0.00185 -0.00147
S20 -0.00179 0.01103 0.01346
S21 0.00152 -0.00062 -0.00057
S22 0.00116 0.00095 0.00225
S23 0.00096 0.00029 -0.00102
S24 0.00503 0.01484 0.02164
S25 0.00334 -0.00110 -0.00097
S26 -0.00060 0.00233 0.00209
S27 -0.00028 0.00071 0.00191
S28 0.00019 0.00130 0.00037
S29 -0.00129 -0.00090 -0.00002
S30 -0.00081 0.00182 -0.00131
S31 0.00088 0.00003 0.00193
S32 0.06007 -0.00123 0.13534
Cl1 -0.00051 -0.00101 -0.00158
Cl2 -0.00021 0.00082 0.00133
Cl3 -0.00040 -0.00360 -0.00084
Cl4 0.00036 0.00016 -0.00079
Cl5 -0.00028 -0.00038 -0.00017
Cl6 0.00763 0.00035 0.00776
Cl7 -0.00031 0.00004 0.00115
Cl8 0.00154 -0.00165 0.00157
Ti1 -0.00206 0.00025 0.00144
Ti2 0.00016 -0.00206 0.00244
Ti3 -0.00269 0.00519 0.00691
Ti4 -0.00066 0.00726 -0.00048
Ti5 -0.00232 0.00092 0.00068
Ti6 -0.00282 0.00017 -0.00087
Ti7 -0.01375 0.01112 0.00917
Ti8 0.00082 0.00082 0.00302
V1 -0.00390 -0.01220 -0.00347
V2 -0.00356 -0.00983 0.00532
Nb1 -0.00197 -0.00145 0.00018
Nb2 0.00430 -0.00729 -0.00628
Ta1 -0.00126 0.00128 0.00086
Ta2 0.00078 0.00033 0.00107

P2 moved by -0.00506 -0.00205 -0.01397; energy -94052.814745
P1 -0.00036 0.00277 0.00127
P2 0.05241 0.02134 0.18645
S1 0.00028 0.00025 -0.00068
S2 -0.00118 -0.00078 0.00183
S3 -0.00131 0.00072 0.00049
S4 0.00106 -0.00008 0.00097
S5 -0.00110 -0.00072 0.00041
S6 0.00211 0.00005 0.00086
S7 -0.00018 0.00160 0.00256
S8 -0.00040 -0.00240 0.00026
S9 -0.00083 -0.00065 -0.00084
S10 0.00002 -0.00249 -0.00184
S11 -0.00063 0.00019 -0.00009
S12 -0.00394 -0.00016 0.00222
S13 0.00114 0.00023 -0.00008
S14 -0.00116 -0.00073 0.00041
S15 -0.00087 -0.00312 0.00291
S16 -0.00032 -0.00155 -0.00196
S17 -0.00043 -0.00078 -0.00039
S18 0.00056 -0.00025 -0.00086
S19 0.00015 0.00125 -0.00030
S20 0.00086 -0.01158 -0.01405
S21 -0.00028 0.00069 -0.00108
S22 -0.00258 0.00007 -0.00475
S23 -0.00098 0.00070 -0.00239
S24 -0.00622 -0.01557 -0.01996
S25 -0.00350 0.00116 -0.00017
S26 0.00026 -0.00066 0.00006
S27 0.00053 0.00100 -0.00239
S28 -0.00021 -0.00086 -0.00004
S29 0.00168 -0.00078 0.00073
S30 0.00058 -0.00003 0.00016
S31 0.00132 -0.00149 -0.00313
S32 -0.05579 0.00096 -0.12470
Cl1 -0.00082 0.00074 -0.00028
Cl2 -0.00069 -0.00148 -0.00006
Cl3 0.00086 0.00246 0.00446
Cl4 0.00042 -0.00148 0.00143
Cl5 0.00071 0.00092 -0.00015
Cl6 -0.00787 0.00115 -0.00575
Cl7 -0.00058 0.00007 0.00157
Cl8 -0.00105 0.00243 -0.00141
Ti1 -0.00081 -0.00002 -0.00049
Ti2 0.00139 0.00209 -0.00370
Ti3 0.00460 -0.00246 -0.01271
Ti4 0.00297 -0.00236 0.00322
Ti5 0.00233 -0.00036 -0.00003
Ti6 -0.00281 -0.00062 0.00180
Ti7 0.01740 -0.01176 -0.01052
Ti8 -0.00012 0.00046 -0.00187
V1 0.00566 0.01133 0.00331
V2 0.00042 0.00862 -0.00560
Nb1 -0.00209 -0.00090 -0.00296
Nb2 -0.00209 0.00406 0.00704
Ta1 0.00002 -0.00006 -0.00073
Ta2 0.00151 -0.00117 0.00149

S1 moved by 0.01500 -0.00025 -0.00019; energy -94052.814073
P1 -0.00160 0.00397 0.00119
P2 0.00152 0.00037 -0.00053
S1 -0.28741 0.03456 0.03346
S2 -0.00092 -0.00049 0.00137
S3 0.00417 0.00009 -0.00127
S4 0.00199 -0.00027 0.00233
S5 0.19716 -0.06890 -0.04870
S6 0.00152 0.00077 0.00057
S7 -0.00353 -0.00675 0.00022
S8 0.00096 -0.00209 0.00014
S9 -0.00469 -0.00167 -0.00188
S10 -0.00068 -0.00018 0.00095
S11 -0.00038 -0.00064 0.00194
S12 0.00021 0.00238 0.00029
S13 0.00339 -0.00108 -0.00051
S14 -0.00044 0.00013 -0.00089
S15 -0.00024 -0.00311 0.00029
S16 0.00021 -0.00131 -0.00136
S17 -0.00079 -0.00076 0.00016
S18 0.00093 0.00121 0.00100
S19 0.00005 -0.00065 -0.00080
S20 -0.00064 -0.00003 -0.00008
S21 0.00061 -0.00016 -0.00038
S22 -0.00136 0.00128 -0.00088
S23 0.00013 0.00086 -0.00141
S24 -0.00047 -0.00015 0.00078
S25 -0.00442 -0.00204 0.00071
S26 0.00026 0.00057 0.00127
S27 -0.00283 0.00610 0.00079
S28 -0.00010 -0.00001 0.00064
S29 0.00182 -0.00430 0.00014
S30 -0.00021 0.00060 -0.00035
S31 0.00305 -0.00012 0.00163
S32 0.00012 0.00096 -0.00014
Cl1 -0.00136 -0.00123 -0.00536
Cl2 0.00016 -0.00103 0.00019
Cl3 0.00009 -0.00076 0.00174
Cl4 0.00053 -0.00113 0.00011
Cl5 0.00026 0.00033 -0.00016
Cl6 0.00017 0.00067 0.00107
Cl7 0.00070 0.00173 0.00151
Cl8 0.00032 0.00015 -0.00031
Ti1 0.03128 -0.00247 0.02610
Ti2 0.00234 -0.00141 -0.00175
Ti3 0.00086 0.00155 -0.00243
Ti4 0.00206 0.00179 0.00154
Ti5 0.00047 0.00113 0.00111
Ti6 -0.00373 -0.00048 0.00039
Ti7 0.00111 -0.00240 0.00062
Ti8 0.00155 0.00065 0.00013
V1 0.00090 0.00000 0.00111
V2 -0.00159 -0.00037 -0.00009
Nb1 -0.00247 -0.00053 -0.00365
Nb2 0.00132 -0.00170 -0.00028
Ta1 0.05623 0.04507 -0.01273
Ta2 0.00146 0.00124 0.00037

S1 moved by -0.01500 0.00025 0.00019; energy -94052.814129
P1 -0.00088 -0.00359 0.00207
P2 0.00121 0.00010 -0.00112
S1 0.27385 -0.03033 -0.03145
S2 -0.00088 -0.00053 0.00150
S3 -0.00500 0.00007 -0.00072
S4 0.00049 0.00061 -0.00174
S5 -0.18664 0.06244 0.04493
S6 0.00171 0.00093 -0.00001
S7 0.00261 0.00820 -0.00009
S8 0.00065 0.00123 -0.00133
S9 0.00321 0.00054 0.00024
S10 -0.00040 0.00030 0.00129
S11 0.00020 -0.00020 -0.00247
S12 -0.00042 -0.00260 0.00099
S13 -0.00089 0.00127 0.00024
S14 -0.00009 -0.00001 -0.00023
S15 0.00043 -0.00232 0.00099
S16 0.00011 -0.00039 -0.00278
S17 -0.00081 -0.00036 -0.00052
S18 -0.00069 0.00092 0.00221
S19 0.00062 0.00000 -0.00095
S20 -0.00038 -0.00041 -0.00016
S21 0.00062 0.00021 -0.00128
S22 -0.00010 -0.00028 -0.00169
S23 -0.00015 0.00009 -0.00201
S24 -0.00043 -0.00017 0.00086
S25 0.00426 0.00204 -0.00179
S26 -0.00059 0.00102 0.00084
S27 0.00311 -0.00428 -0.00128
S28 0.00007 0.00040 -0.00022
S29 -0.00141 0.00254 0.00058
S30 -0.00003 0.00112 -0.00073
S31 -0.00086 -0.00142 -0.00289
S32 0.00014 0.00071 0.00052
Cl1 0.00004 0.00095 0.00349
Cl2 -0.00103 0.00034 0.00107
Cl3 0.00055 -0.00051 0.00187
Cl4 0.00024 -0.00017 0.00052
Cl5 0.00019 0.00023 -0.00016
Cl6 -0.00011 0.00083 0.00115
Cl7 -0.00162 -0.00166 0.00121
Cl8 0.00011 0.00050 0.00052
Ti1 -0.03365 0.00248 -0.02414
Ti2 -0.00086 0.00154 0.00056
Ti3 0.00077 0.00135 -0.00319
Ti4 0.00023 0.00320 0.00117
Ti5 -0.00067 -0.00063 -0.00048
Ti6 -0.00190 0.00006 0.00060
Ti7 0.00272 0.00161 -0.00194
Ti8 -0.00087 0.00063 0.00105
V1 0.00090 -0.00072 -0.00133
V2 -0.00161 -0.00105 -0.00015
Nb1 -0.00159 -0.00175 0.00081
Nb2 0.00087 -0.00106 0.00121
Ta1 -0.05613 -0.04199 0.01218
Ta2 0.00081 -0.00205 0.00212

S1 moved by 0.00502 0.01413 -0.00019; energy -94052.815520
P1 -0.00092 0.00086 0.00160
P2 0.00142 0.00031 -0.00053
S1 -0.06516 -0.07589 0.01153
S2 -0.00078 -0.00069 0.00157
S3 0.00741 0.00010 0.00561
S4 0.00129 0.00044 0.00061
S5 0.00013 -0.01111 -0.00027
S6 0.00157 0.00054 0.00035
S7 -0.00549 0.00740 0.00244
S8 -0.00119 -0.00007 0.00017
S9 -0.00322 -0.00014 -0.00484
S10 -0.00033 0.00011 0.00101
S11 -0.00080 -0.00144 -0.00112
S12 0.00261 0.00100 0.00052
S13 0.00134 0.00233 -0.00142
S14 -0.00011 -0.00010 -0.00092
S15 -0.00043 -0.00295 0.00074
S16 0.00023 -0.00106 -0.00182
S17 -0.00091 -0.00007 -0.00052
S18 0.00084 0.00144 0.00125
S19 0.00004 0.00015 -0.00142
S20 -0.00035 -0.00005 -0.00022
S21 0.00077 0.00038 -0.00153
S22 -0.00114 0.00004 -0.00168
S23 0.00007 0.00065 -0.00166
S24 -0.00043 -0.00007 0.00074
S25 -0.00055 0.00770 -0.00960
S26 -0.00033 0.00095 0.00116
S27 -0.00170 0.01260 0.00038
S28 -0.00020 0.00008 0.00010
S29 -0.00054 -0.00279 0.00043
S30 -0.00005 0.00060 -0.00095
S31 0.00239 -0.00062 0.00069
S32 0.00028 0.00085 -0.00012
Cl1 -0.00082 -0.00112 -0.00075
Cl2 -0.00168 -0.00014 0.00104
Cl3 -0.00001 -0.00090 0.00169
Cl4 0.00010 -0.00055 0.00031
Cl5 0.00015 0.00067 -0.00005
Cl6 0.00012 0.00060 0.00096
Cl7 0.00155 0.00342 0.00141
Cl8 0.00053 0.00001 -0.00024
Ti1 0.00895 0.00809 0.00691
Ti2 -0.00036 0.00114 -0.00137
Ti3 0.00219 0.00229 -0.00223
Ti4 0.00121 0.00277 0.00225
Ti5 -0.00053 -0.00038 0.00134
Ti6 -0.00279 -0.00117 0.00035
Ti7 0.00002 -0.00153 0.00051
Ti8 0.00170 0.00103 -0.00017
V1 0.00058 0.00049 0.00055
V2 -0.00146 -0.00073 -0.00012
Nb1 -0.00176 -0.00049 -0.00207
Nb2 0.00105 -0.00164 0.00099
Ta1 0.05413 0.04720 -0.01730
Ta2 0.00141 -0.00058 0.00363

S1 moved by -0.00502 -0.01413 0.00019; energy -94052.815523
P1 -0.00158 -0.00027 0.00159
P2 0.00132 0.00015 -0.00112
S1 0.06455 0.07297 -0.01207
S2 -0.00102 -0.00034 0.00128
S3 -0.00814 0.00010 -0.00723
S4 0.00109 -0.00013 0.00001
S5 -0.00378 0.00972 0.00089
S6 0.00166 0.00115 0.00020
S7 0.00434 -0.00608 -0.00239
S8 0.00259 -0.00087 -0.00121
S9 0.00184 -0.00098 0.00342
S10 -0.00077 -0.00005 0.00119
S11 0.00057 0.00063 0.00049
S12 -0.00277 -0.00126 0.00075
S13 0.00108 -0.00203 0.00100
S14 -0.00044 0.00018 -0.00024
S15 0.00057 -0.00247 0.00050
S16 0.00008 -0.00066 -0.00229
S17 -0.00069 -0.00106 0.00019
S18 -0.00063 0.00067 0.00196
S19 0.00062 -0.00081 -0.00030
S20 -0.00069 -0.00039 0.00000
S21 0.00047 -0.00031 -0.00014
S22 -0.00031 0.00089 -0.00091
S23 -0.00008 0.00032 -0.00177
S24 -0.00048 -0.00025 0.00090
S25 0.00039 -0.00747 0.00823
S26 -0.00002 0.00065 0.00096
S27 0.00204 -0.01059 -0.00092
S28 0.00017 0.00029 0.00031
S29 0.00091 0.00112 0.00025
S30 -0.00017 0.00111 -0.00014
S31 -0.00016 -0.00091 -0.00190
S32 -0.00004 0.00084 0.00049
Cl1 -0.00053 0.00079 -0.00118
Cl2 0.00080 -0.00057 0.00023
Cl3 0.00062 -0.00037 0.00189
Cl4 0.00068 -0.00078 0.00031
Cl5 0.00030 -0.00013 -0.00028
Cl6 -0.00003 0.00088 0.00125
Cl7 -0.00255 -0.00347 0.00131
Cl8 -0.00009 0.00063 0.00043
Ti1 -0.01187 -0.00785 -0.00604
Ti2 0.00193 -0.00100 0.00007
Ti3 -0.00044 0.00061 -0.00324
Ti4 0.00110 0.00221 0.00051
Ti5 0.00035 0.00088 -0.00072
Ti6 -0.00286 0.00075 0.00063
Ti7 0.00383 0.00071 -0.00172
Ti8 -0.00090 0.00035 0.00131
V1 0.00123 -0.00118 -0.00071
V2 -0.00173 -0.00066 -0.00010
Nb1 -0.00230 -0.00177 -0.00081
Nb2 0.00113 -0.00109 -0.00005
Ta1 -0.05196 -0.04261 0.01595
Ta2 0.00082 -0.00027 -0.00112

S1 moved by 0.00506 0.00205 0.01397; energy -94052.815542
P1 -0.00182 0.00063 0.00203
P2 0.00145 0.00031 -0.00085
S1 -0.06044 -0.00104 -0.07388
S2 -0.00088 -0.00051 0.00148
S3 0.00780 0.00223 0.00159
S4 0.00145 0.00020 0.00142
S5 -0.00222 -0.00227 -0.00104
S6 0.00165 0.00077 0.00029
S7 -0.00148 0.00371 -0.00066
S8 -0.00005 -0.00002 -0.00003
S9 -0.00305 -0.00268 -0.00008
S10 -0.00068 0.00005 0.00084
S11 -0.00026 -0.00043 0.00227
S12 -0.00048 0.00072 0.00034
S13 0.00324 0.00021 0.00134
S14 -0.00026 -0.00013 -0.00068
S15 -0.00033 -0.00308 0.00050
S16 0.00027 -0.00093 -0.00213
S17 -0.00050 -0.00100 0.00062
S18 0.00014 0.00105 0.00172
S19 0.00013 -0.00125 -0.00005
S20 -0.00076 -0.00018 -0.00003
S21 0.00037 -0.00041 0.00059
S22 -0.00082 0.00041 -0.00133
S23 0.00001 0.00080 -0.00142
S24 -0.00040 -0.00028 0.00082
S25 -0.00361 -0.01222 0.00964
S26 0.00005 0.00069 0.00133
S27 -0.00029 0.00075 0.00116
S28 0.00009 0.00001 0.00039
S29 0.00295 0.00032 -0.00274
S30 -0.00038 0.00046 -0.00107
S31 0.00354 -0.00003 0.00272
S32 0.00010 0.00081 0.00006
Cl1 -0.00179 0.00153 0.00376
Cl2 -0.00173 0.00010 0.00090
Cl3 0.00013 -0.00070 0.00168
Cl4 0.00056 -0.00076 0.00015
Cl5 0.00031 -0.00017 -0.00035
Cl6 0.00008 0.00059 0.00102
Cl7 -0.00003 0.00061 0.00123
Cl8 0.00017 0.00030 0.00011
Ti1 0.04064 -0.00627 0.04725
Ti2 0.00004 0.00043 0.00028
Ti3 0.00172 0.00231 -0.00216
Ti4 0.00182 0.00195 0.00129
Ti5 0.00184 0.00121 0.00027
Ti6 -0.00247 -0.00017 0.00012
Ti7 0.00251 -0.00027 -0.00056
Ti8 0.00063 0.00131 0.00156
V1 0.00163 -0.00028 -0.00004
V2 -0.00158 -0.00054 -0.00022
Nb1 -0.00256 -0.00070 -0.00225
Nb2 0.00093 -0.00103 0.00014
Ta1 0.01170 0.01126 0.00286
Ta2 0.00090 0.00158 -0.00225

S1 moved by -0.00506 -0.00205 -0.01397; energy -94052.815573
P1 -0.00066 -0.00005 0.00118
P2 0.00128 0.00016 -0.00080
S1 0.06127 0.00234 0.06883
S2 -0.00092 -0.00053 0.00137
S3 -0.00855 -0.00190 -0.00345
S4 0.00098 0.00009 -0.00081
S5 -0.00168 0.00117 0.00161
S6 0.00156 0.00093 0.00028
S7 0.00055 -0.00221 0.00073
S8 0.00146 -0.00084 -0.00104
S9 0.00151 0.00146 -0.00156
S10 -0.00043 0.00005 0.00139
S11 0.00007 -0.00041 -0.00272
S12 0.00023 -0.00091 0.00093
S13 -0.00076 -0.00008 -0.00157
S14 -0.00026 0.00025 -0.00044
S15 0.00051 -0.00236 0.00077
S16 0.00005 -0.00078 -0.00199
S17 -0.00109 -0.00011 -0.00099
S18 0.00009 0.00107 0.00149
S19 0.00053 0.00060 -0.00170
S20 -0.00024 -0.00027 -0.00020
S21 0.00084 0.00045 -0.00226
S22 -0.00065 0.00055 -0.00125
S23 -0.00003 0.00017 -0.00199
S24 -0.00049 -0.00005 0.00082
S25 0.00353 0.01241 -0.01089
S26 -0.00040 0.00090 0.00077
S27 0.00063 0.00087 -0.00167
S28 -0.00011 0.00038 0.00003
S29 -0.00264 -0.00200 0.00346
S30 0.00015 0.00126 -0.00004
S31 -0.00143 -0.00152 -0.00405
S32 0.00016 0.00086 0.00033
Cl1 0.00035 -0.00178 -0.00560
Cl2 0.00083 -0.00078 0.00037
Cl3 0.00049 -0.00058 0.00192
Cl4 0.00023 -0.00055 0.00047
Cl5 0.00014 0.00075 0.00005
Cl6 -0.00002 0.00090 0.00120
Cl7 -0.00086 -0.00050 0.00149
Cl8 0.00026 0.00035 0.00009
Ti1 -0.04089 0.00566 -0.04316
Ti2 0.00152 -0.00038 -0.00154
Ti3 0.00000 0.00066 -0.00343
Ti4 0.00051 0.00301 0.00146
Ti5 -0.00204 -0.00067 0.00031
Ti6 -0.00319 -0.00028 0.00085
Ti7 0.00135 -0.00052 -0.00075
Ti8 0.00002 -0.00002 -0.00036
V1 0.00017 -0.00043 -0.00014
V2 -0.00161 -0.00086 -0.00002
Nb1 -0.00151 -0.00156 -0.00062
Nb2 0.00126 -0.00173 0.00081
Ta1 -0.01340 -0.01032 -0.00273
Ta2 0.00139 -0.00235 0.00473

S2 moved by 0.01500 -0.00025 -0.00019; energy -94052.813997
P1 -0.00065 -0.00065 0.00102
P2 0.00146 0.00079 -0.00065
S1 0.00060 0.00057 -0.00083
S2 -0.29116 0.02054 0.04470
S3 0.00035 0.00045 0.00169
S4 0.00567 0.00126 0.00095
S5 -0.00125 -0.00090 0.00032
S6 0.19683 -0.05729 -0.05001
S7 -0.00038 0.00029 0.00074
S8 0.00029 -0.00113 -0.00709
S9 -0.00107 -0.00045 -0.00084
S10 -0.00367 0.00159 0.00007
S11 -0.00020 0.00249 -0.00041
S12 -0.00034 0.00010 0.00390
S13 0.00109 0.00028 -0.00034
S14 0.00284 -0.00067 -0.00180
S15 0.00021 -0.00345 0.00068
S16 -0.00253 -0.00940 -0.00170
S17 -0.00003 -0.00027 -0.00056
S18 -0.00022 0.00098 0.00204
S19 0.00024 0.00008 -0.00106
S20 -0.00027 -0.00113 -0.00009
S21 0.00025 0.00076 -0.00098
S22 -0.00041 0.00042 -0.00089
S23 0.00007 0.00089 -0.00211
S24 -0.00054 -0.00050 0.00071
S25 0.00072 -0.00023 -0.00007
S26 -0.00409 -0.00168 0.00237
S27 -0.00006 0.00076 0.00020
S28 -0.00161 0.00335 0.00073
S29 -0.00017 -0.00105 0.00080
S30 0.00170 -0.00139 -0.00089
S31 0.00105 -0.00068 -0.00116
S32 0.00016 0.00060 0.00020
Cl1 0.00192 -0.00135 -0.00240
Cl2 -0.00069 -0.00057 0.00027
Cl3 0.00309 -0.00158 0.00139
Cl4 0.00005 -0.00106 0.00007
Cl5 0.00019 0.00027 -0.00004
Cl6 0.00180 0.00233 0.00085
Cl7 -0.00009 -0.00043 0.00103
Cl8 0.00290 0.00047 0.00269
Ti1 -0.00012 -0.00131 -0.00027
Ti2 0.02941 -0.00372 0.02192
Ti3 0.00060 0.00395 -0.00373
Ti4 0.00146 0.00202 0.00436
Ti5 -0.00007 -0.00004 -0.00013
Ti6 -0.00289 -0.00013 0.00085
Ti7 0.00229 0.00103 -0.00212
Ti8 0.00033 0.00128 0.00041
V1 0.00164 -0.00115 0.00003
V2 -0.00076 -0.00002 -0.00081
Nb1 0.05376 0.04520 -0.01469
Nb2 0.00185 0.00030 0.00026
Ta1 -0.00183 0.00109 -0.00186
Ta2 0.00027 -0.00194 0.00221

S2 moved by -0.01500 0.00025 0.00019; energy -94052.813949
P1 -0.00179 0.00129 0.00227
P2 0.00128 -0.00033 -0.00099
S1 0.00064 0.00030 -0.00083
S2 0.30424 -0.02474 -0.04547
S3 -0.00137 -0.00027 -0.00364
S4 -0.00339 -0.00099 -0.00034
S5 -0.00088 -0.00078 -0.00011
S6 -0.20688 0.06360 0.05478
S7 -0.00059 0.00124 -0.00062
S8 0.00118 0.00019 0.00603
S9 -0.00040 -0.00065 -0.00082
S10 0.00260 -0.00142 0.00218
S11 0.00001 -0.00336 -0.00015
S12 0.00012 -0.00035 -0.00275
S13 0.00140 -0.00005 0.00010
S14 -0.00334 0.00089 0.00073
S15 -0.00002 -0.00198 0.00059
S16 0.00281 0.00772 -0.00248
S17 -0.00158 -0.00084 0.00020
S18 0.00045 0.00116 0.00117
S19 0.00041 -0.00072 -0.00070
S20 -0.00074 0.00069 -0.00016
S21 0.00098 -0.00073 -0.00069
S22 -0.00104 0.00056 -0.00170
S23 -0.00008 0.00008 -0.00131
S24 -0.00036 0.00018 0.00093
S25 -0.00090 0.00029 -0.00109
S26 0.00372 0.00329 -0.00030
S27 0.00035 0.00095 -0.00071
S28 0.00160 -0.00305 -0.00033
S29 0.00058 -0.00064 -0.00010
S30 -0.00191 0.00318 -0.00019
S31 0.00118 -0.00086 -0.00006
S32 0.00011 0.00106 0.00017
Cl1 -0.00320 0.00104 0.00052
Cl2 -0.00021 -0.00012 0.00101
Cl3 -0.00250 0.00032 0.00225
Cl4 0.00073 -0.00024 0.00054
Cl5 0.00026 0.00031 -0.00028
Cl6 -0.00168 -0.00076 0.00136
Cl7 -0.00081 0.00057 0.00172
Cl8 -0.00239 0.00017 -0.00241
Ti1 -0.00273 0.00152 0.00118
Ti2 -0.02854 0.00391 -0.02440
Ti3 0.00106 -0.00100 -0.00189
Ti4 0.00083 0.00299 -0.00156
Ti5 -0.00013 0.00052 0.00075
Ti6 -0.00276 -0.00030 0.00012
Ti7 0.00153 -0.00186 0.00078
Ti8 0.00032 -0.00001 0.00078
V1 0.00016 0.00045 -0.00022
V2 -0.00244 -0.00139 0.00057
Nb1 -0.05879 -0.04923 0.01248
Nb2 0.00034 -0.00307 0.00066
Ta1 0.00061 0.00014 0.00202
Ta2 0.00203 0.00109 0.00032

S2 moved by 0.00502 0.01413 -0.00019; energy -94052.815501
P1 0.00102 0.00213 0.00227
P2 0.00145 -0.00027 -0.00041
S1 0.00064 0.00030 -0.00080
S2 -0.08000 -0.07044 0.00972
S3 -0.00154 -0.00026 0.00022
S4 0.00991 0.00463 0.00851
S5 -0.00111 -0.00116 0.00011
S6 0.01613 -0.01123 -0.00119
S7 -0.00082 0.00078 0.00021
S8 -0.00018 -0.00281 0.00142
S9 -0.00048 -0.00042 -0.00062
S10 -0.00329 0.00444 -0.00525
S11 0.00181 0.00034 -0.00059
S12 -0.00050 0.00026 -0.00171
S13 0.00167 0.00007 -0.00047
S14 0.00166 -0.00024 0.00051
S15 -0.00005 -0.00256 0.00069
S16 -0.00523 0.00411 0.00082
S17 -0.00040 -0.00013 -0.00046
S18 0.00042 0.00229 0.00045
S19 0.00056 -0.00007 -0.00125
S20 -0.00078 0.00082 -0.00168
S21 0.00057 -0.00048 -0.00109
S22 -0.00102 0.00095 -0.00133
S23 0.00030 0.00034 -0.00192
S24 -0.00062 0.00016 0.00083
S25 -0.00035 0.00023 -0.00056
S26 -0.00002 0.00762 -0.00508
S27 -0.00080 0.00086 -0.00018
S28 -0.00137 0.01032 -0.00035
S29 0.00001 -0.00099 0.00007
S30 -0.00028 -0.00149 -0.00132
S31 0.00135 -0.00104 -0.00075
S32 0.00059 0.00059 -0.00016
Cl1 -0.00240 -0.00026 -0.00079
Cl2 -0.00057 -0.00054 0.00047
Cl3 -0.00183 -0.00105 0.00210
Cl4 0.00017 -0.00041 0.00046
Cl5 0.00022 0.00034 -0.00026
Cl6 0.00223 0.00412 0.00091
Cl7 -0.00069 0.00032 0.00164
Cl8 0.00175 0.00007 0.00145
Ti1 -0.00226 0.00134 -0.00023
Ti2 0.01332 0.00945 0.00555
Ti3 0.00205 0.00128 -0.00268
Ti4 0.00062 0.00366 0.00226
Ti5 0.00003 -0.00004 0.00085
Ti6 -0.00301 0.00003 0.00070
Ti7 0.00279 -0.00162 -0.00022
Ti8 0.00056 0.00025 0.00046
V1 0.00098 -0.00006 0.00007
V2 -0.00078 -0.00021 -0.00060
Nb1 0.04660 0.03863 -0.01700
Nb2 0.00133 -0.00292 0.00391
Ta1 0.00024 0.00095 0.00013
Ta2 -0.00056 -0.00099 0.00208

S2 moved by -0.00502 -0.01413 0.00019; energy -94052.815506
P1 -0.00364 -0.00159 0.00077
P2 0.00126 0.00075 -0.00124
S1 0.00061 0.00058 -0.00086
S2 0.07990 0.07293 -0.00757
S3 0.00060 0.00045 -0.00220
S4 -0.00774 -0.00449 -0.00827
S5 -0.00102 -0.00052 0.00011
S6 -0.01130 0.01269 0.00127
S7 -0.00016 0.00076 -0.00010
S8 0.00168 0.00198 -0.00236
S9 -0.00100 -0.00068 -0.00104
S10 0.00210 -0.00420 0.00736
S11 -0.00207 -0.00114 0.00004
S12 0.00029 -0.00044 0.00303
S13 0.00079 0.00015 0.00023
S14 -0.00205 0.00035 -0.00163
S15 0.00024 -0.00285 0.00058
S16 0.00570 -0.00555 -0.00487
S17 -0.00120 -0.00098 0.00009
S18 -0.00021 -0.00017 0.00278
S19 0.00010 -0.00058 -0.00050
S20 -0.00023 -0.00128 0.00146
S21 0.00065 0.00056 -0.00057
S22 -0.00041 0.00001 -0.00123
S23 -0.00032 0.00063 -0.00149
S24 -0.00027 -0.00048 0.00080
S25 0.00020 -0.00018 -0.00059
S26 -0.00039 -0.00620 0.00738
S27 0.00109 0.00086 -0.00032
S28 0.00132 -0.01020 0.00077
S29 0.00039 -0.00068 0.00066
S30 0.00013 0.00323 0.00029
S31 0.00087 -0.00048 -0.00044
S32 -0.00033 0.00107 0.00055
Cl1 0.00109 0.00001 -0.00105
Cl2 -0.00033 -0.00014 0.00082
Cl3 0.00245 -0.00019 0.00152
Cl4 0.00062 -0.00089 0.00016
Cl5 0.00023 0.00023 -0.00005
Cl6 -0.00205 -0.00250 0.00130
Cl7 -0.00018 -0.00020 0.00109
Cl8 -0.00133 0.00057 -0.00125
Ti1 -0.00062 -0.00113 0.00120
Ti2 -0.01184 -0.00943 -0.00696
Ti3 -0.00036 0.00159 -0.00293
Ti4 0.00168 0.00131 0.00042
Ti5 -0.00023 0.00052 -0.00024
Ti6 -0.00263 -0.00046 0.00026
Ti7 0.00103 0.00083 -0.00118
Ti8 0.00010 0.00102 0.00071
V1 0.00082 -0.00064 -0.00027
V2 -0.00247 -0.00128 0.00040
Nb1 -0.05374 -0.04420 0.01570
Nb2 0.00085 0.00019 -0.00305
Ta1 -0.00152 0.00026 0.00004
Ta2 0.00288 0.00018 0.00043

S2 moved by 0.00506 0.00205 0.01397; energy -94052.815728
P1 0.00031 0.00065 0.00268
P2 0.00136 0.00079 -0.00117
S1 0.00056 0.00061 -0.00075
S2 -0.05688 -0.01184 -0.04752
S3 -0.00081 0.00053 -0.00048
S4 0.00923 0.00609 0.00488
S5 -0.00087 -0.00087 0.00023
S6 0.01067 -0.00118 -0.00984
S7 -0.00049 0.00079 -0.00008
S8 -0.00116 0.00285 0.00322
S9 -0.00111 -0.00052 -0.00095
S10 -0.00064 -0.00033 0.00602
S11 -0.00157 0.00078 -0.00041
S12 -0.00046 -0.00019 0.00564
S13 0.00134 -0.00010 -0.00052
S14 0.00227 0.00153 -0.00113
S15 0.00043 -0.00286 0.00045
S16 -0.00053 0.00340 -0.00329
S17 -0.00088 -0.00059 0.00000
S18 -0.00008 0.00040 0.00308
S19 -0.00001 -0.00022 -0.00078
S20 -0.00017 -0.00127 0.00109
S21 0.00058 0.00001 -0.00092
S22 -0.00027 0.00070 -0.00095
S23 -0.00020 0.00046 -0.00175
S24 -0.00031 -0.00062 0.00056
S25 0.00035 -0.00005 -0.00005
S26 -0.00362 -0.00758 0.00790
S27 0.00009 0.00077 0.00004
S28 -0.00001 -0.00163 0.00298
S29 0.00003 -0.00127 -0.00060
S30 0.00187 0.00153 -0.00244
S31 0.00100 -0.00076 -0.00048
S32 0.00036 0.00039 0.00049
Cl1 -0.00238 0.00023 -0.00097
Cl2 -0.00058 -0.00035 0.00077
Cl3 -0.00135 -0.00027 0.00074
Cl4 -0.00018 -0.00098 0.00026
Cl5 0.00022 0.00010 -0.00003
Cl6 0.00059 0.00156 0.00082
Cl7 -0.00036 -0.00017 0.00140
Cl8 0.00379 0.00089 0.00429
Ti1 -0.00164 -0.00001 0.00115
Ti2 0.02609 -0.00500 0.02725
Ti3 0.00080 0.00172 -0.00177
Ti4 0.00234 0.00222 0.00170
Ti5 0.00001 0.00051 -0.00007
Ti6 -0.00266 0.00004 0.00020
Ti7 0.00117 0.00191 -0.00557
Ti8 0.00038 0.00091 0.00036
V1 0.00151 -0.00076 0.00067
V2 -0.00150 -0.00010 0.00029
Nb1 0.01216 0.00529 0.00411
Nb2 0.00155 0.00046 -0.00219
Ta1 -0.00205 0.00080 -0.00001
Ta2 0.00175 0.00061 0.00139

S2 moved by -0.00506 -0.00205 -0.01397; energy -94052.815685
P1 -0.00287 -0.00027 0.00051
P2 0.00137 -0.00033 -0.00048
S1 0.00069 0.00027 -0.00090
S2 0.05531 0.01060 0.05312
S3 -0.00012 -0.00038 -0.00141
S4 -0.00703 -0.00597 -0.00444
S5 -0.00126 -0.00082 -0.00001
S6 -0.00571 0.00237 0.01007
S7 -0.00047 0.00074 0.00018
S8 0.00280 -0.00370 -0.00400
S9 -0.00035 -0.00057 -0.00070
S10 -0.00036 0.00051 -0.00385
S11 0.00141 -0.00164 -0.00015
S12 0.00023 -0.00002 -0.00455
S13 0.00114 0.00033 0.00027
S14 -0.00286 -0.00136 -0.00005
S15 -0.00026 -0.00256 0.00082
S16 0.00076 -0.00509 -0.00075
S17 -0.00071 -0.00052 -0.00036
S18 0.00030 0.00170 0.00013
S19 0.00067 -0.00041 -0.00097
S20 -0.00085 0.00082 -0.00130
S21 0.00065 0.00005 -0.00074
S22 -0.00119 0.00026 -0.00164
S23 0.00017 0.00052 -0.00167
S24 -0.00059 0.00031 0.00107
S25 -0.00053 0.00012 -0.00110
S26 0.00316 0.00903 -0.00568
S27 0.00023 0.00094 -0.00057
S28 -0.00005 0.00209 -0.00256
S29 0.00037 -0.00041 0.00131
S30 -0.00199 0.00020 0.00132
S31 0.00123 -0.00076 -0.00071
S32 -0.00012 0.00131 -0.00011
Cl1 0.00109 -0.00053 -0.00084
Cl2 -0.00032 -0.00033 0.00051
Cl3 0.00197 -0.00100 0.00290
Cl4 0.00098 -0.00030 0.00036
Cl5 0.00024 0.00047 -0.00030
Cl6 -0.00051 -0.00005 0.00140
Cl7 -0.00051 0.00029 0.00132
Cl8 -0.00320 -0.00023 -0.00393
Ti1 -0.00126 0.00025 -0.00020
Ti2 -0.02702 0.00576 -0.03123
Ti3 0.00085 0.00118 -0.00385
Ti4 -0.00003 0.00278 0.00099
Ti5 -0.00020 -0.00003 0.00069
Ti6 -0.00298 -0.00049 0.00078
Ti7 0.00270 -0.00280 0.00442
Ti8 0.00027 0.00035 0.00084
V1 0.00024 0.00010 -0.00094
V2 -0.00170 -0.00135 -0.00053
Nb1 -0.01570 -0.00718 -0.00699
Nb2 0.00065 -0.00324 0.00314
Ta1 0.00081 0.00042 0.00016
Ta2 0.00051 -0.00147 0.00110

S3 moved by 0.01500 -0.00025 -0.00019; energy -94052.815002
P1 -0.00071 -0.00033 0.00199
P2 0.00176 0.00025 -0.00006
S1 0.00531 0.00693 0.00515
S2 -0.00009 -0.00196 0.00101
S3 -0.16093 0.01418 -0.00562
S4 0.00964 -0.00764 0.00011
S5 -0.00009 -0.00165 -0.00197
S6 0.00557 -0.00001 0.00509
S7 0.01367 -0.00762 0.01062
S8 0.00034 -0.00302 -0.00126
S9 -0.00077 -0.00061 -0.00152
S10 -0.00028 -0.00184 -0.00198
S11 -0.00129 -0.00125 -0.00007
S12 0.00782 -0.00037 -0.01352
S13 0.00046 0.00184 -0.00072
S14 0.00328 0.00124 -0.00189
S15 -0.00185 -0.00534 0.00182
S16 0.00105 -0.00104 -0.00119
S17 -0.00096 -0.00082 -0.00032
S18 -0.00012 0.00103 0.00075
S19 -0.00013 -0.00048 -0.00088
S20 -0.00089 -0.00017 -0.00016
S21 0.00031 0.00022 -0.00070
S22 -0.00102 0.00031 -0.00153
S23 -0.00006 0.00080 -0.00189
S24 -0.00031 -0.00030 0.00060
S25 -0.00315 0.00058 -0.00155
S26 -0.00044 0.00072 0.00135
S27 -0.00114 0.00011 -0.00087
S28 -0.00006 -0.00060 0.00049
S29 -0.00034 0.00012 0.00791
S30 -0.00002 0.00029 -0.00033
S31 0.00140 -0.00082 -0.00086
S32 0.00021 0.00088 -0.00009
Cl1 0.00984 0.00351 -0.00889
Cl2 -0.00039 -0.00060 0.00047
Cl3 -0.00135 -0.00006 0.00062
Cl4 0.00121 -0.00108 0.00022
Cl5 0.00015 -0.00018 0.00025
Cl6 0.00442 -0.00424 -0.00155
Cl7 -0.00041 -0.00045 0.00144
Cl8 0.00044 0.00006 -0.00049
Ti1 0.00986 0.01114 0.00207
Ti2 0.02491 0.00832 -0.00225
Ti3 0.03819 -0.01275 -0.01705
Ti4 0.00218 0.00202 0.00370
Ti5 0.00040 0.00134 0.00029
Ti6 -0.00299 0.00007 0.00050
Ti7 0.00428 -0.00146 0.00406
Ti8 0.00101 0.00292 -0.00081
V1 0.00093 0.00000 -0.00004
V2 -0.00176 0.00041 -0.00002
Nb1 -0.00105 0.00073 -0.00378
Nb2 0.00142 -0.00076 0.00120
Ta1 0.03042 -0.00293 0.01963
Ta2 0.00217 0.00030 0.00245

S3 moved by -0.01500 0.00025 0.00019; energy -94052.815025
P1 -0.00167 0.00084 0.00117
P2 0.00097 0.00020 -0.00158
S1 -0.00426 -0.00619 -0.00684
S2 -0.00168 0.00090 0.00191
S3 0.15838 -0.01532 0.00303
S4 -0.00730 0.00785 0.00053
S5 -0.00196 0.00007 0.00231
S6 -0.00232 0.00171 -0.00438
S7 -0.01478 0.00922 -0.01072
S8 0.00116 0.00205 0.00017
S9 -0.00070 -0.00043 -0.00018
S10 -0.00068 0.00205 0.00416
S11 0.00109 0.00045 -0.00054
S12 -0.00798 0.00013 0.01469
S13 0.00204 -0.00159 0.00047
S14 -0.00373 -0.00094 0.00080
S15 0.00206 -0.00009 -0.00059
S16 -0.00074 -0.00067 -0.00292
S17 -0.00066 -0.00028 -0.00001
S18 0.00034 0.00113 0.00245
S19 0.00078 -0.00021 -0.00082
S20 -0.00019 -0.00027 -0.00010
S21 0.00094 -0.00018 -0.00092
S22 -0.00042 0.00068 -0.00105
S23 0.00004 0.00017 -0.00154
S24 -0.00060 -0.00001 0.00104
S25 0.00305 -0.00049 0.00053
S26 0.00009 0.00088 0.00076
S27 0.00138 0.00156 0.00038
S28 0.00001 0.00098 -0.00008
S29 0.00082 -0.00181 -0.00732
S30 -0.00019 0.00142 -0.00075
S31 0.00076 -0.00070 -0.00037
S32 0.00005 0.00077 0.00045
Cl1 -0.01141 -0.00393 0.00716
Cl2 -0.00050 -0.00008 0.00081
Cl3 0.00198 -0.00120 0.00293
Cl4 -0.00045 -0.00021 0.00046
Cl5 0.00033 0.00068 -0.00060
Cl6 -0.00437 0.00574 0.00379
Cl7 -0.00047 0.00053 0.00125
Cl8 -0.00001 0.00060 0.00071
Ti1 -0.01266 -0.01120 -0.00104
Ti2 -0.02036 -0.00839 0.00063
Ti3 -0.03832 0.01730 0.01275
Ti4 0.00018 0.00296 -0.00093
Ti5 -0.00052 -0.00085 0.00031
Ti6 -0.00262 -0.00048 0.00048
Ti7 -0.00038 0.00067 -0.00539
Ti8 -0.00028 -0.00160 0.00204
V1 0.00089 -0.00069 -0.00014
V2 -0.00147 -0.00183 -0.00020
Nb1 -0.00298 -0.00300 0.00096
Nb2 0.00076 -0.00199 -0.00026
Ta1 -0.03157 0.00427 -0.02000
Ta2 0.00013 -0.00117 0.00004

S3 moved by 0.00502 0.01413 -0.00019; energy -94052.815328
P1 0.00007 0.00160 -0.00105
P2 0.00127 -0.00003 -0.00108
S1 0.00219 0.00259 0.00322
S2 -0.00032 -0.00147 0.00170
S3 -0.04175 -0.10993 -0.02398
S4 -0.00799 0.00605 0.00280
S5 0.00100 0.00406 0.00537
S6 0.00338 -0.00056 0.00339
S7 -0.00220 -0.00086 -0.00047
S8 0.00204 -0.00286 -0.00124
S9 0.00104 0.00116 -0.00341
S10 0.00143 0.00128 0.00006
S11 -0.00024 0.00207 -0.00347
S12 0.00165 -0.00318 -0.00100
S13 0.00004 0.00202 -0.00020
S14 0.00891 0.00312 -0.00157
S15 -0.00223 0.00190 0.00133
S16 -0.00020 -0.00058 -0.00228
S17 -0.00124 0.00003 -0.00130
S18 0.00046 0.00122 0.00122
S19 -0.00002 0.00037 -0.00212
S20 -0.00041 0.00000 -0.00021
S21 0.00077 0.00015 -0.00158
S22 -0.00108 0.00069 -0.00120
S23 -0.00004 0.00037 -0.00197
S24 -0.00036 0.00014 0.00082
S25 0.00061 0.00104 0.00073
S26 -0.00027 0.00059 0.00092
S27 -0.00127 0.00703 -0.01286
S28 -0.00023 0.00028 0.00018
S29 0.00067 -0.00044 0.00156
S30 -0.00021 0.00101 -0.00060
S31 0.00132 -0.00097 -0.00061
S32 0.00014 0.00078 0.00014
Cl1 0.00636 0.00059 -0.00528
Cl2 -0.00066 -0.00036 0.00065
Cl3 -0.00046 -0.00083 0.00503
Cl4 -0.00012 -0.00047 0.00036
Cl5 0.00003 0.00061 -0.00053
Cl6 -0.00188 0.00013 0.00211
Cl7 -0.00059 0.00074 0.00143
Cl8 0.00042 0.00009 -0.00010
Ti1 0.01426 0.04434 -0.00356
Ti2 0.00712 0.01433 -0.00029
Ti3 -0.00449 0.01671 0.00303
Ti4 0.00157 0.00367 0.00216
Ti5 0.00141 0.00250 0.00219
Ti6 -0.00284 -0.00065 0.00073
Ti7 0.00064 -0.00055 0.00081
Ti8 0.00167 -0.00019 0.00081
V1 0.00071 0.00003 0.00005
V2 -0.00120 -0.00142 -0.00044
Nb1 -0.00211 0.00118 -0.00088
Nb2 0.00142 -0.00240 0.00099
Ta1 0.00958 0.00570 0.02350
Ta2 0.00228 -0.00242 0.00591

S3 moved by -0.00502 -0.01413 0.00019; energy -94052.815313
P1 -0.00253 -0.00109 0.00428
P2 0.00147 0.00050 -0.00057
S1 -0.00107 -0.00169 -0.00494
S2 -0.00147 0.00045 0.00118
S3 0.04142 0.11342 0.02096
S4 0.01046 -0.00585 -0.00220
S5 -0.00307 -0.00587 -0.00527
S6 -0.00016 0.00224 -0.00281
S7 0.00136 0.00231 0.00061
S8 -0.00056 0.00197 0.00015
S9 -0.00256 -0.00233 0.00185
S10 -0.00243 -0.00107 0.00213
S11 0.00005 -0.00289 0.00294
S12 -0.00200 0.00298 0.00238
S13 0.00247 -0.00187 -0.00006
S14 -0.00913 -0.00282 0.00044
S15 0.00235 -0.00723 0.00000
S16 0.00052 -0.00113 -0.00184
S17 -0.00035 -0.00115 0.00097
S18 -0.00024 0.00090 0.00200
S19 0.00069 -0.00102 0.00038
S20 -0.00062 -0.00045 0.00000
S21 0.00047 -0.00010 -0.00006
S22 -0.00036 0.00027 -0.00136
S23 0.00003 0.00059 -0.00144
S24 -0.00054 -0.00047 0.00082
S25 -0.00075 -0.00098 -0.00181
S26 -0.00008 0.00101 0.00120
S27 0.00156 -0.00518 0.01210
S28 0.00019 0.00010 0.00024
S29 -0.00024 -0.00125 -0.00080
S30 -0.00001 0.00070 -0.00048
S31 0.00091 -0.00056 -0.00061
S32 0.00011 0.00090 0.00023
Cl1 -0.00782 -0.00091 0.00350
Cl2 -0.00024 -0.00033 0.00063
Cl3 0.00109 -0.00044 -0.00144
Cl4 0.00091 -0.00084 0.00025
Cl5 0.00043 -0.00006 0.00021
Cl6 0.00197 0.00133 0.00009
Cl7 -0.00029 -0.00064 0.00129
Cl8 0.00002 0.00055 0.00031
Ti1 -0.01838 -0.04761 0.00499
Ti2 -0.00531 -0.01431 -0.00092
Ti3 0.00607 -0.01390 -0.00855
Ti4 0.00072 0.00130 0.00056
Ti5 -0.00160 -0.00199 -0.00158
Ti6 -0.00280 0.00023 0.00024
Ti7 0.00319 -0.00023 -0.00216
Ti8 -0.00101 0.00150 0.00035
V1 0.00111 -0.00073 -0.00022
V2 -0.00200 0.00003 0.00021
Nb1 -0.00196 -0.00346 -0.00200
Nb2 0.00076 -0.00033 -0.00008
Ta1 -0.01060 -0.00415 -0.02283
Ta2 -0.00004 0.00159 -0.00350

S3 moved by 0.00506 0.00205 0.01397; energy -94052.814849
P1 -0.00127 -0.00006 0.00191
P2 0.00179 -0.00067 -0.00217
S1 0.00207 0.00899 0.00310
S2 0.00196 -0.00077 0.00090
S3 -0.05793 -0.03459 -0.16658
S4 0.00296 -0.00067 -0.00058
S5 0.00492 0.00886 0.00531
S6 0.01034 -0.00107 0.00684
S7 0.00785 -0.00306 -0.00103
S8 0.00109 -0.00180 -0.00158
S9 -0.00110 -0.00047 -0.00187
S10 -0.00034 -0.00014 -0.00001
S11 -0.00134 -0.00593 0.00314
S12 -0.01201 0.00143 0.01297
S13 0.00116 0.00037 -0.00091
S14 0.00278 0.00041 -0.00188
S15 -0.00312 -0.00006 -0.00129
S16 0.00017 -0.00077 -0.00186
S17 -0.00082 -0.00121 0.00065
S18 -0.00005 0.00093 0.00133
S19 0.00006 -0.00153 0.00009
S20 -0.00123 0.00011 0.00027
S21 0.00050 -0.00044 -0.00003
S22 -0.00098 0.00087 -0.00107
S23 -0.00003 0.00037 -0.00151
S24 -0.00048 -0.00029 0.00111
S25 0.00385 -0.00135 0.00995
S26 0.00021 0.00101 0.00135
S27 -0.00092 -0.00670 0.00668
S28 -0.00015 -0.00013 0.00070
S29 0.00229 -0.00177 0.00686
S30 -0.00027 0.00032 -0.00002
S31 0.00108 -0.00079 -0.00012
S32 0.00004 0.00043 0.00066
Cl1 -0.00056 -0.00091 -0.00139
Cl2 -0.00061 -0.00028 0.00062
Cl3 -0.00288 0.00198 0.01191
Cl4 0.00033 -0.00074 0.00028
Cl5 0.00053 -0.00020 -0.00060
Cl6 -0.00106 0.00063 0.00142
Cl7 -0.00029 -0.00009 0.00080
Cl8 -0.00016 0.00060 0.00058
Ti1 0.00532 0.00985 0.01104
Ti2 0.00523 0.00734 0.01077
Ti3 0.00247 0.00645 0.00285
Ti4 0.00206 0.00322 0.00026
Ti5 0.00039 0.00179 -0.00120
Ti6 -0.00260 0.00000 0.00036
Ti7 0.00379 0.00036 0.00108
Ti8 0.00128 0.00106 0.00304
V1 0.00141 -0.00137 0.00006
V2 -0.00120 -0.00056 -0.00027
Nb1 -0.00277 0.00107 -0.00287
Nb2 0.00106 -0.00113 -0.00013
Ta1 0.02269 0.00794 0.07980
Ta2 0.00252 0.00312 0.00022

S3 moved by -0.00506 -0.00205 -0.01397; energy -94052.814842
P1 -0.00124 0.00057 0.00122
P2 0.00092 0.00108 0.00052
S1 -0.00096 -0.00825 -0.00480
S2 -0.00364 -0.00027 0.00203
S3 0.05881 0.03494 0.17244
S4 -0.00077 0.00103 0.00120
S5 -0.00713 -0.01095 -0.00511
S6 -0.00687 0.00276 -0.00599
S7 -0.00906 0.00475 0.00076
S8 0.00046 0.00092 0.00046
S9 -0.00040 -0.00053 0.00029
S10 -0.00072 0.00046 0.00239
S11 0.00112 0.00499 -0.00373
S12 0.01196 -0.00167 -0.01192
S13 0.00134 -0.00008 0.00050
S14 -0.00312 -0.00016 0.00082
S15 0.00297 -0.00525 0.00231
S16 0.00013 -0.00094 -0.00225
S17 -0.00083 0.00017 -0.00097
S18 0.00031 0.00123 0.00187
S19 0.00058 0.00082 -0.00174
S20 0.00013 -0.00055 -0.00053
S21 0.00075 0.00040 -0.00157
S22 -0.00047 0.00014 -0.00151
S23 -0.00004 0.00059 -0.00203
S24 -0.00041 -0.00002 0.00053
S25 -0.00419 0.00151 -0.01129
S26 -0.00056 0.00061 0.00078
S27 0.00115 0.00854 -0.00742
S28 0.00013 0.00052 -0.00029
S29 -0.00188 0.00014 -0.00645
S30 0.00008 0.00137 -0.00110
S31 0.00070 -0.00070 -0.00125
S32 0.00029 0.00120 -0.00030
Cl1 -0.00069 0.00060 -0.00061
Cl2 -0.00030 -0.00031 0.00071
Cl3 0.00340 -0.00306 -0.00798
Cl4 0.00021 -0.00042 0.00069
Cl5 0.00004 0.00069 0.00024
Cl6 0.00118 0.00070 0.00081
Cl7 -0.00058 0.00004 0.00168
Cl8 0.00048 0.00015 -0.00022
Ti1 -0.00803 -0.00962 -0.01016
Ti2 -0.00339 -0.00762 -0.01191
Ti3 -0.00065 -0.00365 -0.00850
Ti4 0.00066 0.00177 0.00258
Ti5 -0.00040 -0.00138 0.00180
Ti6 -0.00281 -0.00046 0.00070
Ti7 -0.00007 -0.00111 -0.00275
Ti8 0.00001 0.00004 -0.00171
V1 0.00033 0.00075 -0.00019
V2 -0.00212 -0.00081 0.00015
Nb1 -0.00132 -0.00332 0.00004
Nb2 0.00110 -0.00166 0.00110
Ta1 -0.02638 -0.00679 -0.08672
Ta2 -0.00019 -0.00396 0.00230

S4 moved by 0.01500 -0.00025 -0.00019; energy -94052.814893
P1 0.07674 -0.02924 -0.01687
P2 0.00144 0.00029 -0.00074
S1 0.00133 0.00027 -0.00085
S2 0.00382 0.00721 0.00724
S3 0.00790 -0.01272 -0.00011
S4 -0.17741 0.01971 0.00135
S5 0.00295 -0.00244 0.00384
S6 0.00346 -0.00097 -0.00179
S7 -0.00012 0.00053 0.00025
S8 0.01453 0.01378 -0.01413
S9 0.00025 -0.00042 -0.00102
S10 -0.00138 -0.00025 0.00139
S11 0.00797 -0.00156 -0.01511
S12 -0.00101 0.00030 -0.00060
S13 0.00552 0.00363 -0.00233
S14 -0.00031 0.00187 -0.00108
S15 0.00012 -0.00308 0.00083
S16 0.01697 -0.01250 0.01211
S17 -0.00088 -0.00024 -0.00044
S18 0.00042 0.00128 0.00116
S19 0.00024 0.00009 -0.00170
S20 -0.00064 0.00003 -0.00040
S21 0.00051 0.00022 -0.00131
S22 -0.00137 0.00061 -0.00106
S23 0.00071 0.00069 -0.00199
S24 -0.00058 -0.00021 0.00083
S25 -0.00023 -0.00012 -0.00032
S26 -0.00201 0.00257 -0.00016
S27 -0.00017 0.00034 0.00010
S28 -0.00072 -0.00071 0.00009
S29 0.00004 -0.00124 0.00066
S30 0.00005 0.00030 0.00452
S31 0.00106 -0.00062 -0.00133
S32 0.00008 0.00074 0.00009
Cl1 -0.00065 -0.00055 -0.00130
Cl2 -0.00150 -0.00012 0.00077
Cl3 0.00008 -0.00055 0.00175
Cl4 -0.00065 -0.00050 0.00053
Cl5 0.00020 0.00013 -0.00035
Cl6 0.00040 0.00071 0.00085
Cl7 0.00216 -0.00362 -0.00195
Cl8 0.00058 0.00008 0.00018
Ti1 -0.00124 0.00326 0.00296
Ti2 0.01555 0.01368 -0.00326
Ti3 0.00025 0.00168 -0.00198
Ti4 0.00040 0.00361 0.00191
Ti5 0.00014 0.00040 0.00072
Ti6 -0.00197 -0.00057 0.00210
Ti7 0.00171 -0.00057 -0.00015
Ti8 0.00118 0.00197 0.00009
V1 0.00159 0.00009 0.00039
V2 -0.00087 -0.00035 0.00018
Nb1 0.02200 -0.00607 0.02135
Nb2 0.00095 -0.00183 0.00198
Ta1 -0.00050 0.00371 -0.00262
Ta2 0.00092 -0.00278 0.00467

S4 moved by -0.01500 0.00025 0.00019; energy -94052.814880
P1 -0.07310 0.02719 0.01778
P2 0.00127 0.00018 -0.00092
S1 -0.00012 0.00061 -0.00084
S2 -0.00556 -0.00795 -0.00425
S3 -0.00889 0.01307 -0.00192
S4 0.17557 -0.01645 0.00188
S5 -0.00508 0.00080 -0.00369
S6 -0.00010 0.00262 0.00228
S7 -0.00085 0.00099 -0.00014
S8 -0.01278 -0.01489 0.01268
S9 -0.00176 -0.00072 -0.00064
S10 0.00030 0.00033 0.00085
S11 -0.00825 0.00073 0.01479
S12 0.00085 -0.00046 0.00184
S13 -0.00304 -0.00348 0.00213
S14 -0.00019 -0.00176 -0.00005
S15 0.00006 -0.00234 0.00042
S16 -0.01621 0.01032 -0.01631
S17 -0.00072 -0.00088 0.00009
S18 -0.00020 0.00085 0.00207
S19 0.00041 -0.00073 -0.00003
S20 -0.00038 -0.00050 0.00022
S21 0.00072 -0.00016 -0.00035
S22 -0.00006 0.00033 -0.00152
S23 -0.00074 0.00028 -0.00142
S24 -0.00031 -0.00011 0.00080
S25 0.00006 0.00019 -0.00084
S26 0.00164 -0.00090 0.00219
S27 0.00047 0.00138 -0.00060
S28 0.00074 0.00099 0.00049
S29 0.00036 -0.00043 0.00005
S30 -0.00019 0.00139 -0.00556
S31 0.00116 -0.00091 0.00015
S32 0.00019 0.00093 0.00030
Cl1 -0.00071 0.00027 -0.00055
Cl2 0.00064 -0.00058 0.00050
Cl3 0.00056 -0.00073 0.00186
Cl4 0.00147 -0.00081 0.00008
Cl5 0.00026 0.00044 0.00004
Cl6 -0.00032 0.00079 0.00136
Cl7 -0.00314 0.00384 0.00478
Cl8 -0.00014 0.00057 0.00004
Ti1 -0.00278 -0.00290 -0.00186
Ti2 -0.01454 -0.01357 0.00213
Ti3 0.00140 0.00123 -0.00360
Ti4 0.00191 0.00136 0.00079
Ti5 -0.00033 0.00008 -0.00013
Ti6 -0.00370 0.00014 -0.00121
Ti7 0.00210 -0.00027 -0.00121
Ti8 -0.00055 -0.00076 0.00111
V1 0.00020 -0.00078 -0.00064
V2 -0.00236 -0.00110 -0.00039
Nb1 -0.02696 0.00367 -0.02454
Nb2 0.00115 -0.00089 -0.00118
Ta1 -0.00078 -0.00254 0.00277
Ta2 0.00137 0.00198 -0.00218

S4 moved by 0.00502 0.01413 -0.00019; energy -94052.815394
P1 -0.01575 0.02117 0.01491
P2 0.00159 -0.00051 -0.00051
S1 0.00043 0.00082 -0.00069
S2 0.00197 0.00622 0.00848
S3 -0.00487 0.00431 -0.00021
S4 -0.04313 -0.10206 -0.02817
S5 0.00177 -0.00201 0.00190
S6 0.00557 0.00486 0.00405
S7 0.00002 0.00108 0.00003
S8 0.01681 0.00166 -0.00965
S9 0.00088 -0.00013 -0.00147
S10 0.00057 0.00115 -0.00112
S11 0.00015 -0.00170 0.00014
S12 -0.00026 0.00319 -0.00327
S13 0.00752 0.00390 -0.00122
S14 -0.00200 0.00083 -0.00181
S15 -0.00033 -0.00219 0.00054
S16 -0.00117 -0.00542 -0.00405
S17 -0.00047 -0.00032 -0.00037
S18 0.00003 0.00229 -0.00001
S19 0.00094 -0.00045 -0.00064
S20 -0.00086 0.00130 -0.00236
S21 0.00034 0.00014 -0.00090
S22 -0.00059 0.00103 -0.00265
S23 -0.00005 0.00019 -0.00161
S24 -0.00051 0.00012 0.00128
S25 -0.00010 -0.00002 -0.00061
S26 0.00000 0.00322 0.00074
S27 -0.00010 0.00112 -0.00019
S28 -0.00188 0.00679 -0.01178
S29 0.00009 -0.00083 0.00056
S30 -0.00006 0.00079 -0.00003
S31 0.00118 -0.00129 -0.00030
S32 -0.00008 0.00101 -0.00027
Cl1 -0.00059 -0.00047 -0.00096
Cl2 0.00010 -0.00052 0.00051
Cl3 0.00006 -0.00059 0.00186
Cl4 0.00023 -0.00013 0.00068
Cl5 0.00029 0.00058 -0.00014
Cl6 0.00022 0.00104 0.00111
Cl7 -0.00349 0.00443 0.00487
Cl8 0.00055 0.00022 0.00016
Ti1 0.00361 0.00159 0.00391
Ti2 0.02113 0.04435 -0.00552
Ti3 0.00056 0.00160 -0.00284
Ti4 0.00117 0.00287 0.00114
Ti5 -0.00007 -0.00031 0.00076
Ti6 -0.00363 0.00030 -0.00121
Ti7 0.00285 -0.00277 0.00498
Ti8 -0.00027 -0.00130 0.00121
V1 0.00081 0.00007 -0.00019
V2 -0.00133 -0.00209 -0.00007
Nb1 0.00768 0.00323 0.02210
Nb2 0.00278 -0.00381 0.00752
Ta1 -0.00048 0.00145 -0.00071
Ta2 0.00021 -0.00006 0.00199

S4 moved by -0.00502 -0.01413 0.00019; energy -94052.815402
P1 0.01274 -0.01998 -0.01151
P2 0.00115 0.00095 -0.00114
S1 0.00079 0.00005 -0.00095
S2 -0.00355 -0.00716 -0.00546
S3 0.00388 -0.00410 -0.00176
S4 0.04494 0.09759 0.02941
S5 -0.00385 0.00034 -0.00167
S6 -0.00240 -0.00320 -0.00340
S7 -0.00096 0.00046 0.00007
S8 -0.01506 -0.00231 0.00848
S9 -0.00238 -0.00100 -0.00016
S10 -0.00165 -0.00099 0.00320
S11 -0.00032 0.00083 -0.00067
S12 0.00002 -0.00335 0.00444
S13 -0.00520 -0.00376 0.00097
S14 0.00140 -0.00057 0.00058
S15 0.00050 -0.00323 0.00073
S16 0.00132 0.00371 -0.00013
S17 -0.00113 -0.00079 0.00002
S18 0.00018 -0.00019 0.00321
S19 -0.00027 -0.00020 -0.00110
S20 -0.00019 -0.00174 0.00215
S21 0.00089 -0.00009 -0.00076
S22 -0.00086 -0.00007 0.00006
S23 0.00002 0.00077 -0.00181
S24 -0.00040 -0.00043 0.00035
S25 -0.00007 0.00009 -0.00054
S26 -0.00036 -0.00169 0.00123
S27 0.00043 0.00061 -0.00035
S28 0.00188 -0.00647 0.01232
S29 0.00032 -0.00084 0.00014
S30 -0.00020 0.00104 -0.00114
S31 0.00107 -0.00025 -0.00091
S32 0.00029 0.00069 0.00064
Cl1 -0.00075 0.00017 -0.00090
Cl2 -0.00099 -0.00020 0.00075
Cl3 0.00057 -0.00069 0.00175
Cl4 0.00061 -0.00123 -0.00009
Cl5 0.00017 -0.00002 -0.00019
Cl6 -0.00015 0.00046 0.00111
Cl7 0.00257 -0.00425 -0.00210
Cl8 -0.00010 0.00041 0.00004
Ti1 -0.00645 -0.00111 -0.00292
Ti2 -0.01824 -0.04049 0.00358
Ti3 0.00110 0.00133 -0.00278
Ti4 0.00111 0.00213 0.00158
Ti5 -0.00011 0.00080 -0.00013
Ti6 -0.00203 -0.00073 0.00216
Ti7 0.00105 0.00190 -0.00605
Ti8 0.00092 0.00253 0.00000
V1 0.00100 -0.00076 0.00001
V2 -0.00186 0.00064 -0.00015
Nb1 -0.01204 -0.00569 -0.02513
Nb2 -0.00060 0.00104 -0.00659
Ta1 -0.00077 -0.00022 0.00087
Ta2 0.00206 -0.00080 0.00055

S4 moved by 0.00506 0.00205 0.01397; energy -94052.814972
P1 -0.01418 0.01575 0.01939
P2 0.00114 0.00063 -0.00139
S1 0.00270 0.00008 -0.00034
S2 0.00170 0.01094 0.00741
S3 0.00113 -0.00047 -0.00185
S4 -0.05933 -0.03965 -0.15232
S5 0.00533 -0.00203 0.00404
S6 0.00879 0.00886 0.00307
S7 -0.00056 0.00078 -0.00010
S8 -0.00001 -0.00383 -0.00306
S9 -0.00048 -0.00027 -0.00085
S10 -0.00117 -0.00014 0.00207
S11 -0.00723 0.00124 0.00341
S12 -0.00089 -0.00537 0.00416
S13 0.00421 0.00167 -0.00198
S14 0.00018 0.00001 -0.00012
S15 0.00020 -0.00270 -0.00007
S16 0.01792 -0.00996 0.00184
S17 -0.00098 -0.00059 -0.00022
S18 -0.00079 0.00048 0.00303
S19 -0.00048 -0.00006 -0.00079
S20 -0.00024 -0.00126 0.00141
S21 0.00055 0.00046 -0.00100
S22 0.00063 -0.00087 -0.00066
S23 0.00041 0.00047 -0.00130
S24 -0.00038 -0.00045 0.00082
S25 0.00006 -0.00006 -0.00037
S26 0.00081 -0.00063 0.01062
S27 0.00011 0.00089 -0.00002
S28 0.00004 -0.00748 0.00790
S29 0.00008 -0.00084 0.00104
S30 0.00214 -0.00176 0.00818
S31 0.00098 -0.00087 -0.00007
S32 0.00024 0.00091 0.00064
Cl1 -0.00056 -0.00020 -0.00141
Cl2 -0.00106 -0.00018 0.00002
Cl3 0.00005 -0.00063 0.00160
Cl4 0.00037 -0.00076 0.00016
Cl5 0.00026 0.00041 0.00022
Cl6 0.00044 0.00073 0.00087
Cl7 -0.00365 0.00458 0.00566
Cl8 0.00055 0.00032 0.00033
Ti1 0.00322 0.00370 0.00361
Ti2 0.00617 0.01467 0.00729
Ti3 0.00072 0.00150 -0.00178
Ti4 0.00068 0.00245 0.00137
Ti5 0.00011 0.00042 -0.00016
Ti6 -0.00348 0.00002 -0.00190
Ti7 0.00227 0.00148 -0.00296
Ti8 -0.00005 -0.00101 0.00108
V1 0.00089 -0.00043 -0.00146
V2 -0.00187 -0.00062 0.00070
Nb1 0.03083 0.00578 0.07600
Nb2 0.00060 0.00269 -0.00386
Ta1 -0.00108 0.00230 -0.00123
Ta2 0.00199 -0.00110 0.00325

S4 moved by -0.00506 -0.00205 -0.01397; energy -94052.814991
P1 0.01116 -0.01472 -0.01566
P2 0.00158 -0.00015 -0.00026
S1 -0.00148 0.00082 -0.00135
S2 -0.00337 -0.01165 -0.00441
S3 -0.00202 0.00060 -0.00016
S4 0.06024 0.03937 0.14505
S5 -0.00762 0.00035 -0.00393
S6 -0.00545 -0.00694 -0.00250
S7 -0.00042 0.00077 0.00021
S8 0.00144 0.00270 0.00203
S9 -0.00101 -0.00082 -0.00082
S10 0.00007 0.00024 0.00018
S11 0.00687 -0.00209 -0.00382
S12 0.00072 0.00531 -0.00300
S13 -0.00169 -0.00143 0.00174
S14 -0.00067 0.00012 -0.00097
S15 0.00000 -0.00272 0.00133
S16 -0.01727 0.00808 -0.00568
S17 -0.00062 -0.00053 -0.00015
S18 0.00102 0.00166 0.00019
S19 0.00113 -0.00058 -0.00096
S20 -0.00077 0.00081 -0.00162
S21 0.00067 -0.00040 -0.00067
S22 -0.00207 0.00183 -0.00191
S23 -0.00043 0.00049 -0.00209
S24 -0.00051 0.00012 0.00082
S25 -0.00023 0.00011 -0.00078
S26 -0.00116 0.00226 -0.00834
S27 0.00018 0.00083 -0.00048
S28 -0.00008 0.00771 -0.00735
S29 0.00032 -0.00085 -0.00032
S30 -0.00233 0.00345 -0.00899
S31 0.00125 -0.00066 -0.00111
S32 0.00003 0.00076 -0.00025
Cl1 -0.00079 -0.00008 -0.00044
Cl2 0.00023 -0.00055 0.00121
Cl3 0.00058 -0.00064 0.00201
Cl4 0.00043 -0.00055 0.00043
Cl5 0.00019 0.00016 -0.00053
Cl6 -0.00037 0.00078 0.00134
Cl7 0.00268 -0.00433 -0.00281
Cl8 -0.00011 0.00032 -0.00012
Ti1 -0.00624 -0.00343 -0.00242
Ti2 -0.00489 -0.01470 -0.00858
Ti3 0.00094 0.00139 -0.00381
Ti4 0.00160 0.00252 0.00133
Ti5 -0.00031 0.00007 0.00076
Ti6 -0.00219 -0.00045 0.00279
Ti7 0.00153 -0.00234 0.00156
Ti8 0.00068 0.00223 0.00012
V1 0.00090 -0.00026 0.00124
V2 -0.00133 -0.00079 -0.00092
Nb1 -0.03267 -0.00810 -0.07258
Nb2 0.00155 -0.00541 0.00473
Ta1 -0.00018 -0.00105 0.00137
Ta2 0.00033 0.00031 -0.00072

S5 moved by 0.01500 -0.00025 -0.00019; energy -94052.814516
P1 -0.00066 -0.00145 0.00252
P2 0.00140 0.00023 -0.00078
S1 0.18608 -0.06355 -0.05849
S2 -0.00108 -0.00049 0.00170
S3 0.00058 0.00177 0.00455
S4 0.00535 0.00176 0.00558
S5 -0.22125 0.07350 0.05716
S6 0.00194 0.00099 -0.00007
S7 -0.00122 -0.00082 -0.00030
S8 0.00401 -0.00107 -0.00222
S9 0.00140 0.00084 -0.00183
S10 -0.00050 0.00039 0.00113
S11 -0.00071 -0.00036 -0.00112
S12 0.00486 0.00940 0.00008
S13 -0.00024 0.00185 0.00029
S14 0.00020 -0.00029 -0.00045
S15 -0.00018 -0.00260 0.00068
S16 0.00034 -0.00097 -0.00247
S17 -0.00079 -0.00034 -0.00050
S18 -0.00026 0.00107 0.00155
S19 0.00021 -0.00011 -0.00097
S20 -0.00068 -0.00029 -0.00020
S21 0.00061 0.00022 -0.00094
S22 -0.00021 0.00124 -0.00158
S23 -0.00016 0.00041 -0.00180
S24 -0.00042 -0.00022 0.00078
S25 0.00165 0.00221 -0.00212
S26 -0.00085 0.00087 0.00090
S27 -0.00029 0.00312 0.00009
S28 -0.00011 0.00023 -0.00010
S29 -0.00200 0.00064 0.00106
S30 0.00044 0.00148 0.00081
S31 0.00001 -0.00097 -0.00128
S32 0.00008 0.00062 0.00013
Cl1 -0.00045 -0.00116 -0.00229
Cl2 0.00229 -0.00109 -0.00007
Cl3 0.00019 -0.00071 0.00177
Cl4 0.00023 -0.00054 0.00026
Cl5 0.00011 0.00045 -0.00012
Cl6 -0.00002 0.00065 0.00105
Cl7 -0.00131 -0.00050 0.00134
Cl8 0.00013 0.00020 0.00021
Ti1 0.00565 -0.00189 -0.00338
Ti2 -0.00133 0.00170 0.00032
Ti3 0.00232 0.00181 -0.00250
Ti4 0.00151 0.00276 0.00262
Ti5 -0.00049 -0.00028 0.00031
Ti6 -0.00079 -0.00063 0.00039
Ti7 0.00289 -0.00018 -0.00036
Ti8 0.00118 0.00151 0.00011
V1 0.00147 0.00012 -0.00092
V2 -0.00152 -0.00078 -0.00004
Nb1 -0.00101 -0.00131 -0.00130
Nb2 0.00143 -0.00110 0.00172
Ta1 0.00865 -0.02705 -0.00333
Ta2 0.00133 -0.00134 0.00235

S5 moved by -0.01500 0.00025 0.00019; energy -94052.814487
P1 -0.00182 0.00199 0.00074
P2 0.00133 0.00025 -0.00086
S1 -0.19737 0.06974 0.06117
S2 -0.00071 -0.00053 0.00117
S3 -0.00158 -0.00162 -0.00668
S4 -0.00282 -0.00144 -0.00483
S5 0.23101 -0.08015 -0.06122
S6 0.00129 0.00071 0.00064
S7 0.00023 0.00231 0.00040
S8 -0.00250 0.00019 0.00110
S9 -0.00294 -0.00202 0.00018
S10 -0.00059 -0.00025 0.00113
S11 0.00053 -0.00049 0.00060
S12 -0.00499 -0.00952 0.00117
S13 0.00275 -0.00173 -0.00054
S14 -0.00070 0.00043 -0.00066
S15 0.00036 -0.00284 0.00058
S16 -0.00003 -0.00075 -0.00167
S17 -0.00081 -0.00079 0.00014
S18 0.00049 0.00108 0.00166
S19 0.00044 -0.00054 -0.00078
S20 -0.00034 -0.00016 -0.00004
S21 0.00061 -0.00017 -0.00072
S22 -0.00124 -0.00028 -0.00101
S23 0.00014 0.00057 -0.00158
S24 -0.00048 -0.00010 0.00086
S25 -0.00184 -0.00225 0.00102
S26 0.00050 0.00073 0.00122
S27 0.00054 -0.00154 -0.00059
S28 0.00008 0.00015 0.00051
S29 0.00240 -0.00237 -0.00031
S30 -0.00064 0.00021 -0.00189
S31 0.00224 -0.00055 0.00013
S32 0.00020 0.00104 0.00025
Cl1 -0.00091 0.00092 0.00047
Cl2 -0.00310 0.00038 0.00131
Cl3 0.00045 -0.00057 0.00184
Cl4 0.00056 -0.00076 0.00035
Cl5 0.00034 0.00013 -0.00019
Cl6 0.00009 0.00085 0.00116
Cl7 0.00044 0.00064 0.00139
Cl8 0.00031 0.00044 0.00000
Ti1 -0.00849 0.00215 0.00414
Ti2 0.00289 -0.00169 -0.00154
Ti3 -0.00067 0.00107 -0.00307
Ti4 0.00077 0.00222 0.00003
Ti5 0.00031 0.00079 0.00028
Ti6 -0.00481 0.00015 0.00054
Ti7 0.00097 -0.00062 -0.00100
Ti8 -0.00053 -0.00024 0.00109
V1 0.00036 -0.00078 0.00073
V2 -0.00168 -0.00062 -0.00020
Nb1 -0.00305 -0.00096 -0.00157
Nb2 0.00075 -0.00164 -0.00078
Ta1 -0.00967 0.02826 0.00354
Ta2 0.00097 0.00055 0.00010

S5 moved by 0.00502 0.01413 -0.00019; energy -94052.815518
P1 -0.00061 -0.00084 0.00103
P2 0.00127 0.00028 -0.00092
S1 0.00408 -0.01051 -0.00229
S2 -0.00103 -0.00080 0.00154
S3 -0.00065 0.00599 0.01055
S4 0.00095 0.00005 0.00144
S5 -0.00694 -0.09524 -0.00601
S6 0.00169 0.00087 0.00013
S7 -0.00224 0.00405 0.00247
S8 0.00273 -0.00157 -0.00116
S9 -0.00065 0.00144 -0.00212
S10 -0.00021 0.00013 0.00104
S11 -0.00033 -0.00100 -0.00013
S12 0.00718 0.00410 -0.00023
S13 0.00129 -0.00039 -0.00496
S14 -0.00017 -0.00040 -0.00070
S15 0.00017 -0.00186 0.00127
S16 -0.00005 -0.00062 -0.00218
S17 -0.00098 -0.00006 -0.00075
S18 0.00035 -0.00012 0.00131
S19 0.00044 -0.00030 -0.00129
S20 -0.00040 0.00038 -0.00011
S21 0.00082 0.00021 -0.00113
S22 0.00012 0.00529 -0.00023
S23 0.00003 0.00025 -0.00189
S24 -0.00045 -0.00009 0.00085
S25 -0.00027 -0.00179 -0.00064
S26 0.00000 0.00070 0.00047
S27 0.00771 0.00526 -0.00216
S28 -0.00010 0.00062 0.00023
S29 0.00029 0.00620 -0.00875
S30 0.00003 0.00213 0.00121
S31 0.00078 -0.00087 -0.00101
S32 -0.00001 0.00074 0.00029
Cl1 -0.00064 -0.00073 -0.00032
Cl2 0.00039 -0.00089 0.00028
Cl3 0.00037 -0.00078 0.00245
Cl4 0.00015 -0.00032 0.00052
Cl5 0.00015 0.00059 -0.00047
Cl6 -0.00048 0.00106 0.00154
Cl7 -0.00065 0.00035 0.00135
Cl8 0.00011 0.00038 0.00026
Ti1 -0.00104 0.01140 0.00603
Ti2 -0.00107 0.00158 0.00006
Ti3 0.00194 0.00170 -0.00492
Ti4 0.00120 0.00318 0.00122
Ti5 0.00025 -0.00058 0.00089
Ti6 -0.00278 -0.00023 0.00087
Ti7 0.00236 0.00039 -0.00053
Ti8 0.00028 -0.00115 0.00065
V1 0.00116 -0.00042 -0.00035
V2 -0.00137 -0.00122 -0.00036
Nb1 -0.00181 -0.00086 -0.00090
Nb2 0.00163 -0.00267 0.00034
Ta1 -0.01710 0.06761 0.00297
Ta2 0.00215 -0.00064 0.00314

S5 moved by -0.00502 -0.01413 0.00019; energy -94052.815573
P1 -0.00186 0.00136 0.00215
P2 0.00147 0.00017 -0.00075
S1 -0.00141 0.01093 0.00018
S2 -0.00078 -0.00022 0.00130
S3 -0.00020 -0.00570 -0.01211
S4 0.00140 0.00024 -0.00086
S5 0.00428 0.08938 0.00685
S6 0.00154 0.00083 0.00042
S7 0.00122 -0.00255 -0.00234
S8 -0.00130 0.00070 0.00009
S9 -0.00078 -0.00250 0.00044
S10 -0.00087 -0.00008 0.00116
S11 0.00014 0.00018 -0.00050
S12 -0.00737 -0.00445 0.00146
S13 0.00118 0.00064 0.00481
S14 -0.00040 0.00048 -0.00046
S15 0.00000 -0.00355 0.00001
S16 0.00036 -0.00109 -0.00194
S17 -0.00062 -0.00105 0.00038
S18 -0.00014 0.00224 0.00193
S19 0.00024 -0.00036 -0.00045
S20 -0.00063 -0.00083 -0.00010
S21 0.00042 -0.00015 -0.00053
S22 -0.00161 -0.00455 -0.00241
S23 -0.00005 0.00072 -0.00154
S24 -0.00046 -0.00023 0.00080
S25 0.00012 0.00186 -0.00057
S26 -0.00034 0.00089 0.00164
S27 -0.00727 -0.00333 0.00159
S28 0.00006 -0.00023 0.00018
S29 0.00009 -0.00773 0.00929
S30 -0.00026 -0.00041 -0.00229
S31 0.00145 -0.00065 -0.00021
S32 0.00023 0.00095 0.00009
Cl1 -0.00071 0.00042 -0.00154
Cl2 -0.00123 0.00015 0.00097
Cl3 0.00026 -0.00050 0.00116
Cl4 0.00063 -0.00098 0.00010
Cl5 0.00031 -0.00004 0.00013
Cl6 0.00055 0.00043 0.00069
Cl7 -0.00021 -0.00023 0.00137
Cl8 0.00033 0.00026 -0.00005
Ti1 -0.00176 -0.01122 -0.00514
Ti2 0.00266 -0.00143 -0.00126
Ti3 -0.00025 0.00122 -0.00070
Ti4 0.00110 0.00182 0.00151
Ti5 -0.00044 0.00109 -0.00026
Ti6 -0.00289 -0.00019 0.00013
Ti7 0.00147 -0.00104 -0.00074
Ti8 0.00039 0.00241 0.00055
V1 0.00066 -0.00032 0.00015
V2 -0.00182 -0.00020 0.00012
Nb1 -0.00225 -0.00140 -0.00194
Nb2 0.00051 -0.00010 0.00059
Ta1 0.01474 -0.06192 -0.00300
Ta2 0.00013 -0.00024 -0.00061

S5 moved by 0.00506 0.00205 0.01397; energy -94052.815615
P1 -0.00069 -0.00047 0.00209
P2 0.00158 -0.00003 -0.00116
S1 0.01339 -0.00551 -0.00623
S2 -0.00076 -0.00062 0.00159
S3 -0.00202 0.00757 0.00744
S4 0.00595 0.00113 0.00461
S5 -0.01340 -0.01919 -0.07791
S6 0.00151 0.00091 0.00004
S7 -0.00025 0.00131 -0.00120
S8 0.00185 -0.00069 -0.00141
S9 -0.00088 0.00029 0.00181
S10 -0.00072 0.00047 0.00119
S11 0.00110 -0.00087 0.00074
S12 0.00146 0.00238 -0.00051
S13 0.00236 -0.00374 -0.00037
S14 0.00043 -0.00008 -0.00034
S15 -0.00017 -0.00258 0.00037
S16 0.00007 -0.00083 -0.00220
S17 -0.00031 -0.00134 0.00117
S18 -0.00022 0.00074 0.00155
S19 0.00039 -0.00101 -0.00030
S20 -0.00093 -0.00013 -0.00006
S21 0.00052 -0.00019 -0.00002
S22 -0.00027 0.00196 -0.00110
S23 -0.00004 0.00043 -0.00148
S24 -0.00051 -0.00026 0.00097
S25 -0.00254 0.00305 -0.00223
S26 0.00023 0.00050 0.00020
S27 0.00064 0.00056 0.00018
S28 -0.00005 0.00079 0.00044
S29 0.00074 -0.01415 0.00910
S30 0.00092 0.00326 0.00416
S31 0.00070 -0.00074 -0.00071
S32 0.00011 0.00075 0.00030
Cl1 -0.00049 0.00023 0.00011
Cl2 0.00020 -0.00066 0.00030
Cl3 0.00032 -0.00048 0.00210
Cl4 0.00043 -0.00065 0.00026
Cl5 0.00035 0.00019 -0.00038
Cl6 -0.00032 0.00091 0.00123
Cl7 -0.00062 -0.00012 0.00146
Cl8 0.00015 0.00048 0.00024
Ti1 -0.01068 0.01254 0.04912
Ti2 -0.00082 0.00070 0.00024
Ti3 0.00259 0.00080 -0.00258
Ti4 0.00112 0.00256 0.00072
Ti5 -0.00095 0.00184 0.00078
Ti6 -0.00284 0.00009 0.00073
Ti7 0.00247 -0.00002 -0.00037
Ti8 0.00021 0.00109 0.00083
V1 0.00070 -0.00067 -0.00056
V2 -0.00147 -0.00074 -0.00018
Nb1 -0.00185 -0.00170 -0.00186
Nb2 0.00165 -0.00208 0.00097
Ta1 -0.00051 0.01078 0.00837
Ta2 0.00017 0.00121 -0.00233

S5 moved by -0.00506 -0.00205 -0.01397; energy -94052.815639
P1 -0.00175 0.00098 0.00110
P2 0.00115 0.00050 -0.00049
S1 -0.01052 0.00586 0.00408
S2 -0.00103 -0.00041 0.00127
S3 0.00111 -0.00719 -0.00921
S4 -0.00347 -0.00083 -0.00400
S5 0.01027 0.01802 0.07544
S6 0.00170 0.00079 0.00052
S7 -0.00069 0.00021 0.00126
S8 -0.00038 -0.00020 0.00032
S9 -0.00060 -0.00145 -0.00344
S10 -0.00037 -0.00035 0.00104
S11 -0.00126 0.00003 -0.00123
S12 -0.00171 -0.00260 0.00177
S13 0.00012 0.00384 0.00007
S14 -0.00094 0.00020 -0.00079
S15 0.00035 -0.00285 0.00089
S16 0.00024 -0.00088 -0.00193
S17 -0.00129 0.00022 -0.00154
S18 0.00044 0.00138 0.00167
S19 0.00027 0.00036 -0.00145
S20 -0.00009 -0.00032 -0.00017
S21 0.00071 0.00024 -0.00165
S22 -0.00119 -0.00101 -0.00148
S23 0.00002 0.00054 -0.00193
S24 -0.00039 -0.00006 0.00067
S25 0.00244 -0.00305 0.00106
S26 -0.00057 0.00109 0.00191
S27 -0.00040 0.00114 -0.00068
S28 0.00003 -0.00042 -0.00004
S29 -0.00036 0.01267 -0.00846
S30 -0.00122 -0.00165 -0.00545
S31 0.00155 -0.00077 -0.00048
S32 0.00015 0.00092 0.00008
Cl1 -0.00087 -0.00051 -0.00198
Cl2 -0.00105 -0.00005 0.00095
Cl3 0.00031 -0.00079 0.00151
Cl4 0.00035 -0.00065 0.00036
Cl5 0.00010 0.00038 0.00006
Cl6 0.00039 0.00059 0.00099
Cl7 -0.00026 0.00024 0.00127
Cl8 0.00028 0.00017 -0.00004
Ti1 0.00701 -0.01193 -0.04471
Ti2 0.00237 -0.00060 -0.00149
Ti3 -0.00090 0.00210 -0.00301
Ti4 0.00118 0.00242 0.00199
Ti5 0.00076 -0.00131 -0.00020
Ti6 -0.00284 -0.00051 0.00026
Ti7 0.00137 -0.00077 -0.00095
Ti8 0.00045 0.00021 0.00036
V1 0.00111 -0.00005 0.00037
V2 -0.00173 -0.00067 -0.00006
Nb1 -0.00220 -0.00057 -0.00090
Nb2 0.00051 -0.00066 -0.00008
Ta1 -0.00071 -0.01007 -0.00833
Ta2 0.00211 -0.00199 0.00483

S6 moved by 0.01500 -0.00025 -0.00019; energy -94052.814401
P1 0.00042 0.00206 0.00193
P2 0.00141 -0.00072 -0.00118
S1 0.00052 0.00042 -0.00074
S2 0.20768 -0.06071 -0.05645
S3 0.00341 0.00063 0.00656
S4 0.00318 0.00365 0.00663
S5 -0.00074 -0.00087 -0.00011
S6 -0.24321 0.08123 0.05903
S7 -0.00089 0.00089 -0.00077
S8 0.00083 -0.00377 -0.00383
S9 -0.00050 -0.00054 -0.00072
S10 0.00220 0.00066 0.00205
S11 0.00344 0.00855 -0.00121
S12 -0.00051 -0.00004 -0.00005
S13 0.00168 -0.00021 -0.00028
S14 -0.00184 0.00148 0.00036
S15 -0.00020 -0.00221 0.00015
S16 0.00024 -0.00380 -0.00316
S17 -0.00117 -0.00052 -0.00013
S18 0.00047 0.00146 0.00108
S19 0.00026 -0.00068 -0.00097
S20 -0.00102 0.00118 -0.00020
S21 0.00113 0.00044 -0.00082
S22 -0.00110 0.00093 -0.00146
S23 -0.00029 -0.00029 -0.00157
S24 -0.00035 0.00024 0.00085
S25 -0.00077 0.00020 -0.00085
S26 0.00220 0.00342 -0.00050
S27 -0.00019 0.00074 -0.00055
S28 -0.00019 0.00323 0.00032
S29 0.00075 -0.00055 0.00104
S30 -0.00230 0.00202 -0.00007
S31 0.00102 -0.00143 -0.00007
S32 0.00055 0.00075 0.00013
Cl1 0.00032 -0.00083 -0.00145
Cl2 -0.00052 -0.00043 0.00070
Cl3 0.00579 -0.00317 -0.00086
Cl4 0.00025 -0.00061 0.00039
Cl5 0.00027 0.00011 -0.00036
Cl6 -0.00128 0.00067 0.00133
Cl7 -0.00087 0.00053 0.00185
Cl8 -0.00084 0.00052 -0.00024
Ti1 -0.00273 0.00176 0.00113
Ti2 0.00720 0.00035 -0.01166
Ti3 0.00358 -0.00023 0.00072
Ti4 0.00304 0.00466 -0.00064
Ti5 0.00016 0.00077 0.00096
Ti6 -0.00273 0.00039 0.00029
Ti7 0.00140 -0.00114 -0.00112
Ti8 0.00044 0.00030 0.00100
V1 0.00113 -0.00013 0.00082
V2 -0.00106 0.00005 -0.00033
Nb1 0.00677 -0.04018 -0.00183
Nb2 0.00055 -0.00283 0.00178
Ta1 0.00112 0.00040 0.00169
Ta2 0.00193 0.00118 0.00131

S6 moved by -0.01500 0.00025 0.00019; energy -94052.814418
P1 -0.00286 -0.00133 0.00136
P2 0.00136 0.00123 -0.00038
S1 0.00072 0.00044 -0.00092
S2 -0.19604 0.05459 0.05480
S3 -0.00459 -0.00046 -0.00863
S4 -0.00075 -0.00333 -0.00585
S5 -0.00139 -0.00081 0.00032
S6 0.23369 -0.07462 -0.05381
S7 -0.00008 0.00066 0.00091
S8 0.00078 0.00263 0.00275
S9 -0.00096 -0.00056 -0.00094
S10 -0.00319 -0.00035 0.00027
S11 -0.00375 -0.00952 0.00067
S12 0.00026 -0.00019 0.00116
S13 0.00081 0.00043 0.00003
S14 0.00138 -0.00117 -0.00147
S15 0.00038 -0.00322 0.00116
S16 0.00009 0.00208 -0.00106
S17 -0.00043 -0.00061 -0.00025
S18 -0.00021 0.00071 0.00211
S19 0.00040 0.00004 -0.00079
S20 0.00002 -0.00165 -0.00011
S21 0.00009 -0.00037 -0.00085
S22 -0.00036 0.00006 -0.00114
S23 0.00027 0.00127 -0.00185
S24 -0.00055 -0.00057 0.00078
S25 0.00059 -0.00014 -0.00033
S26 -0.00252 -0.00171 0.00258
S27 0.00045 0.00098 0.00004
S28 0.00017 -0.00278 0.00012
S29 -0.00036 -0.00113 -0.00032
S30 0.00210 -0.00032 -0.00101
S31 0.00120 -0.00008 -0.00117
S32 -0.00025 0.00089 0.00019
Cl1 -0.00161 0.00056 -0.00037
Cl2 -0.00038 -0.00027 0.00059
Cl3 -0.00522 0.00199 0.00460
Cl4 0.00053 -0.00069 0.00023
Cl5 0.00018 0.00047 0.00004
Cl6 0.00131 0.00082 0.00090
Cl7 -0.00003 -0.00039 0.00090
Cl8 0.00124 0.00013 0.00040
Ti1 -0.00018 -0.00148 -0.00019
Ti2 -0.00577 -0.00039 0.01044
Ti3 -0.00201 0.00309 -0.00655
Ti4 -0.00079 0.00017 0.00336
Ti5 -0.00036 -0.00029 -0.00034
Ti6 -0.00293 -0.00084 0.00069
Ti7 0.00235 0.00026 -0.00023
Ti8 0.00020 0.00094 0.00017
V1 0.00065 -0.00053 -0.00097
V2 -0.00214 -0.00145 0.00010
Nb1 -0.01111 0.03785 -0.00106
Nb2 0.00162 0.00010 -0.00083
Ta1 -0.00232 0.00081 -0.00151
Ta2 0.00036 -0.00200 0.00120

S6 moved by 0.00502 0.01413 -0.00019; energy -94052.815571
P1 -0.00103 0.00460 0.00154
P2 0.00124 -0.00022 -0.00008
S1 0.00050 0.00016 -0.00080
S2 0.00940 -0.01128 0.00053
S3 0.00001 -0.00085 0.00010
S4 0.00031 0.00589 0.01008
S5 -0.00082 -0.00088 0.00005
S6 -0.00681 -0.08918 -0.00774
S7 -0.00073 0.00119 -0.00002
S8 0.00106 -0.00378 -0.00154
S9 -0.00029 -0.00073 -0.00097
S10 -0.00083 0.00042 0.00329
S11 0.00705 0.00318 -0.00111
S12 -0.00061 -0.00058 -0.00033
S13 0.00119 -0.00028 -0.00025
S14 0.00058 0.00297 -0.00795
S15 0.00003 -0.00222 0.00081
S16 -0.00187 0.00197 -0.00030
S17 -0.00054 -0.00124 -0.00023
S18 0.00056 0.00146 0.00132
S19 0.00038 -0.00040 -0.00053
S20 -0.00053 0.00069 -0.00146
S21 0.00172 0.00421 -0.00062
S22 -0.00087 0.00158 -0.00231
S23 -0.00039 0.00026 -0.00146
S24 -0.00033 0.00035 0.00065
S25 0.00019 -0.00015 -0.00122
S26 -0.00096 0.00020 0.00053
S27 -0.00022 0.00118 -0.00013
S28 0.00488 0.00366 -0.00154
S29 0.00029 -0.00025 0.00251
S30 -0.00014 0.00666 -0.00704
S31 0.00097 -0.00111 -0.00031
S32 0.00075 0.00045 -0.00044
Cl1 0.00085 -0.00065 -0.00091
Cl2 -0.00036 -0.00035 0.00109
Cl3 0.00249 -0.00095 0.00140
Cl4 0.00038 -0.00026 0.00062
Cl5 0.00019 0.00042 -0.00012
Cl6 -0.00032 0.00114 0.00126
Cl7 -0.00118 0.00098 0.00214
Cl8 -0.00015 0.00031 -0.00029
Ti1 -0.00257 0.00137 0.00104
Ti2 0.00091 0.01303 0.00603
Ti3 0.00098 0.00024 -0.00321
Ti4 0.00158 0.00241 0.00053
Ti5 -0.00007 -0.00042 0.00066
Ti6 -0.00265 -0.00009 -0.00010
Ti7 0.00092 -0.00040 0.00036
Ti8 0.00054 -0.00039 0.00034
V1 0.00071 0.00005 0.00007
V2 -0.00160 -0.00198 0.00024
Nb1 -0.01759 0.05863 0.00124
Nb2 0.00140 -0.00357 0.00281
Ta1 0.00001 0.00120 0.00108
Ta2 0.00142 0.00131 0.00059

S6 moved by -0.00502 -0.01413 0.00019; energy -94052.815513
P1 -0.00147 -0.00412 0.00167
P2 0.00149 0.00068 -0.00158
S1 0.00074 0.00072 -0.00085
S2 -0.01272 0.01076 0.00274
S3 -0.00090 0.00107 -0.00196
S4 0.00201 -0.00578 -0.00984
S5 -0.00132 -0.00080 0.00017
S6 0.01050 0.09440 0.00787
S7 -0.00024 0.00034 0.00012
S8 0.00042 0.00296 0.00047
S9 -0.00120 -0.00036 -0.00068
S10 -0.00032 -0.00025 -0.00099
S11 -0.00727 -0.00389 0.00058
S12 0.00042 0.00038 0.00159
S13 0.00130 0.00051 0.00002
S14 -0.00102 -0.00276 0.00666
S15 0.00017 -0.00321 0.00046
S16 0.00224 -0.00362 -0.00383
S17 -0.00105 0.00014 -0.00015
S18 -0.00034 0.00067 0.00190
S19 0.00028 -0.00023 -0.00125
S20 -0.00050 -0.00113 0.00125
S21 -0.00044 -0.00395 -0.00103
S22 -0.00057 -0.00061 -0.00026
S23 0.00039 0.00071 -0.00197
S24 -0.00057 -0.00068 0.00099
S25 -0.00036 0.00021 0.00008
S26 0.00061 0.00140 0.00164
S27 0.00052 0.00052 -0.00037
S28 -0.00502 -0.00344 0.00196
S29 0.00012 -0.00144 -0.00178
S30 -0.00005 -0.00513 0.00611
S31 0.00126 -0.00042 -0.00091
S32 -0.00048 0.00121 0.00081
Cl1 -0.00217 0.00036 -0.00094
Cl2 -0.00054 -0.00033 0.00019
Cl3 -0.00196 -0.00024 0.00222
Cl4 0.00039 -0.00105 -0.00001
Cl5 0.00026 0.00015 -0.00020
Cl6 0.00037 0.00035 0.00096
Cl7 0.00032 -0.00088 0.00057
Cl8 0.00060 0.00033 0.00049
Ti1 -0.00031 -0.00116 -0.00014
Ti2 0.00069 -0.01304 -0.00749
Ti3 0.00070 0.00267 -0.00234
Ti4 0.00068 0.00265 0.00222
Ti5 -0.00013 0.00091 -0.00004
Ti6 -0.00299 -0.00034 0.00109
Ti7 0.00289 -0.00039 -0.00176
Ti8 0.00011 0.00167 0.00085
V1 0.00110 -0.00075 -0.00026
V2 -0.00160 0.00057 -0.00047
Nb1 0.01461 -0.06489 -0.00371
Nb2 0.00079 0.00082 -0.00191
Ta1 -0.00127 0.00001 -0.00095
Ta2 0.00086 -0.00230 0.00194

S6 moved by 0.00506 0.00205 0.01397; energy -94052.815781
P1 -0.00112 0.00147 0.00584
P2 0.00085 0.00047 -0.00133
S1 0.00084 0.00037 -0.00088
S2 0.00908 -0.00228 -0.00922
S3 0.00520 0.00165 0.00599
S4 -0.00018 0.00629 0.00631
S5 -0.00126 -0.00087 -0.00009
S6 -0.01589 -0.01792 -0.05384
S7 -0.00103 0.00096 -0.00026
S8 0.00071 0.00061 0.00064
S9 -0.00087 -0.00047 -0.00092
S10 -0.00088 0.00223 0.00185
S11 0.00148 0.00181 -0.00179
S12 0.00173 -0.00100 0.00121
S13 0.00157 -0.00015 -0.00018
S14 0.00139 -0.00155 0.00300
S15 0.00016 -0.00249 0.00027
S16 0.00067 -0.00234 -0.00508
S17 -0.00093 -0.00091 -0.00012
S18 0.00011 0.00140 0.00189
S19 -0.00007 -0.00024 -0.00107
S20 -0.00063 -0.00103 0.00074
S21 0.00087 0.00133 -0.00088
S22 -0.00041 -0.00046 -0.00022
S23 -0.00023 0.00036 -0.00135
S24 -0.00026 -0.00018 0.00081
S25 0.00049 -0.00026 -0.00132
S26 -0.00167 0.00330 -0.00036
S27 -0.00006 0.00124 -0.00018
S28 0.00006 -0.00111 0.00157
S29 0.00123 0.00060 0.00541
S30 0.00073 -0.00966 0.00472
S31 0.00103 -0.00061 -0.00015
S32 0.00058 0.00063 0.00066
Cl1 0.00062 -0.00037 -0.00132
Cl2 -0.00048 -0.00011 0.00092
Cl3 0.00191 -0.00117 0.00213
Cl4 0.00012 -0.00058 0.00005
Cl5 0.00017 0.00029 -0.00004
Cl6 -0.00020 0.00080 0.00117
Cl7 -0.00083 0.00048 0.00187
Cl8 -0.00013 0.00054 0.00045
Ti1 -0.00203 0.00108 0.00095
Ti2 -0.00304 0.00602 0.02645
Ti3 0.00178 0.00014 -0.00240
Ti4 0.00111 0.00229 0.00022
Ti5 0.00004 0.00044 -0.00010
Ti6 -0.00256 -0.00040 -0.00044
Ti7 0.00107 0.00103 -0.00483
Ti8 0.00066 0.00015 0.00064
V1 0.00097 -0.00022 -0.00102
V2 -0.00159 -0.00019 0.00025
Nb1 -0.00351 0.00739 0.01065
Nb2 0.00070 0.00074 -0.00064
Ta1 0.00016 -0.00024 0.00110
Ta2 0.00182 0.00063 0.00219

S6 moved by -0.00506 -0.00205 -0.01397; energy -94052.815742
P1 -0.00137 -0.00094 -0.00270
P2 0.00189 -0.00002 -0.00033
S1 0.00040 0.00052 -0.00076
S2 -0.01252 0.00178 0.01250
S3 -0.00623 -0.00147 -0.00785
S4 0.00253 -0.00621 -0.00588
S5 -0.00085 -0.00081 0.00031
S6 0.02041 0.01895 0.05642
S7 0.00009 0.00056 0.00037
S8 0.00079 -0.00149 -0.00159
S9 -0.00059 -0.00063 -0.00074
S10 -0.00018 -0.00210 0.00028
S11 -0.00160 -0.00268 0.00124
S12 -0.00202 0.00082 -0.00006
S13 0.00090 0.00038 -0.00007
S14 -0.00197 0.00176 -0.00414
S15 0.00002 -0.00294 0.00100
S16 -0.00042 0.00063 0.00104
S17 -0.00067 -0.00020 -0.00025
S18 0.00011 0.00071 0.00130
S19 0.00073 -0.00039 -0.00069
S20 -0.00040 0.00059 -0.00093
S21 0.00036 -0.00126 -0.00079
S22 -0.00105 0.00141 -0.00236
S23 0.00022 0.00061 -0.00207
S24 -0.00063 -0.00014 0.00082
S25 -0.00065 0.00030 0.00017
S26 0.00126 -0.00164 0.00248
S27 0.00038 0.00045 -0.00033
S28 -0.00004 0.00147 -0.00117
S29 -0.00078 -0.00222 -0.00447
S30 -0.00089 0.01118 -0.00572
S31 0.00120 -0.00092 -0.00105
S32 -0.00034 0.00106 -0.00028
Cl1 -0.00194 0.00007 -0.00053
Cl2 -0.00042 -0.00058 0.00036
Cl3 -0.00142 -0.00007 0.00154
Cl4 0.00067 -0.00072 0.00057
Cl5 0.00028 0.00027 -0.00028
Cl6 0.00027 0.00070 0.00105
Cl7 -0.00005 -0.00035 0.00085
Cl8 0.00054 0.00010 -0.00027
Ti1 -0.00088 -0.00090 0.00001
Ti2 0.00529 -0.00625 -0.03050
Ti3 -0.00014 0.00281 -0.00313
Ti4 0.00118 0.00276 0.00250
Ti5 -0.00023 0.00006 0.00071
Ti6 -0.00308 -0.00004 0.00142
Ti7 0.00280 -0.00191 0.00364
Ti8 -0.00002 0.00113 0.00056
V1 0.00082 -0.00047 0.00082
V2 -0.00161 -0.00125 -0.00050
Nb1 -0.00064 -0.00897 -0.01341
Nb2 0.00148 -0.00352 0.00157
Ta1 -0.00142 0.00147 -0.00110
Ta2 0.00046 -0.00151 0.00032

S7 moved by 0.01500 -0.00025 -0.00019; energy -94052.815372
P1 -0.00042 -0.00018 0.00234
P2 0.00202 0.00078 -0.00142
S1 -0.00243 -0.00375 -0.00017
S2 -0.00075 -0.00090 0.00150
S3 0.01359 -0.00685 0.00442
S4 0.00150 0.00045 0.00008
S5 -0.00175 -0.00263 0.00091
S6 0.00120 0.00072 -0.00012
S7 -0.11208 -0.00349 -0.01217
S8 0.00135 0.00082 -0.00122
S9 -0.00059 -0.00050 -0.00077
S10 -0.00137 -0.00162 -0.00052
S11 -0.00008 -0.00044 -0.00032
S12 0.00213 0.00067 0.00098
S13 0.00106 0.00015 -0.00008
S14 0.00136 0.00031 -0.00024
S15 0.00365 0.00094 0.00314
S16 0.00021 -0.00107 -0.00232
S17 -0.00066 -0.00050 -0.00019
S18 0.00008 0.00111 0.00128
S19 0.00028 -0.00036 -0.00076
S20 -0.00013 -0.00037 0.00023
S21 0.00046 0.00008 -0.00072
S22 -0.00097 0.00010 -0.00138
S23 -0.00015 0.00047 -0.00167
S24 -0.00029 -0.00039 0.00068
S25 -0.00337 0.00011 -0.00569
S26 -0.00017 0.00077 0.00105
S27 0.01530 0.00687 -0.00766
S28 0.00009 0.00010 0.00014
S29 -0.00067 -0.00022 -0.00075
S30 -0.00008 0.00077 -0.00062
S31 0.00075 -0.00099 -0.00065
S32 0.00074 0.00041 0.00135
Cl1 -0.00272 -0.00007 -0.00207
Cl2 -0.00057 -0.00035 0.00070
Cl3 0.00030 -0.00149 0.00369
Cl4 0.00053 -0.00411 -0.00111
Cl5 -0.00101 -0.00120 0.00057
Cl6 0.00019 -0.00081 -0.00180
Cl7 -0.00100 0.00273 0.00168
Cl8 0.00002 0.00040 0.00015
Ti1 -0.00072 0.00039 0.00054
Ti2 -0.00203 -0.00030 0.00039
Ti3 0.02252 0.00613 0.03057
Ti4 0.00235 0.00296 0.00175
Ti5 0.00052 0.00021 0.00027
Ti6 -0.00194 0.00054 0.00065
Ti7 -0.00078 0.00033 -0.00125
Ti8 0.01943 0.02162 -0.00107
V1 0.00073 -0.00027 -0.00008
V2 -0.00085 -0.00056 -0.00001
Nb1 -0.00198 -0.00061 -0.00126
Nb2 0.00111 -0.00121 0.00080
Ta1 0.04511 -0.01525 -0.01289
Ta2 0.00100 -0.00051 0.00107

S7 moved by -0.01500 0.00025 0.00019; energy -94052.815396
P1 -0.00212 0.00074 0.00082
P2 0.00067 -0.00034 -0.00020
S1 0.00357 0.00479 -0.00138
S2 -0.00099 -0.00013 0.00147
S3 -0.01450 0.00686 -0.00614
S4 0.00079 -0.00026 0.00058
S5 -0.00030 0.00076 -0.00053
S6 0.00202 0.00101 0.00079
S7 0.10934 0.00613 0.01303
S8 0.00024 -0.00178 0.00004
S9 -0.00092 -0.00050 -0.00080
S10 0.00034 0.00215 0.00313
S11 -0.00013 -0.00038 -0.00035
S12 -0.00240 -0.00099 0.00021
S13 0.00147 0.00015 -0.00031
S14 -0.00161 0.00005 -0.00066
S15 -0.00374 -0.00622 -0.00199
S16 0.00010 -0.00065 -0.00178
S17 -0.00098 -0.00057 -0.00007
S18 0.00021 0.00114 0.00191
S19 0.00035 -0.00038 -0.00090
S20 -0.00101 -0.00005 -0.00058
S21 0.00081 -0.00011 -0.00086
S22 -0.00048 0.00098 -0.00119
S23 0.00011 0.00047 -0.00182
S24 -0.00061 0.00008 0.00096
S25 0.00309 0.00010 0.00464
S26 -0.00019 0.00083 0.00107
S27 -0.01491 -0.00498 0.00688
S28 -0.00012 0.00027 0.00027
S29 0.00114 -0.00135 0.00132
S30 -0.00012 0.00093 -0.00049
S31 0.00120 -0.00053 -0.00064
S32 -0.00035 0.00114 -0.00105
Cl1 0.00144 -0.00029 0.00012
Cl2 -0.00033 -0.00028 0.00061
Cl3 0.00031 0.00019 -0.00021
Cl4 0.00015 0.00289 0.00190
Cl5 0.00155 0.00167 -0.00095
Cl6 -0.00009 0.00224 0.00406
Cl7 0.00014 -0.00275 0.00092
Cl8 0.00035 0.00030 0.00016
Ti1 -0.00198 -0.00018 0.00038
Ti2 0.00337 -0.00027 -0.00147
Ti3 -0.02126 -0.00324 -0.03561
Ti4 0.00019 0.00203 0.00103
Ti5 -0.00055 0.00023 0.00031
Ti6 -0.00356 -0.00096 0.00036
Ti7 0.00441 -0.00105 -0.00075
Ti8 -0.01863 -0.02012 0.00226
V1 0.00103 -0.00036 -0.00005
V2 -0.00240 -0.00078 -0.00014
Nb1 -0.00210 -0.00163 -0.00166
Nb2 0.00106 -0.00160 0.00017
Ta1 -0.04433 0.01492 0.01168
Ta2 0.00126 -0.00036 0.00139

S7 moved by 0.00502 0.01413 -0.00019; energy -94052.815267
P1 -0.00043 -0.00215 0.00174
P2 0.00162 0.00095 -0.00199
S1 -0.00717 0.00818 0.00347
S2 -0.00133 -0.00047 0.00159
S3 -0.00381 -0.00081 -0.00033
S4 0.00101 0.00075 0.00025
S5 -0.00274 0.00223 0.00094
S6 0.00167 0.00118 0.00022
S7 -0.04511 -0.11936 -0.01637
S8 0.00181 0.00214 -0.00155
S9 -0.00053 -0.00038 -0.00089
S10 -0.00043 0.00005 0.00160
S11 -0.00032 -0.00008 -0.00056
S12 -0.00388 -0.00196 0.00052
S13 0.00114 0.00038 -0.00035
S14 -0.00087 0.00031 -0.00046
S15 0.00370 0.00143 0.00853
S16 0.00010 -0.00046 -0.00235
S17 -0.00052 -0.00044 -0.00005
S18 0.00051 0.00094 0.00150
S19 0.00052 -0.00056 -0.00093
S20 -0.00025 -0.00044 -0.00022
S21 0.00061 -0.00021 -0.00078
S22 -0.00142 0.00045 -0.00110
S23 -0.00004 0.00112 -0.00259
S24 -0.00073 -0.00035 0.00127
S25 -0.00185 0.00023 0.00236
S26 -0.00007 0.00082 0.00090
S27 0.01185 -0.00152 -0.00560
S28 -0.00020 0.00061 0.00027
S29 -0.00018 -0.00154 0.00232
S30 -0.00022 0.00094 -0.00060
S31 0.00064 -0.00002 -0.00163
S32 0.00026 0.00031 0.00112
Cl1 -0.00204 0.00323 -0.00699
Cl2 -0.00093 0.00042 0.00088
Cl3 -0.00033 -0.00205 0.00169
Cl4 -0.00299 0.00255 0.00337
Cl5 0.00079 0.00361 -0.00648
Cl6 -0.00004 0.00012 0.00289
Cl7 0.00207 0.00665 -0.00166
Cl8 0.00006 0.00026 -0.00007
Ti1 -0.00051 -0.00165 0.00137
Ti2 0.00100 0.00040 -0.00036
Ti3 0.01279 0.01385 0.01033
Ti4 0.00240 0.00207 0.00435
Ti5 -0.00001 0.00234 0.00058
Ti6 -0.00230 -0.00256 0.00312
Ti7 -0.00011 0.00159 -0.00152
Ti8 0.02886 0.05761 -0.00173
V1 0.00086 -0.00085 -0.00046
V2 -0.00063 -0.00143 -0.00107
Nb1 -0.00189 -0.00193 -0.00128
Nb2 0.00130 -0.00172 0.00076
Ta1 0.00732 0.02608 0.00012
Ta2 0.00101 -0.00092 0.00183

S7 moved by -0.00502 -0.01413 0.00019; energy -94052.815271
P1 -0.00214 0.00265 0.00139
P2 0.00108 -0.00053 0.00032
S1 0.00855 -0.00735 -0.00519
S2 -0.00044 -0.00056 0.00133
S3 0.00256 0.00108 -0.00150
S4 0.00129 -0.00051 0.00039
S5 0.00073 -0.00419 -0.00063
S6 0.00156 0.00054 0.00041
S7 0.04220 0.11706 0.01703
S8 -0.00031 -0.00308 0.00045
S9 -0.00100 -0.00062 -0.00066
S10 -0.00064 0.00029 0.00085
S11 0.00009 -0.00077 -0.00013
S12 0.00363 0.00167 0.00074
S13 0.00137 -0.00010 -0.00009
S14 0.00061 -0.00007 -0.00054
S15 -0.00397 -0.00668 -0.00743
S16 0.00023 -0.00125 -0.00174
S17 -0.00113 -0.00060 -0.00024
S18 -0.00025 0.00125 0.00170
S19 0.00012 -0.00016 -0.00071
S20 -0.00087 0.00000 -0.00009
S21 0.00064 0.00016 -0.00080
S22 -0.00004 0.00059 -0.00147
S23 -0.00003 -0.00017 -0.00097
S24 -0.00018 0.00005 0.00038
S25 0.00164 -0.00003 -0.00342
S26 -0.00029 0.00079 0.00122
S27 -0.01163 0.00318 0.00488
S28 0.00016 -0.00023 0.00015
S29 0.00064 -0.00009 -0.00174
S30 0.00003 0.00075 -0.00051
S31 0.00108 -0.00145 0.00023
S32 0.00009 0.00131 -0.00075
Cl1 0.00080 -0.00352 0.00527
Cl2 0.00003 -0.00100 0.00046
Cl3 0.00082 0.00072 0.00180
Cl4 0.00346 -0.00367 -0.00228
Cl5 -0.00021 -0.00307 0.00594
Cl6 0.00011 0.00124 -0.00058
Cl7 -0.00285 -0.00661 0.00404
Cl8 0.00025 0.00050 0.00045
Ti1 -0.00211 0.00184 -0.00051
Ti2 0.00044 -0.00071 -0.00080
Ti3 -0.01114 -0.01116 -0.01618
Ti4 0.00037 0.00286 -0.00143
Ti5 0.00002 -0.00188 0.00000
Ti6 -0.00309 0.00204 -0.00201
Ti7 0.00384 -0.00234 -0.00021
Ti8 -0.02567 -0.05211 0.00261
V1 0.00086 0.00024 0.00035
V2 -0.00267 0.00009 0.00099
Nb1 -0.00220 -0.00033 -0.00163
Nb2 0.00088 -0.00106 0.00021
Ta1 -0.00860 -0.02510 -0.00013
Ta2 0.00131 0.00006 0.00069

S7 moved by 0.00506 0.00205 0.01397; energy -94052.815022
P1 -0.00065 -0.00069 0.00259
P2 0.00202 -0.00042 -0.00373
S1 -0.00124 0.00283 -0.00106
S2 -0.00026 -0.00072 0.00114
S3 0.01301 -0.00619 -0.00324
S4 0.00143 0.00017 0.00004
S5 -0.00178 0.00157 -0.00103
S6 0.00067 0.00107 0.00012
S7 -0.05383 -0.03147 -0.14741
S8 0.00080 0.00045 -0.00132
S9 -0.00031 -0.00034 -0.00069
S10 -0.00117 0.00054 0.00119
S11 0.00022 -0.00069 -0.00063
S12 -0.00399 -0.00082 -0.00124
S13 0.00116 0.00018 -0.00044
S14 -0.00051 0.00014 -0.00011
S15 0.00692 0.00547 0.00144
S16 -0.00006 -0.00065 -0.00245
S17 -0.00048 -0.00057 0.00010
S18 -0.00027 0.00121 0.00160
S19 0.00017 -0.00055 -0.00052
S20 -0.00072 -0.00006 0.00043
S21 0.00052 -0.00023 -0.00049
S22 -0.00077 0.00057 -0.00091
S23 -0.00005 -0.00045 -0.00093
S24 -0.00048 -0.00027 0.00117
S25 -0.00799 0.00566 0.00682
S26 0.00003 0.00061 0.00102
S27 -0.00367 0.00012 -0.00100
S28 -0.00003 0.00020 0.00060
S29 -0.00140 0.00030 0.00394
S30 -0.00036 0.00081 -0.00045
S31 0.00070 -0.00174 0.00053
S32 0.00112 0.00033 0.00311
Cl1 -0.00033 -0.00621 0.00345
Cl2 -0.00071 -0.00051 0.00069
Cl3 0.00480 -0.00395 0.01182
Cl4 0.00117 0.00018 -0.00242
Cl5 -0.00174 -0.00552 0.00359
Cl6 -0.00411 0.00503 0.00618
Cl7 -0.00051 0.00016 0.00076
Cl8 -0.00038 0.00070 0.00092
Ti1 -0.00163 0.00118 0.00290
Ti2 -0.00211 -0.00059 0.00195
Ti3 0.03589 0.01017 0.07830
Ti4 0.00202 0.00556 -0.00192
Ti5 0.00067 0.00128 -0.00156
Ti6 -0.00125 0.00216 -0.00027
Ti7 0.00267 -0.00027 -0.00071
Ti8 0.00630 0.01611 0.01512
V1 0.00088 -0.00086 -0.00076
V2 -0.00075 -0.00293 -0.00106
Nb1 -0.00189 -0.00064 -0.00172
Nb2 0.00117 -0.00136 -0.00037
Ta1 0.01027 0.00376 0.02611
Ta2 0.00086 0.00015 0.00075

S7 moved by -0.00506 -0.00205 -0.01397; energy -94052.815057
P1 -0.00189 0.00122 0.00063
P2 0.00066 0.00087 0.00205
S1 0.00246 -0.00181 -0.00049
S2 -0.00149 -0.00031 0.00178
S3 -0.01392 0.00625 0.00138
S4 0.00088 0.00007 0.00058
S5 -0.00030 -0.00337 0.00135
S6 0.00253 0.00065 0.00052
S7 0.05017 0.03350 0.14127
S8 0.00077 -0.00134 0.00016
S9 -0.00120 -0.00066 -0.00086
S10 0.00008 -0.00017 0.00129
S11 -0.00043 -0.00013 -0.00004
S12 0.00373 0.00053 0.00248
S13 0.00136 0.00011 0.00002
S14 0.00027 0.00014 -0.00085
S15 -0.00710 -0.01037 -0.00032
S16 0.00036 -0.00105 -0.00167
S17 -0.00115 -0.00048 -0.00038
S18 0.00055 0.00100 0.00160
S19 0.00047 -0.00018 -0.00113
S20 -0.00041 -0.00038 -0.00075
S21 0.00074 0.00018 -0.00109
S22 -0.00068 0.00048 -0.00166
S23 0.00000 0.00140 -0.00257
S24 -0.00043 -0.00005 0.00050
S25 0.00793 -0.00565 -0.00811
S26 -0.00039 0.00100 0.00110
S27 0.00365 0.00147 0.00041
S28 -0.00001 0.00019 -0.00017
S29 0.00194 -0.00196 -0.00337
S30 0.00016 0.00089 -0.00066
S31 0.00122 0.00024 -0.00182
S32 -0.00080 0.00126 -0.00279
Cl1 -0.00096 0.00576 -0.00534
Cl2 -0.00020 -0.00009 0.00063
Cl3 -0.00409 0.00260 -0.00813
Cl4 -0.00054 -0.00145 0.00335
Cl5 0.00233 0.00613 -0.00413
Cl6 0.00411 -0.00349 -0.00384
Cl7 -0.00033 -0.00041 0.00177
Cl8 0.00075 0.00002 -0.00059
Ti1 -0.00107 -0.00096 -0.00196
Ti2 0.00347 0.00022 -0.00307
Ti3 -0.03176 -0.00725 -0.07760
Ti4 0.00055 -0.00056 0.00469
Ti5 -0.00069 -0.00081 0.00213
Ti6 -0.00430 -0.00265 0.00128
Ti7 0.00107 -0.00048 -0.00108
Ti8 -0.00529 -0.01516 -0.01376
V1 0.00087 0.00021 0.00061
V2 -0.00246 0.00158 0.00098
Nb1 -0.00218 -0.00162 -0.00117
Nb2 0.00101 -0.00143 0.00131
Ta1 -0.01139 -0.00273 -0.02624
Ta2 0.00139 -0.00103 0.00172

S8 moved by 0.01500 -0.00025 -0.00019; energy -94052.815477
P1 0.03953 0.04439 -0.01389
P2 0.00193 0.00070 0.00010
S1 0.00075 -0.00168 -0.00140
S2 -0.00123 -0.00140 -0.00055
S3 -0.00084 0.00166 -0.00073
S4 0.01476 0.01202 -0.00693
S5 0.00232 0.00016 -0.00005
S6 0.00172 0.00120 0.00013
S7 0.00008 0.00171 -0.00028
S8 -0.09905 -0.04291 0.01394
S9 -0.00094 -0.00048 -0.00062
S10 -0.00279 0.00242 0.00329
S11 0.00054 -0.00118 -0.00052
S12 0.01180 -0.00570 0.00487
S13 0.00144 -0.00026 -0.00043
S14 0.00216 0.00275 0.00053
S15 0.00035 -0.00272 0.00055
S16 -0.00139 -0.00486 -0.00288
S17 -0.00090 -0.00053 -0.00005
S18 0.00014 0.00131 0.00202
S19 0.00055 -0.00040 -0.00102
S20 -0.00056 -0.00008 -0.00031
S21 0.00070 -0.00011 -0.00094
S22 -0.00032 0.00084 -0.00084
S23 -0.00009 0.00010 -0.00181
S24 -0.00075 -0.00003 0.00050
S25 -0.00008 0.00003 -0.00042
S26 0.00051 0.00002 0.00187
S27 0.00029 0.00080 -0.00030
S28 -0.00041 0.00038 0.00002
S29 0.00012 -0.00087 0.00026
S30 -0.00043 0.00131 -0.00078
S31 0.00086 -0.00167 -0.00300
S32 -0.00062 0.00086 -0.00125
Cl1 0.00120 0.00022 0.00080
Cl2 0.00021 0.00017 0.00122
Cl3 0.00044 -0.00036 0.00173
Cl4 0.00006 -0.00081 0.00005
Cl5 0.00022 0.00006 -0.00014
Cl6 -0.00018 0.00071 0.00098
Cl7 -0.00224 0.00090 0.00311
Cl8 -0.00113 0.00042 0.00074
Ti1 -0.00343 0.00136 -0.00093
Ti2 0.02024 -0.01081 -0.00653
Ti3 0.00049 0.00057 -0.00239
Ti4 0.00140 0.00250 0.00141
Ti5 -0.00009 0.00028 0.00019
Ti6 -0.00265 0.00104 0.00045
Ti7 0.00208 -0.00057 -0.00448
Ti8 0.00044 0.00064 0.00054
V1 0.01485 0.00122 0.01359
V2 -0.00133 -0.00004 0.00057
Nb1 -0.00143 -0.00145 -0.00266
Nb2 0.00133 -0.00168 -0.00012
Ta1 -0.00137 -0.00207 0.00115
Ta2 0.00083 -0.00013 0.00156

S8 moved by -0.01500 0.00025 0.00019; energy -94052.815448
P1 -0.04147 -0.04455 0.01755
P2 0.00081 -0.00024 -0.00175
S1 0.00049 0.00250 -0.00025
S2 -0.00046 0.00032 0.00334
S3 -0.00013 -0.00149 -0.00123
S4 -0.01266 -0.01202 0.00789
S5 -0.00428 -0.00186 0.00025
S6 0.00149 0.00045 0.00048
S7 -0.00103 -0.00017 0.00037
S8 0.10163 0.04210 -0.01599
S9 -0.00053 -0.00061 -0.00103
S10 0.00176 -0.00241 -0.00121
S11 -0.00072 0.00036 -0.00005
S12 -0.01217 0.00569 -0.00380
S13 0.00106 0.00049 0.00017
S14 -0.00270 -0.00248 -0.00181
S15 -0.00018 -0.00269 0.00072
S16 0.00164 0.00315 -0.00133
S17 -0.00070 -0.00058 -0.00031
S18 0.00007 0.00078 0.00120
S19 0.00011 -0.00026 -0.00072
S20 -0.00047 -0.00036 0.00012
S21 0.00053 0.00016 -0.00071
S22 -0.00114 0.00010 -0.00174
S23 0.00007 0.00086 -0.00160
S24 -0.00016 -0.00028 0.00114
S25 -0.00009 0.00004 -0.00074
S26 -0.00087 0.00158 0.00022
S27 0.00005 0.00092 -0.00023
S28 0.00038 0.00000 0.00039
S29 0.00028 -0.00079 0.00044
S30 0.00023 0.00039 -0.00031
S31 0.00136 0.00013 0.00180
S32 0.00082 0.00084 0.00162
Cl1 -0.00248 -0.00051 -0.00260
Cl2 -0.00111 -0.00087 0.00004
Cl3 0.00019 -0.00091 0.00189
Cl4 0.00074 -0.00039 0.00056
Cl5 0.00024 0.00049 -0.00019
Cl6 0.00026 0.00080 0.00124
Cl7 0.00135 -0.00084 -0.00039
Cl8 0.00157 0.00022 -0.00052
Ti1 0.00049 -0.00108 0.00186
Ti2 -0.02016 0.01165 0.00615
Ti3 0.00118 0.00232 -0.00321
Ti4 0.00090 0.00250 0.00128
Ti5 -0.00010 0.00020 0.00043
Ti6 -0.00297 -0.00148 0.00052
Ti7 0.00179 -0.00023 0.00331
Ti8 0.00027 0.00061 0.00064
V1 -0.01292 -0.00188 -0.01408
V2 -0.00187 -0.00140 -0.00078
Nb1 -0.00272 -0.00075 -0.00010
Nb2 0.00085 -0.00106 0.00105
Ta1 0.00006 0.00325 -0.00097
Ta2 0.00145 -0.00071 0.00093

S8 moved by 0.00502 0.01413 -0.00019; energy -94052.814843
P1 0.05393 0.12162 -0.02123
P2 0.00208 0.00014 0.00135
S1 -0.00088 0.00071 -0.00018
S2 -0.00158 -0.00300 0.00461
S3 -0.00303 -0.00097 -0.00116
S4 0.01909 0.00121 -0.00983
S5 -0.00057 -0.00144 0.00018
S6 -0.00135 -0.00129 0.00274
S7 0.00102 0.00327 0.00010
S8 -0.07326 -0.16531 0.03476
S9 0.00003 -0.00085 -0.00074
S10 -0.00613 0.00666 0.00332
S11 0.00158 -0.00042 -0.00151
S12 -0.00484 -0.00093 0.00038
S13 0.00084 0.00021 -0.00015
S14 -0.00148 0.00325 -0.00140
S15 -0.00091 -0.00152 0.00061
S16 -0.00124 0.00098 -0.01741
S17 -0.00075 -0.00044 -0.00034
S18 0.00005 0.00141 0.00137
S19 0.00022 0.00006 -0.00107
S20 -0.00066 0.00034 -0.00067
S21 0.00051 0.00017 -0.00098
S22 -0.00055 0.00103 -0.00191
S23 -0.00024 0.00018 -0.00182
S24 -0.00035 0.00117 -0.00037
S25 -0.00039 -0.00001 -0.00071
S26 -0.00036 -0.00022 0.00061
S27 -0.00004 0.00119 -0.00028
S28 0.00058 0.00067 -0.00108
S29 0.00011 -0.00070 0.00037
S30 0.00015 0.00132 -0.00177
S31 0.00140 -0.00177 -0.00031
S32 -0.00150 0.00189 -0.00481
Cl1 0.00017 -0.00044 0.00016
Cl2 0.00019 0.00056 0.00341
Cl3 0.00019 -0.00065 0.00190
Cl4 0.00159 0.00659 0.00032
Cl5 0.00008 0.00061 0.00000
Cl6 -0.00011 0.00151 0.00094
Cl7 -0.00124 0.00066 0.00255
Cl8 0.00005 -0.00125 0.00006
Ti1 -0.00552 0.00204 -0.00111
Ti2 0.01289 0.01163 -0.00788
Ti3 0.00089 -0.00003 -0.00356
Ti4 0.00050 0.00393 0.00101
Ti5 0.00026 -0.00041 0.00065
Ti6 -0.00183 0.00001 -0.00051
Ti7 0.00227 -0.00179 0.00147
Ti8 0.00283 -0.00246 -0.00020
V1 0.00764 0.01105 0.00899
V2 -0.00180 -0.00331 0.00090
Nb1 -0.00237 0.00585 0.00596
Nb2 0.00154 -0.00271 0.00198
Ta1 -0.00040 0.00160 0.00055
Ta2 0.00075 -0.00163 0.00168

S8 moved by -0.00502 -0.01413 0.00019; energy -94052.814797
P1 -0.06023 -0.13056 0.02821
P2 0.00066 0.00036 -0.00300
S1 0.00214 0.00018 -0.00147
S2 -0.00020 0.00193 -0.00171
S3 0.00202 0.00113 -0.00082
S4 -0.01720 -0.00116 0.01071
S5 -0.00159 -0.00025 0.00004
S6 0.00458 0.00302 -0.00210
S7 -0.00193 -0.00169 -0.00001
S8 0.07916 0.17359 -0.04001
S9 -0.00152 -0.00024 -0.00092
S10 0.00497 -0.00625 -0.00099
S11 -0.00181 -0.00043 0.00100
S12 0.00482 0.00059 0.00089
S13 0.00165 0.00002 -0.00011
S14 0.00097 -0.00295 0.00028
S15 0.00109 -0.00391 0.00065
S16 0.00148 -0.00282 0.01340
S17 -0.00085 -0.00068 -0.00002
S18 0.00018 0.00072 0.00185
S19 0.00044 -0.00071 -0.00068
S20 -0.00036 -0.00078 0.00045
S21 0.00072 -0.00012 -0.00067
S22 -0.00090 -0.00006 -0.00066
S23 0.00022 0.00079 -0.00158
S24 -0.00055 -0.00149 0.00200
S25 0.00022 0.00008 -0.00045
S26 0.00002 0.00185 0.00153
S27 0.00034 0.00050 -0.00025
S28 -0.00061 -0.00032 0.00152
S29 0.00029 -0.00097 0.00034
S30 -0.00035 0.00038 0.00071
S31 0.00080 0.00028 -0.00086
S32 0.00175 -0.00023 0.00514
Cl1 -0.00152 0.00014 -0.00201
Cl2 -0.00112 -0.00128 -0.00215
Cl3 0.00044 -0.00063 0.00172
Cl4 -0.00082 -0.00792 0.00026
Cl5 0.00037 -0.00005 -0.00032
Cl6 0.00017 -0.00001 0.00127
Cl7 0.00032 -0.00059 0.00018
Cl8 0.00038 0.00190 0.00016
Ti1 0.00273 -0.00179 0.00211
Ti2 -0.01150 -0.01118 0.00676
Ti3 0.00078 0.00293 -0.00204
Ti4 0.00181 0.00103 0.00168
Ti5 -0.00045 0.00090 -0.00004
Ti6 -0.00380 -0.00046 0.00146
Ti7 0.00155 0.00102 -0.00287
Ti8 -0.00216 0.00373 0.00140
V1 -0.00580 -0.01170 -0.00932
V2 -0.00139 0.00190 -0.00111
Nb1 -0.00168 -0.00820 -0.00898
Nb2 0.00063 -0.00003 -0.00111
Ta1 -0.00086 -0.00041 -0.00035
Ta2 0.00155 0.00084 0.00082

S8 moved by 0.00506 0.00205 0.01397; energy -94052.815506
P1 0.01118 0.01492 0.02016
P2 0.00169 0.00103 -0.00117
S1 0.00112 0.00034 -0.00072
S2 -0.00720 0.00299 0.00663
S3 -0.00165 -0.00008 -0.00166
S4 -0.00469 -0.00072 -0.00073
S5 -0.00160 -0.00073 -0.00021
S6 -0.00193 0.00076 0.00290
S7 -0.00071 0.00060 -0.00043
S8 -0.02565 -0.00732 -0.08983
S9 -0.00104 -0.00044 -0.00089
S10 -0.00057 0.00027 0.00009
S11 -0.00017 -0.00005 0.00015
S12 0.00898 -0.00461 0.00259
S13 0.00114 0.00024 0.00010
S14 -0.00152 -0.00103 -0.00116
S15 -0.00005 -0.00290 0.00008
S16 -0.00501 -0.01888 0.00431
S17 -0.00080 -0.00062 -0.00018
S18 -0.00008 0.00078 0.00164
S19 0.00013 -0.00016 -0.00055
S20 -0.00060 -0.00005 -0.00008
S21 0.00053 0.00007 -0.00071
S22 -0.00066 0.00043 -0.00147
S23 -0.00011 0.00078 -0.00136
S24 -0.00077 -0.00108 0.00105
S25 0.00004 -0.00006 -0.00054
S26 -0.00036 -0.00126 0.00090
S27 0.00025 0.00042 -0.00030
S28 -0.00090 0.00067 -0.00068
S29 -0.00001 -0.00085 0.00024
S30 -0.00020 0.00171 -0.00071
S31 0.00016 0.00059 0.00178
S32 -0.00007 -0.00068 0.00101
Cl1 0.00161 0.00010 0.00163
Cl2 0.00045 0.00251 0.00149
Cl3 -0.00013 -0.00062 0.00188
Cl4 0.00105 0.00152 0.00008
Cl5 0.00016 0.00057 -0.00017
Cl6 -0.00012 0.00045 0.00090
Cl7 -0.00023 -0.00018 0.00128
Cl8 0.00010 0.00034 0.00257
Ti1 -0.00109 -0.00006 0.00084
Ti2 0.00569 0.00291 0.01609
Ti3 0.00097 0.00098 -0.00240
Ti4 0.00147 0.00222 -0.00129
Ti5 -0.00001 0.00026 0.00005
Ti6 -0.00204 -0.00183 -0.00002
Ti7 0.00334 0.00019 0.00080
Ti8 0.00084 0.00039 0.00118
V1 0.01771 0.00481 0.03095
V2 -0.00052 0.00080 0.00180
Nb1 0.00015 0.00126 -0.00065
Nb2 0.00173 -0.00116 0.00054
Ta1 -0.00145 -0.00003 0.00126
Ta2 0.00149 -0.00058 0.00083

S8 moved by -0.00506 -0.00205 -0.01397; energy -94052.815502
P1 -0.01342 -0.01363 -0.01717
P2 0.00102 -0.00056 -0.00049
S1 0.00010 0.00055 -0.00097
S2 0.00526 -0.00396 -0.00361
S3 0.00066 0.00027 -0.00034
S4 0.00723 0.00103 0.00128
S5 -0.00053 -0.00097 0.00043
S6 0.00501 0.00096 -0.00216
S7 -0.00026 0.00095 0.00055
S8 0.02821 0.00584 0.09138
S9 -0.00042 -0.00067 -0.00076
S10 -0.00050 -0.00010 0.00213
S11 -0.00002 -0.00080 -0.00070
S12 -0.00926 0.00441 -0.00142
S13 0.00134 -0.00003 -0.00035
S14 0.00106 0.00127 0.00004
S15 0.00023 -0.00252 0.00119
S16 0.00532 0.01696 -0.00837
S17 -0.00079 -0.00049 -0.00019
S18 0.00031 0.00136 0.00158
S19 0.00053 -0.00048 -0.00121
S20 -0.00041 -0.00039 -0.00015
S21 0.00069 -0.00002 -0.00096
S22 -0.00079 0.00055 -0.00111
S23 0.00008 0.00019 -0.00204
S24 -0.00012 0.00076 0.00059
S25 -0.00021 0.00011 -0.00062
S26 0.00002 0.00283 0.00123
S27 0.00004 0.00128 -0.00020
S28 0.00088 -0.00029 0.00109
S29 0.00040 -0.00083 0.00047
S30 -0.00001 0.00001 -0.00037
S31 0.00207 -0.00213 -0.00299
S32 0.00036 0.00233 -0.00059
Cl1 -0.00285 -0.00038 -0.00338
Cl2 -0.00139 -0.00324 -0.00024
Cl3 0.00076 -0.00065 0.00173
Cl4 -0.00027 -0.00277 0.00052
Cl5 0.00029 0.00000 -0.00014
Cl6 0.00018 0.00106 0.00132
Cl7 -0.00067 0.00030 0.00147
Cl8 0.00032 0.00032 -0.00240
Ti1 -0.00183 0.00033 0.00010
Ti2 -0.00418 -0.00301 -0.01722
Ti3 0.00071 0.00190 -0.00321
Ti4 0.00081 0.00278 0.00398
Ti5 -0.00019 0.00022 0.00056
Ti6 -0.00361 0.00140 0.00097
Ti7 0.00048 -0.00100 -0.00218
Ti8 -0.00018 0.00084 0.00000
V1 -0.01702 -0.00567 -0.03388
V2 -0.00268 -0.00223 -0.00202
Nb1 -0.00419 -0.00346 -0.00221
Nb2 0.00046 -0.00159 0.00037
Ta1 0.00018 0.00124 -0.00107
Ta2 0.00080 -0.00024 0.00168

S9 moved by 0.01500 -0.00025 -0.00019; energy -94052.814043
P1 -0.00191 0.00020 0.00518
P2 0.00146 0.00056 -0.00081
S1 -0.00333 -0.00078 -0.00167
S2 -0.00123 -0.00013 0.00107
S3 -0.00046 0.00201 -0.00162
S4 0.00227 0.00150 0.00004
S5 0.00107 -0.00160 -0.00078
S6 0.00183 0.00125 -0.00001
S7 -0.00031 0.00099 0.00040
S8 0.00053 0.00045 -0.00092
S9 -0.28985 0.04365 0.02407
S10 -0.00002 -0.00043 0.00063
S11 0.00353 -0.00097 -0.00103
S12 -0.00016 0.00022 0.00071
S13 0.19821 -0.05976 -0.06154
S14 -0.00111 0.00017 -0.00079
S15 0.00236 -0.00012 0.00115
S16 0.00106 -0.00061 -0.00364
S17 -0.00471 0.00060 -0.00219
S18 0.00091 0.00065 0.00180
S19 -0.00194 0.00182 0.00428
S20 -0.00059 -0.00038 0.00032
S21 0.00214 -0.00120 -0.00428
S22 -0.00112 0.00049 -0.00083
S23 -0.00320 -0.00083 -0.00982
S24 -0.00048 -0.00050 0.00090
S25 -0.00007 0.00031 -0.00075
S26 -0.00021 0.00086 0.00135
S27 -0.00003 0.00092 -0.00064
S28 0.00014 0.00015 0.00203
S29 0.00021 -0.00040 0.00012
S30 -0.00001 0.00047 -0.00038
S31 0.00098 -0.00121 -0.00080
S32 0.00001 0.00087 0.00030
Cl1 -0.00123 -0.00489 -0.00174
Cl2 -0.00030 -0.00061 0.00015
Cl3 0.00011 -0.00077 0.00179
Cl4 0.00133 -0.00133 -0.00043
Cl5 0.00025 0.00026 -0.00011
Cl6 0.00011 0.00047 0.00103
Cl7 0.00060 0.00053 0.00292
Cl8 0.00046 0.00019 -0.00017
Ti1 0.02939 0.02397 -0.00553
Ti2 0.00111 -0.00095 0.00029
Ti3 0.00168 0.00146 -0.00353
Ti4 0.00096 0.00303 0.00188
Ti5 0.00057 0.00099 0.00108
Ti6 -0.00151 -0.00055 0.00059
Ti7 0.00224 -0.00102 -0.00050
Ti8 -0.00073 0.00066 0.00029
V1 0.00097 -0.00028 0.00016
V2 -0.00166 0.00045 0.00002
Nb1 -0.00036 -0.00273 -0.00313
Nb2 0.00015 -0.00018 -0.00114
Ta1 -0.00048 0.00011 0.00164
Ta2 0.06036 -0.00810 0.05248

S9 moved by -0.01500 0.00025 0.00019; energy -94052.814138
P1 -0.00054 0.00035 -0.00209
P2 0.00127 -0.00010 -0.00084
S1 0.00457 0.00168 -0.00002
S2 -0.00057 -0.00089 0.00177
S3 -0.00045 -0.00182 -0.00036
S4 0.00020 -0.00123 0.00063
S5 -0.00319 -0.00013 0.00096
S6 0.00139 0.00044 0.00057
S7 -0.00065 0.00054 -0.00030
S8 0.00092 -0.00134 -0.00013
S9 0.27401 -0.04046 -0.02310
S10 -0.00106 0.00051 0.00157
S11 -0.00362 0.00010 0.00045
S12 -0.00005 -0.00043 0.00057
S13 -0.18344 0.05529 0.05709
S14 0.00055 -0.00005 -0.00035
S15 -0.00222 -0.00537 0.00012
S16 -0.00067 -0.00119 -0.00046
S17 0.00313 -0.00164 0.00177
S18 -0.00067 0.00146 0.00141
S19 0.00259 -0.00242 -0.00595
S20 -0.00042 -0.00006 -0.00053
S21 -0.00091 0.00124 0.00252
S22 -0.00036 0.00048 -0.00173
S23 0.00323 0.00179 0.00629
S24 -0.00042 0.00019 0.00073
S25 -0.00009 -0.00025 -0.00041
S26 -0.00013 0.00075 0.00077
S27 0.00035 0.00079 0.00012
S28 -0.00018 0.00025 -0.00164
S29 0.00019 -0.00129 0.00059
S30 -0.00022 0.00124 -0.00072
S31 0.00125 -0.00031 -0.00041
S32 0.00023 0.00081 0.00008
Cl1 -0.00009 0.00458 -0.00008
Cl2 -0.00061 -0.00007 0.00113
Cl3 0.00053 -0.00050 0.00183
Cl4 -0.00051 0.00002 0.00105
Cl5 0.00020 0.00031 -0.00022
Cl6 -0.00005 0.00104 0.00119
Cl7 -0.00152 -0.00042 -0.00024
Cl8 -0.00003 0.00046 0.00038
Ti1 -0.03182 -0.02279 0.00610
Ti2 0.00046 0.00106 -0.00156
Ti3 -0.00001 0.00144 -0.00208
Ti4 0.00130 0.00196 0.00084
Ti5 -0.00077 -0.00049 -0.00045
Ti6 -0.00412 0.00010 0.00040
Ti7 0.00162 0.00020 -0.00077
Ti8 0.00138 0.00063 0.00092
V1 0.00084 -0.00042 -0.00035
V2 -0.00155 -0.00191 -0.00027
Nb1 -0.00371 0.00053 0.00034
Nb2 0.00204 -0.00258 0.00209
Ta1 -0.00079 0.00110 -0.00146
Ta2 -0.05675 0.00678 -0.04780

S9 moved by 0.00502 0.01413 -0.00019; energy -94052.815578
P1 -0.00180 0.00063 0.00192
P2 0.00143 0.00020 -0.00069
S1 -0.00177 0.00084 -0.00302
S2 -0.00091 -0.00030 0.00128
S3 -0.00050 0.00257 -0.00138
S4 0.00171 0.00099 0.00038
S5 0.00103 0.00041 -0.00009
S6 0.00168 0.00080 0.00030
S7 -0.00045 0.00099 0.00033
S8 0.00074 -0.00046 -0.00053
S9 -0.05688 -0.06912 0.00764
S10 -0.00032 0.00016 0.00097
S11 0.00723 0.00195 0.00123
S12 0.00001 0.00010 0.00048
S13 -0.00158 -0.00247 0.00033
S14 -0.00059 -0.00071 -0.00076
S15 0.00266 0.00071 0.00087
S16 -0.00019 -0.00079 -0.00183
S17 -0.00404 0.00803 -0.01427
S18 0.00008 0.00120 0.00153
S19 0.00003 0.00107 -0.00192
S20 -0.00077 -0.00023 -0.00004
S21 0.00321 -0.00301 0.00055
S22 -0.00084 0.00047 -0.00131
S23 -0.00094 0.00004 0.00130
S24 -0.00050 -0.00025 0.00084
S25 0.00021 0.00074 -0.00110
S26 -0.00035 0.00065 0.00128
S27 -0.00003 0.00159 -0.00147
S28 -0.00046 0.00025 0.00076
S29 -0.00004 0.00059 -0.00034
S30 0.00008 0.00061 -0.00057
S31 0.00071 -0.00090 -0.00086
S32 0.00020 0.00080 0.00004
Cl1 -0.00197 0.00534 0.00013
Cl2 -0.00028 -0.00054 0.00051
Cl3 0.00016 -0.00078 0.00185
Cl4 -0.00091 -0.00036 0.00061
Cl5 0.00028 -0.00003 -0.00066
Cl6 -0.00010 0.00084 0.00115
Cl7 -0.00009 -0.00001 0.00175
Cl8 0.00029 0.00022 -0.00006
Ti1 0.03754 0.04335 -0.01336
Ti2 0.00033 -0.00035 -0.00019
Ti3 0.00133 0.00182 -0.00334
Ti4 0.00204 0.00315 0.00212
Ti5 0.00220 0.00020 0.00197
Ti6 -0.00252 0.00090 0.00124
Ti7 0.00186 -0.00064 -0.00043
Ti8 0.00072 0.00034 0.00085
V1 0.00094 -0.00042 0.00008
V2 -0.00081 -0.00070 -0.00015
Nb1 -0.00241 -0.00011 -0.00104
Nb2 0.00177 -0.00125 0.00055
Ta1 -0.00090 -0.00266 0.00265
Ta2 0.01253 0.00349 0.01184

S9 moved by -0.00502 -0.01413 0.00019; energy -94052.815616
P1 -0.00068 -0.00010 0.00132
P2 0.00130 0.00027 -0.00095
S1 0.00294 0.00003 0.00125
S2 -0.00089 -0.00074 0.00157
S3 -0.00041 -0.00230 -0.00060
S4 0.00071 -0.00070 0.00023
S5 -0.00316 -0.00210 0.00022
S6 0.00153 0.00090 0.00026
S7 -0.00052 0.00055 -0.00021
S8 0.00072 -0.00040 -0.00054
S9 0.05516 0.06478 -0.00835
S10 -0.00077 -0.00008 0.00124
S11 -0.00726 -0.00266 -0.00166
S12 -0.00021 -0.00030 0.00079
S13 0.00233 0.00322 -0.00004
S14 0.00006 0.00082 -0.00037
S15 -0.00259 -0.00626 0.00040
S16 0.00047 -0.00090 -0.00228
S17 0.00255 -0.00924 0.01408
S18 0.00014 0.00091 0.00167
S19 0.00066 -0.00174 0.00008
S20 -0.00024 -0.00021 -0.00018
S21 -0.00208 0.00309 -0.00222
S22 -0.00063 0.00049 -0.00128
S23 0.00098 0.00087 -0.00475
S24 -0.00039 -0.00007 0.00079
S25 -0.00037 -0.00068 -0.00004
S26 0.00000 0.00093 0.00082
S27 0.00035 0.00012 0.00096
S28 0.00041 0.00013 -0.00033
S29 0.00044 -0.00228 0.00104
S30 -0.00030 0.00109 -0.00052
S31 0.00151 -0.00064 -0.00035
S32 0.00005 0.00087 0.00034
Cl1 0.00053 -0.00560 -0.00195
Cl2 -0.00062 -0.00015 0.00076
Cl3 0.00047 -0.00051 0.00176
Cl4 0.00169 -0.00095 0.00001
Cl5 0.00017 0.00061 0.00035
Cl6 0.00017 0.00065 0.00107
Cl7 -0.00080 0.00013 0.00096
Cl8 0.00015 0.00042 0.00025
Ti1 -0.03792 -0.04030 0.01302
Ti2 0.00122 0.00043 -0.00108
Ti3 0.00037 0.00112 -0.00231
Ti4 0.00030 0.00187 0.00066
Ti5 -0.00240 0.00026 -0.00131
Ti6 -0.00312 -0.00132 -0.00024
Ti7 0.00199 -0.00017 -0.00086
Ti8 -0.00008 0.00092 0.00031
V1 0.00087 -0.00029 -0.00026
V2 -0.00240 -0.00071 -0.00009
Nb1 -0.00166 -0.00214 -0.00180
Nb2 0.00044 -0.00149 0.00040
Ta1 -0.00036 0.00385 -0.00242
Ta2 -0.01077 -0.00438 -0.00969

S9 moved by 0.00506 0.00205 0.01397; energy -94052.815457
P1 -0.00111 0.00029 0.00219
P2 0.00131 0.00058 -0.00079
S1 -0.00186 -0.00346 0.00025
S2 -0.00102 -0.00015 0.00116
S3 -0.00116 -0.00142 -0.00167
S4 0.00137 0.00009 0.00038
S5 -0.00108 -0.00183 0.00298
S6 0.00179 0.00078 0.00010
S7 -0.00040 0.00076 0.00029
S8 0.00087 -0.00017 -0.00079
S9 -0.07013 0.00110 -0.08231
S10 -0.00075 0.00018 0.00117
S11 0.00715 0.00596 -0.00145
S12 -0.00041 -0.00020 0.00058
S13 0.00202 -0.00113 -0.01063
S14 -0.00023 -0.00036 -0.00068
S15 0.00163 -0.00109 0.00081
S16 -0.00129 -0.00029 -0.00201
S17 -0.00083 -0.00814 0.00905
S18 0.00063 0.00079 0.00203
S19 -0.00050 0.00226 0.01077
S20 -0.00021 -0.00040 0.00017
S21 -0.00007 -0.00078 -0.00276
S22 -0.00083 0.00010 -0.00180
S23 -0.00562 0.00404 0.00479
S24 -0.00030 -0.00046 0.00080
S25 -0.00025 -0.00024 0.00000
S26 0.00006 0.00083 0.00134
S27 -0.00017 0.00035 0.00041
S28 0.00252 0.00033 0.00079
S29 0.00041 -0.00156 0.00087
S30 0.00010 0.00054 -0.00083
S31 0.00061 -0.00073 -0.00071
S32 0.00011 0.00076 0.00035
Cl1 -0.00100 0.00013 -0.00238
Cl2 -0.00075 -0.00034 0.00065
Cl3 0.00000 -0.00081 0.00153
Cl4 -0.00077 -0.00031 0.00032
Cl5 0.00015 0.00045 0.00021
Cl6 0.00038 0.00045 0.00083
Cl7 0.00141 0.00060 0.00443
Cl8 0.00039 0.00011 -0.00023
Ti1 0.00955 0.00889 0.00632
Ti2 0.00133 -0.00044 0.00022
Ti3 0.00093 0.00205 -0.00267
Ti4 0.00262 0.00274 0.00228
Ti5 -0.00064 0.00108 -0.00088
Ti6 -0.00113 -0.00082 0.00098
Ti7 0.00209 -0.00008 -0.00099
Ti8 0.00031 0.00049 -0.00051
V1 0.00114 -0.00035 -0.00012
V2 -0.00195 0.00006 0.00060
Nb1 -0.00294 -0.00162 0.00021
Nb2 -0.00086 -0.00028 -0.00035
Ta1 -0.00047 0.00313 -0.00085
Ta2 0.05785 -0.01247 0.05547

S9 moved by -0.00506 -0.00205 -0.01397; energy -94052.815513
P1 -0.00140 0.00023 0.00107
P2 0.00143 -0.00011 -0.00086
S1 0.00320 0.00458 -0.00196
S2 -0.00080 -0.00087 0.00169
S3 0.00021 0.00151 -0.00026
S4 0.00100 0.00023 0.00023
S5 -0.00112 -0.00002 -0.00265
S6 0.00144 0.00092 0.00045
S7 -0.00055 0.00077 -0.00018
S8 0.00057 -0.00069 -0.00028
S9 0.06653 -0.00154 0.07649
S10 -0.00035 -0.00013 0.00102
S11 -0.00716 -0.00645 0.00088
S12 0.00018 -0.00002 0.00069
S13 -0.00104 0.00183 0.01067
S14 -0.00035 0.00044 -0.00049
S15 -0.00145 -0.00432 0.00046
S16 0.00158 -0.00141 -0.00217
S17 -0.00074 0.00683 -0.00920
S18 -0.00042 0.00131 0.00117
S19 0.00120 -0.00288 -0.01223
S20 -0.00083 -0.00004 -0.00038
S21 0.00126 0.00081 0.00111
S22 -0.00062 0.00085 -0.00080
S23 0.00540 -0.00312 -0.00843
S24 -0.00061 0.00013 0.00084
S25 0.00007 0.00033 -0.00117
S26 -0.00041 0.00078 0.00079
S27 0.00049 0.00138 -0.00095
S28 -0.00248 0.00005 -0.00042
S29 0.00000 -0.00014 -0.00014
S30 -0.00030 0.00116 -0.00027
S31 0.00159 -0.00082 -0.00049
S32 0.00011 0.00093 0.00003
Cl1 -0.00035 -0.00051 0.00050
Cl2 -0.00014 -0.00036 0.00060
Cl3 0.00061 -0.00049 0.00209
Cl4 0.00158 -0.00101 0.00028
Cl5 0.00031 0.00011 -0.00056
Cl6 -0.00029 0.00104 0.00139
Cl7 -0.00242 -0.00049 -0.00187
Cl8 0.00006 0.00052 0.00041
Ti1 -0.01245 -0.00865 -0.00543
Ti2 0.00027 0.00060 -0.00151
Ti3 0.00074 0.00088 -0.00295
Ti4 -0.00024 0.00234 0.00042
Ti5 0.00046 -0.00059 0.00149
Ti6 -0.00438 0.00035 0.00013
Ti7 0.00178 -0.00074 -0.00019
Ti8 0.00036 0.00078 0.00173
V1 0.00068 -0.00032 -0.00004
V2 -0.00125 -0.00145 -0.00083
Nb1 -0.00115 -0.00065 -0.00307
Nb2 0.00302 -0.00245 0.00126
Ta1 -0.00084 -0.00189 0.00099
Ta2 -0.05194 0.01046 -0.04916

S10 moved by 0.01500 -0.00025 -0.00019; energy -94052.814139
P1 -0.00078 -0.00055 0.00055
P2 0.00181 -0.00093 -0.00148
S1 0.00049 0.00071 -0.00095
S2 -0.00404 -0.00221 0.00264
S3 -0.00025 0.00206 -0.00118
S4 0.00039 0.00158 -0.00027
S5 -0.00103 -0.00050 -0.00015
S6 0.00424 -0.00038 -0.00087
S7 -0.00134 0.00121 -0.00037
S8 -0.00164 -0.00557 0.00103
S9 -0.00021 -0.00050 -0.00124
S10 -0.27246 0.03463 0.03128
S11 -0.00018 -0.00009 -0.00025
S12 0.00347 0.00007 0.00068
S13 0.00071 0.00094 0.00038
S14 0.18585 -0.06069 -0.05271
S15 0.00326 -0.00501 -0.00051
S16 0.00038 -0.00087 -0.00203
S17 -0.00025 -0.00094 -0.00006
S18 -0.00299 0.00188 -0.00015
S19 0.00025 -0.00025 -0.00056
S20 -0.00133 -0.00053 0.00127
S21 0.00006 0.00067 -0.00010
S22 0.00187 -0.00089 -0.00229
S23 -0.00001 0.00067 -0.00155
S24 -0.00024 -0.00013 0.00080
S25 -0.00020 -0.00005 -0.00031
S26 -0.00031 0.00101 0.00125
S27 0.00057 0.00076 0.00150
S28 -0.00007 -0.00018 -0.00008
S29 0.00022 -0.00106 0.00073
S30 0.00017 0.00091 -0.00048
S31 0.00123 -0.00074 -0.00059
S32 -0.00226 0.00163 -0.00511
Cl1 -0.00072 0.00043 -0.00132
Cl2 -0.00044 -0.00053 0.00060
Cl3 0.00002 -0.00029 0.00128
Cl4 0.00364 0.00123 0.00022
Cl5 0.00027 -0.00006 0.00050
Cl6 0.00350 0.00073 0.00276
Cl7 -0.00064 -0.00028 0.00171
Cl8 0.00022 0.00025 -0.00009
Ti1 -0.00164 -0.00139 0.00162
Ti2 0.04026 0.03262 -0.00883
Ti3 0.00084 0.00146 0.00094
Ti4 0.00108 0.00219 0.00168
Ti5 -0.00031 0.00109 -0.00140
Ti6 -0.00287 0.00005 0.00015
Ti7 0.04097 -0.00350 0.03241
Ti8 -0.00037 0.00344 -0.00056
V1 0.00068 -0.00009 0.00014
V2 -0.00234 0.00028 0.00082
Nb1 -0.00172 -0.00064 -0.00097
Nb2 0.00136 -0.00084 0.00076
Ta1 0.00130 -0.00166 -0.00192
Ta2 0.00151 -0.00118 0.00065

S10 moved by -0.01500 0.00025 0.00019; energy -94052.814081
P1 -0.00171 0.00111 0.00265
P2 0.00090 0.00139 -0.00014
S1 0.00075 0.00016 -0.00071
S2 0.00227 0.00122 0.00024
S3 -0.00082 -0.00182 -0.00082
S4 0.00203 -0.00136 0.00092
S5 -0.00110 -0.00117 0.00036
S6 -0.00103 0.00213 0.00150
S7 0.00022 0.00041 0.00051
S8 0.00316 0.00475 -0.00216
S9 -0.00127 -0.00060 -0.00041
S10 0.28620 -0.03852 -0.03247
S11 -0.00002 -0.00077 -0.00029
S12 -0.00373 -0.00032 0.00056
S13 0.00177 -0.00075 -0.00064
S14 -0.19906 0.06589 0.05594
S15 -0.00310 -0.00043 0.00178
S16 -0.00006 -0.00085 -0.00208
S17 -0.00136 -0.00017 -0.00031
S18 0.00325 0.00027 0.00339
S19 0.00040 -0.00039 -0.00121
S20 0.00034 0.00009 -0.00159
S21 0.00116 -0.00064 -0.00160
S22 -0.00334 0.00193 -0.00025
S23 -0.00001 0.00030 -0.00186
S24 -0.00066 -0.00019 0.00083
S25 0.00003 0.00009 -0.00085
S26 -0.00004 0.00059 0.00087
S27 -0.00039 0.00094 -0.00195
S28 0.00005 0.00056 0.00050
S29 0.00018 -0.00063 0.00000
S30 -0.00038 0.00080 -0.00061
S31 0.00101 -0.00079 -0.00062
S32 0.00256 0.00001 0.00556
Cl1 -0.00063 -0.00069 -0.00053
Cl2 -0.00046 -0.00015 0.00068
Cl3 0.00061 -0.00098 0.00231
Cl4 -0.00280 -0.00246 0.00040
Cl5 0.00018 0.00063 -0.00080
Cl6 -0.00336 0.00079 -0.00047
Cl7 -0.00024 0.00038 0.00103
Cl8 0.00021 0.00040 0.00029
Ti1 -0.00125 0.00163 -0.00068
Ti2 -0.03972 -0.03428 0.00823
Ti3 0.00086 0.00141 -0.00642
Ti4 0.00120 0.00280 0.00105
Ti5 0.00012 -0.00061 0.00201
Ti6 -0.00278 -0.00047 0.00082
Ti7 -0.03816 0.00309 -0.03552
Ti8 0.00102 -0.00210 0.00171
V1 0.00114 -0.00059 -0.00031
V2 -0.00087 -0.00167 -0.00104
Nb1 -0.00235 -0.00164 -0.00195
Nb2 0.00081 -0.00197 0.00017
Ta1 -0.00249 0.00281 0.00204
Ta2 0.00079 0.00038 0.00189

S10 moved by 0.00502 0.01413 -0.00019; energy -94052.815661
P1 -0.00167 0.00341 0.00075
P2 0.00122 0.00116 0.00142
S1 0.00033 0.00067 -0.00081
S2 -0.00042 0.00272 0.00039
S3 -0.00230 0.00264 -0.00096
S4 0.00066 0.00167 -0.00012
S5 -0.00073 -0.00071 0.00030
S6 0.00297 0.00060 0.00199
S7 -0.00248 0.00155 0.00079
S8 0.00240 0.00344 -0.00158
S9 -0.00100 -0.00026 -0.00071
S10 -0.06050 -0.05557 0.00905
S11 -0.00029 -0.00038 -0.00037
S12 0.00644 0.00104 0.00162
S13 0.00109 -0.00070 -0.00056
S14 0.01151 -0.00006 -0.00087
S15 -0.00158 -0.00258 0.00109
S16 0.00051 -0.00096 -0.00125
S17 -0.00109 -0.00042 -0.00008
S18 -0.00175 0.00634 -0.00517
S19 0.00010 -0.00045 -0.00094
S20 -0.00062 0.00050 -0.00168
S21 0.00062 -0.00012 -0.00115
S22 0.00103 0.00081 0.00001
S23 0.00002 0.00045 -0.00183
S24 -0.00063 -0.00057 0.00061
S25 -0.00028 -0.00011 -0.00051
S26 -0.00023 0.00125 0.00062
S27 -0.00282 0.00097 0.00046
S28 0.00005 0.00124 -0.00115
S29 0.00023 -0.00086 0.00043
S30 -0.00003 0.00109 -0.00043
S31 0.00123 -0.00085 -0.00095
S32 0.00170 -0.00065 0.00096
Cl1 -0.00059 -0.00011 -0.00100
Cl2 -0.00044 -0.00060 0.00050
Cl3 0.00034 -0.00054 0.00172
Cl4 0.00321 0.00292 0.00013
Cl5 -0.00001 0.00019 -0.00015
Cl6 0.00065 0.00061 0.00232
Cl7 -0.00049 -0.00012 0.00129
Cl8 0.00015 0.00036 -0.00025
Ti1 -0.00092 -0.00011 0.00055
Ti2 0.03270 0.02285 -0.00371
Ti3 0.00084 0.00145 -0.00234
Ti4 0.00118 0.00233 0.00171
Ti5 0.00041 0.00039 0.00094
Ti6 -0.00284 -0.00005 0.00065
Ti7 0.00982 0.00857 -0.00473
Ti8 0.00205 0.00033 0.00027
V1 0.00111 -0.00023 0.00094
V2 -0.00118 -0.00032 0.00018
Nb1 -0.00241 -0.00284 -0.00089
Nb2 0.00184 -0.00324 0.00132
Ta1 -0.00027 0.00200 -0.00086
Ta2 0.00120 -0.00019 0.00196

S10 moved by -0.00502 -0.01413 0.00019; energy -94052.815647
P1 -0.00089 -0.00273 0.00258
P2 0.00154 -0.00070 -0.00314
S1 0.00090 0.00025 -0.00084
S2 -0.00123 -0.00385 0.00276
S3 0.00105 -0.00233 -0.00104
S4 0.00167 -0.00175 0.00086
S5 -0.00137 -0.00102 -0.00007
S6 0.00022 0.00109 -0.00116
S7 0.00157 0.00002 -0.00072
S8 -0.00055 -0.00441 0.00024
S9 -0.00048 -0.00082 -0.00091
S10 0.06008 0.05899 -0.00780
S11 0.00007 -0.00045 -0.00019
S12 -0.00683 -0.00109 -0.00077
S13 0.00138 0.00096 0.00028
S14 -0.01028 0.00044 -0.00120
S15 0.00183 -0.00282 0.00019
S16 -0.00018 -0.00078 -0.00289
S17 -0.00048 -0.00068 -0.00027
S18 0.00185 -0.00431 0.00835
S19 0.00058 -0.00021 -0.00078
S20 -0.00042 -0.00099 0.00173
S21 0.00062 0.00017 -0.00046
S22 -0.00242 -0.00005 -0.00248
S23 -0.00003 0.00051 -0.00156
S24 -0.00027 0.00023 0.00104
S25 0.00013 0.00019 -0.00063
S26 -0.00014 0.00029 0.00153
S27 0.00337 0.00076 -0.00105
S28 -0.00008 -0.00093 0.00163
S29 0.00015 -0.00079 0.00025
S30 -0.00019 0.00059 -0.00062
S31 0.00106 -0.00070 -0.00024
S32 -0.00164 0.00255 -0.00045
Cl1 -0.00075 -0.00020 -0.00087
Cl2 -0.00046 -0.00012 0.00077
Cl3 0.00027 -0.00071 0.00194
Cl4 -0.00233 -0.00412 0.00043
Cl5 0.00046 0.00035 -0.00016
Cl6 -0.00058 0.00092 -0.00009
Cl7 -0.00038 0.00022 0.00144
Cl8 0.00032 0.00027 0.00044
Ti1 -0.00190 0.00039 0.00042
Ti2 -0.03385 -0.02622 0.00373
Ti3 0.00087 0.00140 -0.00335
Ti4 0.00106 0.00266 0.00099
Ti5 -0.00064 0.00009 -0.00036
Ti6 -0.00284 -0.00034 0.00030
Ti7 -0.00583 -0.00953 0.00390
Ti8 -0.00140 0.00093 0.00092
V1 0.00071 -0.00052 -0.00117
V2 -0.00200 -0.00109 -0.00039
Nb1 -0.00166 0.00081 -0.00220
Nb2 0.00035 0.00065 -0.00053
Ta1 -0.00103 -0.00087 0.00109
Ta2 0.00104 -0.00064 0.00049

S10 moved by 0.00506 0.00205 0.01397; energy -94052.815684
P1 -0.00141 0.00264 0.00222
P2 0.00091 -0.00006 0.00256
S1 0.00037 0.00049 -0.00106
S2 -0.00281 -0.00637 0.00778
S3 -0.00336 0.00097 -0.00113
S4 0.00113 -0.00127 0.00123
S5 -0.00100 -0.00077 0.00013
S6 0.00349 0.00230 0.00032
S7 -0.00268 0.00193 0.00058
S8 0.00227 0.00012 -0.00215
S9 -0.00105 -0.00048 -0.00072
S10 -0.06047 -0.00112 -0.05398
S11 -0.00033 -0.00049 -0.00038
S12 0.00645 0.00109 0.00148
S13 0.00133 -0.00010 -0.00023
S14 0.01171 -0.00045 -0.00028
S15 -0.00163 -0.00194 0.00035
S16 -0.00004 -0.00111 -0.00248
S17 -0.00101 -0.00045 0.00018
S18 0.00060 0.00053 0.00482
S19 0.00016 -0.00042 -0.00083
S20 -0.00112 -0.00026 0.00130
S21 0.00026 -0.00057 -0.00176
S22 0.00053 0.00224 -0.00184
S23 0.00002 0.00037 -0.00172
S24 -0.00008 0.00060 0.00058
S25 -0.00029 0.00020 -0.00038
S26 -0.00026 0.00048 0.00159
S27 -0.00169 0.00143 0.00206
S28 0.00006 -0.00093 0.00141
S29 0.00054 -0.00075 0.00052
S30 0.00003 0.00105 -0.00038
S31 0.00123 -0.00111 -0.00064
S32 0.00177 0.00048 0.00436
Cl1 -0.00086 -0.00012 -0.00103
Cl2 -0.00050 -0.00066 0.00075
Cl3 0.00025 -0.00063 0.00161
Cl4 0.00088 0.00058 -0.00006
Cl5 0.00030 0.00018 -0.00013
Cl6 0.00314 0.00115 0.00455
Cl7 -0.00043 -0.00006 0.00142
Cl8 0.00022 0.00013 -0.00014
Ti1 -0.00089 0.00071 0.00051
Ti2 0.00867 -0.00245 0.00885
Ti3 0.00240 0.00060 -0.00233
Ti4 0.00112 0.00263 0.00152
Ti5 0.00018 0.00029 0.00003
Ti6 -0.00280 0.00009 0.00029
Ti7 0.03370 -0.00003 0.02098
Ti8 0.00073 0.00072 0.00136
V1 0.00109 0.00068 -0.00015
V2 -0.00119 -0.00026 0.00015
Nb1 -0.00132 -0.00071 -0.00343
Nb2 0.00066 -0.00125 -0.00129
Ta1 -0.00019 -0.00027 0.00161
Ta2 0.00121 0.00038 0.00133

S10 moved by -0.00506 -0.00205 -0.01397; energy -94052.815639
P1 -0.00103 -0.00218 0.00098
P2 0.00174 0.00068 -0.00410
S1 0.00090 0.00041 -0.00056
S2 0.00088 0.00529 -0.00503
S3 0.00269 -0.00088 -0.00080
S4 0.00124 0.00186 -0.00070
S5 -0.00114 -0.00095 0.00010
S6 -0.00021 -0.00054 0.00003
S7 0.00177 -0.00042 -0.00039
S8 -0.00102 -0.00082 0.00128
S9 -0.00039 -0.00060 -0.00092
S10 0.05998 0.00074 0.05946
S11 0.00015 -0.00031 -0.00019
S12 -0.00684 -0.00168 0.00002
S13 0.00115 0.00036 -0.00006
S14 -0.01053 -0.00034 -0.00044
S15 0.00189 -0.00350 0.00100
S16 0.00036 -0.00059 -0.00166
S17 -0.00061 -0.00064 -0.00052
S18 -0.00025 0.00186 -0.00175
S19 0.00048 -0.00022 -0.00092
S20 0.00004 -0.00014 -0.00191
S21 0.00096 0.00063 0.00016
S22 -0.00202 -0.00104 -0.00079
S23 -0.00003 0.00062 -0.00169
S24 -0.00081 -0.00094 0.00104
S25 0.00010 -0.00013 -0.00076
S26 -0.00011 0.00114 0.00046
S27 0.00169 0.00027 -0.00245
S28 -0.00009 0.00137 -0.00108
S29 -0.00011 -0.00091 0.00016
S30 -0.00025 0.00069 -0.00074
S31 0.00106 -0.00043 -0.00056
S32 -0.00115 0.00093 -0.00402
Cl1 -0.00048 -0.00016 -0.00085
Cl2 -0.00038 -0.00003 0.00052
Cl3 0.00039 -0.00065 0.00200
Cl4 -0.00008 -0.00188 0.00069
Cl5 0.00014 0.00036 -0.00021
Cl6 -0.00298 0.00033 -0.00219
Cl7 -0.00048 0.00023 0.00136
Cl8 0.00022 0.00049 0.00031
Ti1 -0.00206 -0.00050 0.00044
Ti2 -0.00691 0.00303 -0.01036
Ti3 -0.00067 0.00236 -0.00335
Ti4 0.00112 0.00235 0.00123
Ti5 -0.00030 0.00021 0.00060
Ti6 -0.00288 -0.00054 0.00068
Ti7 -0.03247 -0.00006 -0.02571
Ti8 -0.00010 0.00048 -0.00027
V1 0.00073 -0.00143 -0.00009
V2 -0.00200 -0.00113 -0.00039
Nb1 -0.00274 -0.00165 0.00075
Nb2 0.00152 -0.00168 0.00246
Ta1 -0.00110 0.00153 -0.00154
Ta2 0.00103 -0.00127 0.00120

S11 moved by 0.01500 -0.00025 -0.00019; energy -94052.814807
P1 -0.00245 0.00113 0.00158
P2 0.00161 0.00110 -0.00046
S1 0.00030 -0.00017 -0.00081
S2 -0.00103 0.00161 -0.00049
S3 -0.00166 0.00032 -0.00182
S4 0.00936 -0.00263 -0.00994
S5 -0.00165 -0.00084 0.00159
S6 0.00522 0.00723 -0.00028
S7 -0.00048 0.00057 0.00042
S8 0.00140 0.00114 -0.00111
S9 0.00294 0.00578 0.00440
S10 -0.00063 -0.00013 0.00090
S11 -0.18774 -0.00033 0.01037
S12 -0.00020 -0.00017 0.00035
S13 0.00271 -0.00133 -0.00018
S14 -0.00043 0.00011 -0.00068
S15 0.00036 -0.00297 0.00064
S16 0.00262 -0.00533 -0.00623
S17 -0.00323 -0.00082 0.00040
S18 0.00002 0.00074 0.00196
S19 -0.00063 -0.00124 -0.00140
S20 -0.00058 -0.00107 0.00072
S21 0.00037 0.00696 -0.00152
S22 -0.00077 0.00010 -0.00116
S23 0.01413 0.00727 -0.01115
S24 0.00014 -0.00051 0.00073
S25 -0.00036 -0.00010 -0.00075
S26 0.00029 -0.00064 0.00265
S27 -0.00032 0.00077 -0.00047
S28 0.00712 -0.01533 0.00416
S29 0.00011 -0.00071 0.00047
S30 0.00667 0.00001 0.00648
S31 -0.00067 0.00033 -0.00369
S32 0.00035 0.00051 0.00003
Cl1 0.01068 -0.00684 0.00427
Cl2 0.00001 -0.00072 -0.00004
Cl3 -0.00066 -0.00149 0.00223
Cl4 0.00045 -0.00086 0.00008
Cl5 0.00014 0.00062 -0.00069
Cl6 0.00012 0.00023 0.00104
Cl7 -0.00021 -0.00009 0.00057
Cl8 0.00370 -0.00325 -0.00188
Ti1 0.00938 0.00194 0.01030
Ti2 0.00242 -0.00116 0.00026
Ti3 0.00160 0.00326 -0.00383
Ti4 0.03285 -0.01128 -0.01158
Ti5 0.00060 0.00042 0.00119
Ti6 -0.00233 -0.00140 0.00264
Ti7 0.00208 -0.00024 -0.00060
Ti8 0.00017 0.00075 0.00090
V1 0.00097 0.00013 0.00121
V2 -0.00143 -0.00012 0.00027
Nb1 0.05679 -0.00260 0.00277
Nb2 0.00130 0.00089 -0.00243
Ta1 0.00026 0.00169 0.00064
Ta2 0.02820 0.01874 -0.00309

S11 moved by -0.01500 0.00025 0.00019; energy -94052.814827
P1 0.00004 -0.00057 0.00162
P2 0.00112 -0.00064 -0.00119
S1 0.00095 0.00100 -0.00081
S2 -0.00074 -0.00254 0.00325
S3 0.00071 -0.00018 -0.00011
S4 -0.00692 0.00290 0.01042
S5 -0.00047 -0.00082 -0.00137
S6 -0.00189 -0.00532 0.00086
S7 -0.00048 0.00097 -0.00031
S8 0.00008 -0.00201 0.00002
S9 -0.00459 -0.00696 -0.00619
S10 -0.00046 0.00021 0.00130
S11 0.18402 -0.00114 -0.01194
S12 -0.00002 -0.00005 0.00092
S13 -0.00015 0.00169 0.00007
S14 -0.00013 0.00000 -0.00046
S15 -0.00019 -0.00246 0.00063
S16 -0.00226 0.00358 0.00199
S17 0.00173 -0.00014 -0.00083
S18 0.00020 0.00138 0.00126
S19 0.00128 0.00069 -0.00044
S20 -0.00046 0.00060 -0.00092
S21 0.00092 -0.00703 -0.00015
S22 -0.00068 0.00086 -0.00142
S23 -0.01438 -0.00641 0.00786
S24 -0.00103 0.00019 0.00091
S25 0.00019 0.00017 -0.00041
S26 -0.00058 0.00215 -0.00043
S27 0.00062 0.00095 -0.00006
S28 -0.00706 0.01549 -0.00361
S29 0.00030 -0.00096 0.00024
S30 -0.00673 0.00173 -0.00728
S31 0.00293 -0.00187 0.00240
S32 -0.00010 0.00117 0.00034
Cl1 -0.01228 0.00669 -0.00625
Cl2 -0.00089 0.00002 0.00131
Cl3 0.00131 0.00013 0.00137
Cl4 0.00033 -0.00045 0.00054
Cl5 0.00032 -0.00005 0.00035
Cl6 -0.00005 0.00127 0.00118
Cl7 -0.00068 0.00021 0.00214
Cl8 -0.00328 0.00392 0.00208
Ti1 -0.01225 -0.00164 -0.00966
Ti2 -0.00082 0.00127 -0.00153
Ti3 0.00005 -0.00033 -0.00179
Ti4 -0.03218 0.01753 0.01558
Ti5 -0.00076 0.00004 -0.00058
Ti6 -0.00332 0.00096 -0.00159
Ti7 0.00178 -0.00058 -0.00066
Ti8 0.00049 0.00051 0.00032
V1 0.00082 -0.00080 -0.00139
V2 -0.00175 -0.00129 -0.00050
Nb1 -0.05607 0.00003 -0.00583
Nb2 0.00092 -0.00359 0.00329
Ta1 -0.00150 -0.00046 -0.00048
Ta2 -0.02592 -0.02006 0.00586

S11 moved by 0.00502 0.01413 -0.00019; energy -94052.814868
P1 -0.00153 -0.00040 0.00132
P2 0.00188 -0.00070 -0.00119
S1 0.00027 -0.00066 -0.00059
S2 0.00190 -0.00003 0.00108
S3 -0.00176 0.00294 -0.00699
S4 0.00282 -0.00169 -0.00087
S5 -0.00119 -0.00153 0.00025
S6 0.01159 0.00353 -0.00075
S7 -0.00052 0.00104 -0.00021
S8 0.00029 0.00034 -0.00016
S9 0.00012 0.00408 0.00696
S10 -0.00024 0.00006 0.00098
S11 -0.06401 -0.16594 -0.01025
S12 -0.00025 -0.00004 0.00054
S13 0.00720 0.00631 0.00838
S14 -0.00063 0.00043 -0.00030
S15 0.00010 -0.00230 0.00051
S16 0.00155 -0.00392 -0.00389
S17 0.00340 0.00919 -0.00393
S18 0.00004 0.00114 0.00137
S19 -0.00057 0.00518 -0.00906
S20 -0.00123 -0.00018 0.00046
S21 0.00305 0.00520 -0.00293
S22 -0.00094 0.00028 -0.00083
S23 0.00924 -0.00160 -0.00599
S24 -0.00065 -0.00001 0.00059
S25 -0.00017 0.00071 -0.00123
S26 0.00067 0.00045 0.00118
S27 -0.00009 0.00156 -0.00167
S28 -0.01033 0.01099 0.00045
S29 0.00014 -0.00028 -0.00016
S30 0.00288 -0.00174 0.00144
S31 -0.00098 -0.00224 0.00421
S32 0.00009 0.00111 -0.00007
Cl1 -0.00123 -0.00026 -0.00209
Cl2 -0.00084 -0.00039 0.00042
Cl3 -0.00236 0.00675 0.00246
Cl4 0.00015 -0.00069 0.00042
Cl5 0.00044 -0.00036 -0.00064
Cl6 -0.00033 0.00101 0.00128
Cl7 -0.00011 -0.00072 0.00126
Cl8 -0.00101 -0.00066 0.00000
Ti1 0.00410 0.01093 0.00668
Ti2 0.00094 -0.00079 0.00042
Ti3 0.00155 0.00042 -0.00208
Ti4 -0.00053 0.01468 0.00593
Ti5 0.00059 -0.00055 0.00194
Ti6 -0.00187 0.00304 0.00062
Ti7 0.00191 -0.00067 -0.00061
Ti8 0.00070 0.00071 0.00093
V1 0.00147 -0.00091 -0.00002
V2 -0.00120 -0.00028 -0.00103
Nb1 0.01347 0.02089 0.00267
Nb2 0.00178 0.00047 0.00049
Ta1 0.00054 0.00014 0.00352
Ta2 0.01972 0.07595 -0.00129

S11 moved by -0.00502 -0.01413 0.00019; energy -94052.814842
P1 -0.00094 0.00088 0.00186
P2 0.00083 0.00117 -0.00046
S1 0.00097 0.00163 -0.00097
S2 -0.00354 -0.00097 0.00180
S3 0.00071 -0.00274 0.00502
S4 -0.00066 0.00196 0.00162
S5 -0.00090 -0.00029 0.00009
S6 -0.00801 -0.00169 0.00139
S7 -0.00048 0.00054 0.00018
S8 0.00125 -0.00125 -0.00097
S9 -0.00171 -0.00521 -0.00875
S10 -0.00083 0.00027 0.00145
S11 0.06587 0.17252 0.00861
S12 0.00001 -0.00024 0.00070
S13 -0.00480 -0.00617 -0.00902
S14 0.00034 -0.00019 -0.00069
S15 -0.00026 -0.00296 0.00050
S16 -0.00126 0.00222 -0.00023
S17 -0.00518 -0.01046 0.00371
S18 0.00023 0.00106 0.00183
S19 0.00124 -0.00596 0.00756
S20 0.00012 -0.00027 -0.00076
S21 -0.00183 -0.00538 0.00139
S22 -0.00051 0.00075 -0.00174
S23 -0.00949 0.00258 0.00255
S24 -0.00024 -0.00031 0.00106
S25 -0.00005 -0.00055 0.00012
S26 -0.00100 0.00114 0.00093
S27 0.00028 0.00017 0.00103
S28 0.01040 -0.01086 0.00005
S29 0.00031 -0.00133 0.00077
S30 -0.00311 0.00341 -0.00256
S31 0.00291 0.00078 -0.00553
S32 0.00026 0.00050 0.00043
Cl1 0.00001 -0.00017 0.00020
Cl2 -0.00006 -0.00024 0.00090
Cl3 0.00287 -0.00782 0.00110
Cl4 0.00045 -0.00051 0.00044
Cl5 0.00010 0.00084 0.00025
Cl6 0.00044 0.00045 0.00097
Cl7 -0.00077 0.00074 0.00126
Cl8 0.00141 0.00133 0.00029
Ti1 -0.00687 -0.01079 -0.00571
Ti2 0.00047 0.00053 -0.00160
Ti3 0.00007 0.00233 -0.00336
Ti4 0.00298 -0.00999 -0.00302
Ti5 -0.00061 0.00099 -0.00136
Ti6 -0.00360 -0.00349 0.00046
Ti7 0.00178 -0.00007 -0.00109
Ti8 0.00049 0.00049 0.00043
V1 0.00028 0.00028 -0.00010
V2 -0.00205 -0.00108 0.00087
Nb1 -0.01730 -0.02303 -0.00557
Nb2 0.00038 -0.00322 0.00045
Ta1 -0.00178 0.00102 -0.00341
Ta2 -0.01956 -0.08337 0.00458

S11 moved by 0.00506 0.00205 0.01397; energy -94052.815313
P1 0.00041 -0.00190 0.00254
P2 0.00119 0.00007 -0.00083
S1 0.00251 -0.00137 0.00115
S2 -0.00065 -0.00012 0.00079
S3 -0.00077 -0.00262 0.00173
S4 -0.00998 0.00450 0.00499
S5 -0.00203 -0.00047 0.00172
S6 0.00319 0.00248 -0.00118
S7 -0.00047 0.00054 -0.00013
S8 0.00060 -0.00101 0.00005
S9 -0.00025 0.00361 0.00071
S10 -0.00051 -0.00014 0.00091
S11 -0.05401 -0.03996 -0.10224
S12 -0.00030 0.00009 0.00076
S13 0.00407 0.00605 0.00432
S14 -0.00049 0.00027 -0.00050
S15 0.00028 -0.00276 0.00044
S16 0.00183 -0.00285 -0.00496
S17 0.00043 0.00119 0.00033
S18 0.00047 0.00091 0.00186
S19 -0.00087 -0.01095 0.00678
S20 -0.00015 -0.00035 -0.00019
S21 0.00107 0.00105 -0.00059
S22 -0.00107 0.00055 -0.00128
S23 -0.00036 -0.00040 -0.00397
S24 -0.00046 -0.00026 0.00082
S25 -0.00050 -0.00081 0.00006
S26 0.00241 0.00015 0.00142
S27 -0.00011 -0.00025 0.00059
S28 0.00183 -0.00156 -0.00248
S29 0.00038 -0.00154 0.00047
S30 0.00996 0.00009 0.00260
S31 -0.00173 0.00104 0.00653
S32 0.00014 0.00093 0.00053
Cl1 0.00562 -0.00349 0.00001
Cl2 -0.00113 -0.00030 0.00067
Cl3 -0.00030 0.00157 0.00129
Cl4 0.00024 -0.00061 0.00027
Cl5 0.00004 -0.00008 0.00012
Cl6 0.00011 0.00057 0.00098
Cl7 -0.00066 0.00027 0.00206
Cl8 -0.00139 0.00063 0.00068
Ti1 0.01184 0.00155 0.04200
Ti2 0.00042 0.00019 0.00018
Ti3 0.00116 0.00199 -0.00192
Ti4 -0.00203 0.01086 0.00876
Ti5 0.00127 0.00194 0.00207
Ti6 -0.00132 0.00054 0.00004
Ti7 0.00231 -0.00040 -0.00117
Ti8 0.00033 0.00082 0.00027
V1 0.00166 -0.00109 -0.00051
V2 -0.00183 -0.00041 0.00018
Nb1 0.01754 0.00335 0.01892
Nb2 -0.00048 -0.00037 0.00047
Ta1 0.00026 0.00459 -0.00217
Ta2 0.01033 0.02365 0.00299

S11 moved by -0.00506 -0.00205 -0.01397; energy -94052.815309
P1 -0.00288 0.00246 0.00063
P2 0.00155 0.00039 -0.00082
S1 -0.00132 0.00233 -0.00288
S2 -0.00113 -0.00091 0.00207
S3 -0.00014 0.00281 -0.00368
S4 0.01246 -0.00422 -0.00446
S5 -0.00009 -0.00125 -0.00156
S6 0.00003 -0.00082 0.00172
S7 -0.00049 0.00100 0.00024
S8 0.00085 0.00014 -0.00112
S9 -0.00131 -0.00476 -0.00233
S10 -0.00057 0.00023 0.00131
S11 0.05426 0.03876 0.10489
S12 0.00008 -0.00031 0.00050
S13 -0.00154 -0.00595 -0.00467
S14 -0.00005 -0.00016 -0.00064
S15 -0.00011 -0.00266 0.00083
S16 -0.00153 0.00114 0.00085
S17 -0.00201 -0.00224 -0.00073
S18 -0.00024 0.00122 0.00136
S19 0.00153 0.01013 -0.00839
S20 -0.00089 -0.00008 -0.00005
S21 0.00019 -0.00097 -0.00109
S22 -0.00037 0.00043 -0.00131
S23 0.00046 0.00137 0.00049
S24 -0.00045 -0.00006 0.00082
S25 0.00033 0.00090 -0.00123
S26 -0.00267 0.00140 0.00074
S27 0.00042 0.00198 -0.00112
S28 -0.00194 0.00206 0.00286
S29 0.00003 -0.00013 0.00023
S30 -0.00986 0.00166 -0.00356
S31 0.00385 -0.00244 -0.00757
S32 0.00010 0.00076 -0.00016
Cl1 -0.00708 0.00325 -0.00191
Cl2 0.00023 -0.00040 0.00060
Cl3 0.00093 -0.00285 0.00231
Cl4 0.00054 -0.00069 0.00034
Cl5 0.00042 0.00065 -0.00046
Cl6 -0.00004 0.00093 0.00124
Cl7 -0.00022 -0.00015 0.00064
Cl8 0.00184 0.00000 -0.00047
Ti1 -0.01582 -0.00129 -0.04443
Ti2 0.00115 -0.00009 -0.00149
Ti3 0.00050 0.00092 -0.00369
Ti4 0.00441 -0.00595 -0.00624
Ti5 -0.00145 -0.00145 -0.00143
Ti6 -0.00435 -0.00100 0.00100
Ti7 0.00153 -0.00042 -0.00008
Ti8 0.00034 0.00044 0.00094
V1 0.00015 0.00039 0.00036
V2 -0.00136 -0.00100 -0.00042
Nb1 -0.02145 -0.00556 -0.02182
Nb2 0.00267 -0.00243 0.00051
Ta1 -0.00155 -0.00347 0.00235
Ta2 -0.00790 -0.02408 -0.00012

S12 moved by 0.01500 -0.00025 -0.00019; energy -94052.814873
P1 0.00168 0.00326 0.00041
P2 0.00439 -0.00052 0.00237
S1 0.00091 0.00310 -0.00170
S2 -0.00120 -0.00081 0.00112
S3 0.00734 -0.00091 -0.01653
S4 0.00028 0.00032 -0.00020
S5 0.00374 0.00500 -0.00086
S6 0.00125 0.00048 0.00252
S7 0.00157 -0.00381 -0.00410
S8 0.01280 -0.00978 0.00639
S9 -0.00080 -0.00042 -0.00114
S10 0.00328 0.00588 0.00608
S11 -0.00018 -0.00052 -0.00044
S12 -0.17737 0.01203 0.01065
S13 0.00115 0.00030 -0.00006
S14 0.00052 -0.00112 -0.00161
S15 -0.00013 -0.00305 0.00023
S16 -0.00031 -0.00147 -0.00108
S17 -0.00088 -0.00082 -0.00005
S18 -0.00020 0.00064 0.00141
S19 0.00025 -0.00047 -0.00098
S20 -0.00146 -0.00073 0.00021
S21 0.00054 0.00013 -0.00066
S22 -0.00107 0.00261 -0.00206
S23 0.00000 0.00035 -0.00181
S24 -0.00092 0.00073 0.00005
S25 0.00021 -0.00035 0.00210
S26 -0.00009 0.00067 0.00096
S27 0.00881 -0.01432 0.00076
S28 -0.00022 0.00013 0.00018
S29 0.00541 -0.00091 0.00628
S30 -0.00054 0.00082 -0.00058
S31 0.00138 -0.00261 -0.00214
S32 0.01232 0.00638 -0.01027
Cl1 -0.00022 0.00008 -0.00141
Cl2 -0.00139 -0.00051 0.00103
Cl3 0.00018 -0.00054 0.00100
Cl4 0.00102 -0.00107 0.00001
Cl5 0.00071 -0.00016 0.00014
Cl6 0.00069 0.00024 0.00056
Cl7 -0.00051 -0.00052 0.00160
Cl8 -0.00072 0.00067 -0.00011
Ti1 -0.00119 -0.00072 0.00141
Ti2 0.01699 0.00291 0.00968
Ti3 0.00067 0.00264 -0.00089
Ti4 0.00119 0.00249 0.00287
Ti5 0.00023 0.00095 -0.00063
Ti6 -0.00279 0.00125 0.00023
Ti7 0.01803 0.01006 0.00073
Ti8 -0.00023 0.00128 0.00143
V1 0.03294 -0.01538 -0.01290
V2 -0.00162 -0.00033 0.00017
Nb1 -0.00172 -0.00082 -0.00110
Nb2 0.00138 -0.00094 0.00071
Ta1 0.05262 -0.00170 -0.00159
Ta2 0.00133 -0.00013 0.00156

S12 moved by -0.01500 0.00025 0.00019; energy -94052.814856
P1 -0.00413 -0.00277 0.00282
P2 -0.00165 0.00101 -0.00406
S1 0.00029 -0.00232 0.00011
S2 -0.00064 -0.00020 0.00170
S3 -0.00840 0.00108 0.01474
S4 0.00212 -0.00001 0.00081
S5 -0.00598 -0.00685 0.00105
S6 0.00196 0.00121 -0.00187
S7 -0.00260 0.00540 0.00425
S8 -0.01111 0.00873 -0.00736
S9 -0.00067 -0.00068 -0.00052
S10 -0.00422 -0.00561 -0.00372
S11 -0.00001 -0.00032 -0.00011
S12 0.18129 -0.01168 -0.00893
S13 0.00133 -0.00008 -0.00019
S14 -0.00108 0.00119 0.00044
S15 0.00032 -0.00237 0.00104
S16 0.00062 -0.00024 -0.00304
S17 -0.00072 -0.00030 -0.00033
S18 0.00039 0.00145 0.00183
S19 0.00041 -0.00017 -0.00078
S20 0.00045 0.00027 -0.00043
S21 0.00068 -0.00007 -0.00101
S22 -0.00040 -0.00157 -0.00053
S23 -0.00002 0.00062 -0.00159
S24 0.00002 -0.00105 0.00158
S25 -0.00043 0.00046 -0.00336
S26 -0.00027 0.00093 0.00116
S27 -0.00863 0.01623 -0.00130
S28 0.00019 0.00025 0.00023
S29 -0.00513 -0.00082 -0.00573
S30 0.00033 0.00089 -0.00052
S31 0.00083 0.00107 0.00094
S32 -0.01183 -0.00462 0.01045
Cl1 -0.00113 -0.00037 -0.00043
Cl2 0.00046 -0.00012 0.00027
Cl3 0.00045 -0.00074 0.00262
Cl4 -0.00023 -0.00023 0.00061
Cl5 -0.00027 0.00073 -0.00046
Cl6 -0.00062 0.00126 0.00167
Cl7 -0.00037 0.00064 0.00113
Cl8 0.00114 0.00000 0.00037
Ti1 -0.00172 0.00096 -0.00047
Ti2 -0.01551 -0.00292 -0.01087
Ti3 0.00098 0.00026 -0.00470
Ti4 0.00111 0.00249 -0.00018
Ti5 -0.00044 -0.00047 0.00124
Ti6 -0.00284 -0.00170 0.00074
Ti7 -0.01427 -0.01081 -0.00211
Ti8 0.00086 0.00000 -0.00024
V1 -0.02971 0.01357 0.01177
V2 -0.00158 -0.00108 -0.00041
Nb1 -0.00235 -0.00144 -0.00175
Nb2 0.00079 -0.00180 0.00022
Ta1 -0.05899 0.00338 0.00218
Ta2 0.00097 -0.00069 0.00095

S12 moved by 0.00502 0.01413 -0.00019; energy -94052.815225
P1 -0.00026 -0.00026 0.00248
P2 0.00277 -0.00019 0.00019
S1 0.00304 0.00165 -0.00117
S2 -0.00085 -0.00028 0.00103
S3 0.00208 -0.00327 -0.00439
S4 0.00122 0.00331 -0.00585
S5 0.00940 0.00217 -0.00107
S6 0.00155 0.00022 0.00011
S7 0.00098 -0.00285 -0.00207
S8 -0.00082 -0.00235 -0.00102
S9 -0.00045 -0.00041 -0.00115
S10 0.00100 0.00294 0.00395
S11 -0.00018 -0.00031 -0.00015
S12 -0.05182 -0.12204 -0.02014
S13 0.00093 0.00041 -0.00002
S14 0.00105 0.00465 0.00259
S15 -0.00038 -0.00308 0.00070
S16 0.00011 -0.00131 -0.00230
S17 -0.00075 -0.00073 -0.00028
S18 0.00307 0.00486 -0.00245
S19 0.00002 -0.00010 -0.00088
S20 -0.00191 0.00277 -0.00346
S21 0.00053 0.00037 -0.00031
S22 -0.00124 0.00182 -0.00246
S23 -0.00011 0.00080 -0.00162
S24 -0.00052 0.00009 0.00083
S25 -0.00001 -0.00035 0.00046
S26 -0.00041 0.00198 -0.00046
S27 -0.01013 0.01259 0.00026
S28 -0.00023 0.00148 -0.00134
S29 0.00275 -0.00181 0.00204
S30 -0.00010 0.00106 -0.00145
S31 -0.00022 -0.00103 -0.00009
S32 0.00747 0.00289 -0.00497
Cl1 -0.00072 -0.00017 -0.00096
Cl2 -0.00271 0.00422 0.00223
Cl3 0.00024 -0.00089 0.00147
Cl4 0.00039 -0.00041 0.00037
Cl5 0.00008 0.00073 -0.00025
Cl6 0.00082 0.00039 0.00081
Cl7 -0.00116 0.00071 0.00160
Cl8 -0.00060 0.00097 0.00189
Ti1 -0.00204 -0.00107 0.00199
Ti2 0.01031 0.01403 0.01099
Ti3 0.00026 0.00292 -0.00163
Ti4 0.00165 0.00210 0.00101
Ti5 0.00045 0.00132 0.00015
Ti6 -0.00156 -0.00142 -0.00005
Ti7 0.01440 0.04763 0.00675
Ti8 0.00140 0.00105 -0.00083
V1 -0.00276 0.01053 0.00640
V2 -0.00159 -0.00111 0.00006
Nb1 -0.00164 -0.00332 0.00318
Nb2 0.00234 -0.00386 0.00600
Ta1 0.01353 0.02103 0.00150
Ta2 0.00139 -0.00115 0.00173

S12 moved by -0.00502 -0.01413 0.00019; energy -94052.815254
P1 -0.00223 0.00074 0.00073
P2 0.00000 0.00065 -0.00183
S1 -0.00191 -0.00077 -0.00043
S2 -0.00101 -0.00069 0.00175
S3 -0.00287 0.00341 0.00225
S4 0.00115 -0.00305 0.00661
S5 -0.01182 -0.00400 0.00129
S6 0.00168 0.00148 0.00042
S7 -0.00193 0.00436 0.00216
S8 0.00211 0.00156 -0.00006
S9 -0.00102 -0.00068 -0.00052
S10 -0.00195 -0.00290 -0.00158
S11 -0.00002 -0.00050 -0.00043
S12 0.05057 0.11719 0.02216
S13 0.00156 -0.00016 -0.00024
S14 -0.00165 -0.00448 -0.00352
S15 0.00055 -0.00235 0.00057
S16 0.00021 -0.00040 -0.00184
S17 -0.00085 -0.00039 -0.00007
S18 -0.00282 -0.00260 0.00560
S19 0.00064 -0.00055 -0.00085
S20 0.00083 -0.00321 0.00315
S21 0.00071 -0.00031 -0.00132
S22 -0.00014 -0.00081 -0.00016
S23 0.00010 0.00018 -0.00179
S24 -0.00039 -0.00042 0.00081
S25 -0.00019 0.00043 -0.00161
S26 0.00005 -0.00040 0.00258
S27 0.01033 -0.01068 -0.00084
S28 0.00019 -0.00111 0.00176
S29 -0.00231 0.00015 -0.00131
S30 -0.00011 0.00065 0.00037
S31 0.00245 -0.00047 -0.00111
S32 -0.00709 -0.00117 0.00520
Cl1 -0.00060 -0.00014 -0.00091
Cl2 0.00187 -0.00502 -0.00100
Cl3 0.00040 -0.00039 0.00213
Cl4 0.00040 -0.00089 0.00025
Cl5 0.00038 -0.00018 -0.00009
Cl6 -0.00073 0.00109 0.00142
Cl7 0.00028 -0.00058 0.00112
Cl8 0.00104 -0.00032 -0.00168
Ti1 -0.00087 0.00130 -0.00101
Ti2 -0.00863 -0.01387 -0.01251
Ti3 0.00139 0.00004 -0.00396
Ti4 0.00066 0.00287 0.00170
Ti5 -0.00063 -0.00080 0.00046
Ti6 -0.00409 0.00097 0.00103
Ti7 -0.00930 -0.04428 -0.00822
Ti8 -0.00074 0.00023 0.00204
V1 0.00471 -0.01108 -0.00668
V2 -0.00161 -0.00031 -0.00031
Nb1 -0.00244 0.00106 -0.00609
Nb2 -0.00014 0.00114 -0.00508
Ta1 -0.01503 -0.01986 -0.00136
Ta2 0.00089 0.00028 0.00076

S12 moved by 0.00506 0.00205 0.01397; energy -94052.815229
P1 0.00012 0.00122 0.00104
P2 0.00227 0.00096 -0.00147
S1 0.00074 0.00141 -0.00132
S2 0.00217 -0.00399 0.00587
S3 -0.01084 0.00243 0.01078
S4 -0.00024 -0.00273 0.00375
S5 0.00140 0.00065 -0.00118
S6 0.00098 -0.00011 0.00189
S7 0.00069 -0.00157 -0.00337
S8 0.00807 -0.00514 0.00217
S9 -0.00065 -0.00066 -0.00101
S10 0.00092 0.00337 0.00351
S11 -0.00040 -0.00040 -0.00009
S12 -0.05245 -0.03987 -0.11715
S13 0.00106 0.00058 0.00008
S14 0.00116 0.00416 0.00359
S15 -0.00049 -0.00269 0.00017
S16 0.00010 -0.00078 -0.00178
S17 -0.00052 -0.00085 -0.00001
S18 0.00023 0.00070 0.00183
S19 0.00025 -0.00019 -0.00081
S20 -0.00047 -0.00589 0.00384
S21 0.00030 0.00016 -0.00052
S22 -0.00088 0.00023 -0.00193
S23 -0.00012 0.00061 -0.00143
S24 -0.00048 -0.00037 0.00043
S25 0.00236 -0.00011 0.00083
S26 -0.00041 -0.00053 0.00239
S27 0.00258 -0.00273 -0.00299
S28 -0.00024 -0.00120 0.00178
S29 0.01081 -0.00156 0.00348
S30 -0.00014 -0.00004 -0.00017
S31 -0.00022 -0.00030 -0.00099
S32 -0.00128 0.00012 -0.00164
Cl1 -0.00083 -0.00019 -0.00045
Cl2 -0.00127 0.00149 0.00096
Cl3 -0.00030 -0.00040 0.00221
Cl4 0.00105 -0.00086 0.00013
Cl5 0.00017 0.00028 -0.00023
Cl6 0.00010 0.00089 0.00125
Cl7 -0.00045 -0.00021 0.00109
Cl8 -0.00206 0.00270 0.00443
Ti1 -0.00103 0.00010 0.00161
Ti2 0.01365 0.01425 0.04606
Ti3 0.00198 0.00006 -0.00187
Ti4 0.00240 0.00175 0.00027
Ti5 -0.00062 0.00155 -0.00103
Ti6 -0.00232 -0.00063 0.00024
Ti7 0.01152 0.01354 0.01135
Ti8 -0.00020 0.00130 0.00191
V1 -0.00274 0.00774 0.00962
V2 -0.00159 -0.00054 -0.00053
Nb1 -0.00072 0.00409 -0.00472
Nb2 0.00153 0.00297 -0.00225
Ta1 0.01401 0.00520 0.01975
Ta2 0.00139 -0.00004 0.00055

S12 moved by -0.00506 -0.00205 -0.01397; energy -94052.815237
P1 -0.00255 -0.00068 0.00216
P2 0.00044 -0.00049 -0.00022
S1 0.00048 -0.00052 -0.00031
S2 -0.00395 0.00293 -0.00286
S3 0.00981 -0.00230 -0.01255
S4 0.00257 0.00297 -0.00311
S5 -0.00350 -0.00232 0.00142
S6 0.00232 0.00178 -0.00126
S7 -0.00165 0.00310 0.00346
S8 -0.00647 0.00413 -0.00319
S9 -0.00082 -0.00042 -0.00065
S10 -0.00186 -0.00312 -0.00132
S11 0.00020 -0.00043 -0.00048
S12 0.05116 0.03967 0.11371
S13 0.00143 -0.00033 -0.00035
S14 -0.00173 -0.00382 -0.00467
S15 0.00066 -0.00274 0.00109
S16 0.00021 -0.00094 -0.00234
S17 -0.00108 -0.00027 -0.00035
S18 -0.00005 0.00136 0.00145
S19 0.00041 -0.00047 -0.00091
S20 -0.00057 0.00557 -0.00414
S21 0.00094 -0.00011 -0.00112
S22 -0.00057 0.00071 -0.00063
S23 0.00009 0.00036 -0.00198
S24 -0.00042 0.00003 0.00122
S25 -0.00265 0.00022 -0.00201
S26 0.00005 0.00213 -0.00029
S27 -0.00214 0.00429 0.00247
S28 0.00021 0.00159 -0.00139
S29 -0.01069 -0.00014 -0.00290
S30 -0.00007 0.00176 -0.00093
S31 0.00243 -0.00121 -0.00020
S32 0.00138 0.00155 0.00210
Cl1 -0.00050 -0.00012 -0.00141
Cl2 0.00038 -0.00217 0.00032
Cl3 0.00093 -0.00088 0.00140
Cl4 -0.00025 -0.00044 0.00049
Cl5 0.00029 0.00027 -0.00011
Cl6 -0.00002 0.00060 0.00097
Cl7 -0.00043 0.00032 0.00163
Cl8 0.00254 -0.00212 -0.00433
Ti1 -0.00186 0.00013 -0.00063
Ti2 -0.01081 -0.01377 -0.04317
Ti3 -0.00031 0.00285 -0.00372
Ti4 -0.00011 0.00324 0.00243
Ti5 0.00042 -0.00104 0.00162
Ti6 -0.00331 0.00019 0.00073
Ti7 -0.00759 -0.01456 -0.01259
Ti8 0.00085 -0.00002 -0.00066
V1 0.00470 -0.00851 -0.00964
V2 -0.00160 -0.00087 0.00030
Nb1 -0.00333 -0.00636 0.00189
Nb2 0.00063 -0.00578 0.00319
Ta1 -0.01548 -0.00403 -0.01962
Ta2 0.00090 -0.00081 0.00193

S13 moved by 0.01500 -0.00025 -0.00019; energy -94052.814571
P1 -0.00067 0.00106 0.00018
P2 0.00136 0.00030 -0.00072
S1 0.00276 -0.00021 0.00058
S2 -0.00104 0.00002 0.00152
S3 -0.00128 -0.00092 -0.00065
S4 0.00559 0.00537 0.00116
S5 -0.00254 -0.00015 0.00178
S6 0.00205 0.00065 0.00052
S7 -0.00068 0.00071 0.00006
S8 0.00093 -0.00095 -0.00065
S9 0.18380 -0.06847 -0.05536
S10 -0.00109 0.00012 0.00140
S11 0.00145 0.00511 0.00116
S12 -0.00020 -0.00042 0.00051
S13 -0.21617 0.06697 0.06514
S14 0.00055 0.00146 -0.00030
S15 -0.00113 -0.00332 0.00043
S16 0.00263 -0.00260 -0.00248
S17 0.00086 -0.00167 0.00208
S18 -0.00027 0.00119 0.00170
S19 0.00006 0.00024 0.00170
S20 -0.00060 -0.00024 -0.00039
S21 -0.00157 0.00118 0.00043
S22 -0.00016 0.00060 -0.00030
S23 -0.00070 -0.00012 -0.00321
S24 -0.00049 -0.00026 0.00057
S25 -0.00009 -0.00023 -0.00035
S26 -0.00045 0.00096 0.00145
S27 -0.00013 0.00079 0.00002
S28 0.00437 0.00191 0.00873
S29 0.00021 -0.00092 0.00057
S30 0.00073 0.00113 -0.00075
S31 0.00084 -0.00077 -0.00038
S32 0.00025 0.00069 0.00005
Cl1 -0.00059 -0.00169 -0.00189
Cl2 -0.00062 -0.00040 0.00074
Cl3 0.00017 -0.00070 0.00170
Cl4 0.00261 -0.00120 -0.00020
Cl5 0.00006 0.00036 0.00005
Cl6 -0.00004 0.00084 0.00094
Cl7 -0.00131 -0.00004 0.00083
Cl8 0.00023 0.00020 -0.00009
Ti1 0.00560 -0.00213 -0.00196
Ti2 0.00154 -0.00001 -0.00028
Ti3 0.00112 0.00238 -0.00268
Ti4 0.00267 0.00270 0.00160
Ti5 -0.00042 0.00020 0.00005
Ti6 -0.00178 -0.00050 0.00145
Ti7 0.00190 0.00042 -0.00061
Ti8 0.00253 0.00025 0.00013
V1 0.00100 -0.00028 -0.00018
V2 -0.00106 -0.00135 0.00064
Nb1 -0.00420 -0.00087 -0.00053
Nb2 0.00207 -0.00122 0.00102
Ta1 -0.00042 0.00147 -0.00099
Ta2 0.00981 -0.00763 -0.02602

S13 moved by -0.01500 0.00025 0.00019; energy -94052.814475
P1 -0.00181 -0.00047 0.00304
P2 0.00137 0.00017 -0.00092
S1 -0.00158 0.00109 -0.00231
S2 -0.00076 -0.00103 0.00135
S3 0.00035 0.00114 -0.00134
S4 -0.00308 -0.00498 -0.00051
S5 0.00044 -0.00154 -0.00166
S6 0.00118 0.00105 0.00005
S7 -0.00029 0.00085 0.00005
S8 0.00055 0.00006 -0.00044
S9 -0.19750 0.07252 0.05835
S10 0.00001 0.00001 0.00084
S11 -0.00169 -0.00612 -0.00174
S12 -0.00001 0.00020 0.00075
S13 0.23028 -0.07177 -0.06977
S14 -0.00104 -0.00134 -0.00082
S15 0.00134 -0.00205 0.00085
S16 -0.00229 0.00085 -0.00164
S17 -0.00248 0.00060 -0.00255
S18 0.00049 0.00095 0.00152
S19 0.00056 -0.00090 -0.00358
S20 -0.00041 -0.00020 0.00015
S21 0.00280 -0.00110 -0.00213
S22 -0.00129 0.00037 -0.00230
S23 0.00066 0.00108 -0.00023
S24 -0.00041 -0.00006 0.00106
S25 -0.00008 0.00028 -0.00082
S26 0.00009 0.00063 0.00067
S27 0.00041 0.00094 -0.00052
S28 -0.00432 -0.00148 -0.00824
S29 0.00018 -0.00075 0.00014
S30 -0.00094 0.00058 -0.00034
S31 0.00139 -0.00077 -0.00083
S32 0.00002 0.00098 0.00032
Cl1 -0.00077 0.00143 0.00008
Cl2 -0.00028 -0.00029 0.00053
Cl3 0.00047 -0.00057 0.00192
Cl4 -0.00176 -0.00013 0.00080
Cl5 0.00039 0.00022 -0.00036
Cl6 0.00010 0.00067 0.00128
Cl7 0.00045 0.00017 0.00192
Cl8 0.00021 0.00044 0.00029
Ti1 -0.00846 0.00215 0.00297
Ti2 0.00000 0.00003 -0.00096
Ti3 0.00055 0.00047 -0.00294
Ti4 -0.00042 0.00231 0.00109
Ti5 0.00024 0.00027 0.00058
Ti6 -0.00387 0.00008 -0.00048
Ti7 0.00193 -0.00123 -0.00072
Ti8 -0.00184 0.00097 0.00101
V1 0.00081 -0.00042 0.00000
V2 -0.00212 -0.00006 -0.00084
Nb1 0.00017 -0.00138 -0.00234
Nb2 0.00016 -0.00153 -0.00009
Ta1 -0.00082 -0.00030 0.00121
Ta2 -0.00727 0.00685 0.02851

S13 moved by 0.00502 0.01413 -0.00019; energy -94052.815660
P1 -0.00067 0.00062 0.00081
P2 0.00161 -0.00021 -0.00092
S1 0.00028 0.00281 -0.00022
S2 -0.00078 -0.00045 0.00121
S3 0.00092 0.00114 -0.00144
S4 0.00611 0.00450 0.00056
S5 0.00006 -0.00175 -0.00365
S6 0.00143 0.00049 0.00027
S7 -0.00054 0.00098 0.00005
S8 0.00048 -0.00041 -0.00036
S9 0.01033 -0.00806 -0.00450
S10 0.00005 -0.00099 0.00089
S11 -0.00081 0.00828 0.00582
S12 0.00005 0.00000 0.00094
S13 -0.01079 -0.07535 -0.00792
S14 0.00065 0.00577 0.00033
S15 -0.00032 -0.00276 0.00076
S16 0.00083 -0.00153 -0.00205
S17 -0.00346 -0.00176 0.00277
S18 -0.00001 0.00108 0.00132
S19 0.00059 0.00004 -0.00147
S20 -0.00097 -0.00016 -0.00017
S21 0.00097 0.00644 -0.01476
S22 -0.00040 0.00072 -0.00007
S23 0.00052 -0.00077 -0.00101
S24 -0.00056 0.00000 0.00078
S25 0.00036 0.00115 -0.00147
S26 -0.00046 0.00064 0.00109
S27 0.00011 0.00141 -0.00107
S28 0.00131 -0.00068 0.00324
S29 0.00009 -0.00009 0.00006
S30 0.00036 0.00104 -0.00045
S31 0.00090 -0.00105 -0.00027
S32 0.00012 0.00091 0.00000
Cl1 -0.00061 0.00089 -0.00058
Cl2 -0.00039 -0.00042 0.00063
Cl3 0.00032 -0.00046 0.00192
Cl4 0.00107 -0.00092 0.00018
Cl5 0.00031 0.00016 -0.00019
Cl6 -0.00004 0.00087 0.00122
Cl7 -0.00059 0.00015 0.00118
Cl8 -0.00004 0.00041 0.00025
Ti1 -0.00982 0.04697 0.00421
Ti2 0.00126 0.00047 -0.00085
Ti3 0.00087 0.00095 -0.00281
Ti4 0.00264 0.00253 0.00018
Ti5 -0.00077 0.00080 0.00215
Ti6 -0.00293 0.00020 0.00104
Ti7 0.00193 -0.00028 -0.00062
Ti8 0.00032 0.00088 0.00075
V1 0.00094 -0.00042 -0.00010
V2 -0.00181 -0.00127 -0.00036
Nb1 -0.00342 -0.00017 -0.00077
Nb2 0.00165 -0.00057 0.00099
Ta1 -0.00131 -0.00261 0.00210
Ta2 0.00205 0.00975 0.01028

S13 moved by -0.00502 -0.01413 0.00019; energy -94052.815657
P1 -0.00176 -0.00009 0.00237
P2 0.00111 0.00068 -0.00072
S1 0.00095 -0.00192 -0.00149
S2 -0.00100 -0.00060 0.00167
S3 -0.00184 -0.00089 -0.00056
S4 -0.00364 -0.00423 0.00006
S5 -0.00219 0.00001 0.00375
S6 0.00177 0.00120 0.00032
S7 -0.00043 0.00055 0.00007
S8 0.00102 -0.00050 -0.00074
S9 -0.01018 0.00637 0.00238
S10 -0.00114 0.00117 0.00138
S11 0.00065 -0.00891 -0.00620
S12 -0.00026 -0.00023 0.00030
S13 0.01222 0.07326 0.00867
S14 -0.00119 -0.00586 -0.00147
S15 0.00053 -0.00265 0.00053
S16 -0.00051 -0.00018 -0.00207
S17 0.00193 0.00063 -0.00320
S18 0.00024 0.00106 0.00188
S19 0.00002 -0.00068 -0.00029
S20 -0.00004 -0.00027 -0.00008
S21 0.00023 -0.00643 0.01331
S22 -0.00106 0.00026 -0.00252
S23 -0.00049 0.00169 -0.00240
S24 -0.00034 -0.00032 0.00085
S25 -0.00052 -0.00110 0.00031
S26 0.00011 0.00095 0.00102
S27 0.00018 0.00030 0.00057
S28 -0.00137 0.00106 -0.00282
S29 0.00030 -0.00160 0.00065
S30 -0.00058 0.00067 -0.00065
S31 0.00132 -0.00048 -0.00094
S32 0.00016 0.00075 0.00037
Cl1 -0.00075 -0.00120 -0.00125
Cl2 -0.00052 -0.00027 0.00065
Cl3 0.00031 -0.00082 0.00170
Cl4 -0.00023 -0.00043 0.00041
Cl5 0.00014 0.00042 -0.00013
Cl6 0.00009 0.00063 0.00101
Cl7 -0.00029 -0.00002 0.00155
Cl8 0.00047 0.00023 -0.00004
Ti1 0.00618 -0.04346 -0.00345
Ti2 0.00023 -0.00045 -0.00043
Ti3 0.00080 0.00194 -0.00281
Ti4 -0.00033 0.00248 0.00252
Ti5 0.00057 -0.00033 -0.00150
Ti6 -0.00271 -0.00063 -0.00004
Ti7 0.00187 -0.00054 -0.00079
Ti8 0.00028 0.00041 0.00044
V1 0.00086 -0.00028 -0.00009
V2 -0.00139 -0.00015 0.00010
Nb1 -0.00063 -0.00207 -0.00201
Nb2 0.00054 -0.00220 -0.00003
Ta1 0.00007 0.00382 -0.00188
Ta2 0.00026 -0.01078 -0.00832

S13 moved by 0.00506 0.00205 0.01397; energy -94052.815523
P1 -0.00061 -0.00028 0.00025
P2 0.00127 0.00017 -0.00082
S1 0.00088 -0.00046 0.00145
S2 -0.00115 -0.00063 0.00112
S3 -0.00104 0.00002 -0.00148
S4 0.00103 0.00194 -0.00049
S5 -0.00103 -0.00569 0.00045
S6 0.00156 0.00065 0.00033
S7 -0.00045 0.00059 -0.00020
S8 0.00043 -0.00048 -0.00020
S9 0.00106 -0.00226 -0.01156
S10 -0.00015 -0.00076 0.00092
S11 0.00035 0.01135 0.00430
S12 -0.00006 -0.00007 0.00085
S13 -0.00350 -0.02267 -0.09491
S14 -0.00038 0.00267 -0.00020
S15 -0.00032 -0.00314 0.00050
S16 0.00160 -0.00156 -0.00280
S17 -0.00148 -0.00132 -0.00203
S18 0.00071 0.00084 0.00088
S19 0.00682 -0.00138 0.00309
S20 -0.00039 0.00017 -0.00023
S21 0.00101 -0.00718 0.00705
S22 -0.00002 0.00182 0.00307
S23 -0.00190 0.00369 0.00159
S24 -0.00058 -0.00011 0.00077
S25 -0.00028 -0.00039 -0.00006
S26 0.00024 0.00053 0.00080
S27 0.00030 0.00039 -0.00004
S28 0.00767 0.00071 0.00555
S29 0.00039 -0.00116 0.00058
S30 -0.00022 0.00098 -0.00082
S31 0.00119 -0.00008 0.00022
S32 0.00002 0.00091 0.00032
Cl1 -0.00088 0.00045 -0.00162
Cl2 -0.00072 -0.00010 0.00097
Cl3 0.00030 -0.00022 0.00153
Cl4 0.00121 -0.00096 0.00005
Cl5 0.00015 0.00002 0.00025
Cl6 -0.00005 0.00085 0.00112
Cl7 -0.00059 0.00011 0.00170
Cl8 -0.00022 0.00068 0.00029
Ti1 -0.00148 0.00842 0.00994
Ti2 0.00135 0.00044 -0.00077
Ti3 0.00092 0.00148 -0.00207
Ti4 0.00232 0.00080 0.00156
Ti5 0.00009 0.00070 -0.00066
Ti6 -0.00305 -0.00035 -0.00137
Ti7 0.00209 -0.00035 -0.00089
Ti8 0.00042 0.00093 0.00060
V1 0.00115 -0.00072 -0.00058
V2 -0.00133 -0.00101 -0.00008
Nb1 -0.00351 -0.00045 0.00072
Nb2 0.00136 -0.00202 0.00157
Ta1 0.00037 0.00249 -0.00050
Ta2 -0.01279 0.01099 0.06991

S13 moved by -0.00506 -0.00205 -0.01397; energy -94052.815535
P1 -0.00185 0.00078 0.00294
P2 0.00146 0.00027 -0.00084
S1 0.00041 0.00132 -0.00307
S2 -0.00066 -0.00040 0.00173
S3 0.00012 0.00007 -0.00045
S4 0.00131 -0.00166 0.00109
S5 -0.00112 0.00411 -0.00022
S6 0.00165 0.00104 0.00023
S7 -0.00051 0.00093 0.00030
S8 0.00100 -0.00039 -0.00086
S9 -0.00108 0.00062 0.00945
S10 -0.00093 0.00081 0.00126
S11 -0.00046 -0.01178 -0.00478
S12 -0.00017 -0.00013 0.00043
S13 0.00539 0.02289 0.09047
S14 -0.00019 -0.00258 -0.00095
S15 0.00050 -0.00229 0.00077
S16 -0.00129 -0.00016 -0.00132
S17 -0.00011 0.00013 0.00168
S18 -0.00051 0.00127 0.00232
S19 -0.00604 0.00072 -0.00463
S20 -0.00064 -0.00061 0.00001
S21 0.00019 0.00712 -0.00853
S22 -0.00149 -0.00093 -0.00586
S23 0.00183 -0.00269 -0.00504
S24 -0.00034 -0.00020 0.00087
S25 0.00011 0.00045 -0.00109
S26 -0.00056 0.00105 0.00129
S27 0.00003 0.00132 -0.00050
S28 -0.00764 -0.00039 -0.00521
S29 0.00002 -0.00052 0.00013
S30 -0.00003 0.00072 -0.00028
S31 0.00103 -0.00144 -0.00141
S32 0.00021 0.00079 0.00006
Cl1 -0.00047 -0.00076 -0.00025
Cl2 -0.00019 -0.00059 0.00031
Cl3 0.00033 -0.00106 0.00207
Cl4 -0.00036 -0.00038 0.00052
Cl5 0.00031 0.00053 -0.00058
Cl6 0.00013 0.00064 0.00110
Cl7 -0.00028 0.00002 0.00103
Cl8 0.00065 -0.00004 -0.00009
Ti1 -0.00131 -0.00818 -0.00910
Ti2 0.00025 -0.00028 -0.00054
Ti3 0.00074 0.00145 -0.00353
Ti4 0.00001 0.00418 0.00117
Ti5 -0.00028 -0.00020 0.00130
Ti6 -0.00257 -0.00009 0.00233
Ti7 0.00177 -0.00047 -0.00033
Ti8 0.00021 0.00037 0.00062
V1 0.00068 0.00002 0.00040
V2 -0.00186 -0.00042 -0.00019
Nb1 -0.00054 -0.00169 -0.00355
Nb2 0.00083 -0.00072 -0.00050
Ta1 -0.00163 -0.00123 0.00062
Ta2 0.01397 -0.01141 -0.06290

S14 moved by 0.01500 -0.00025 -0.00019; energy -94052.814542
P1 -0.00189 0.00141 0.00147
P2 0.00069 0.00034 0.00039
S1 0.00044 0.00065 -0.00079
S2 0.00229 0.00036 0.00291
S3 0.00309 0.00829 -0.00031
S4 0.00111 -0.00161 0.00107
S5 -0.00060 -0.00084 0.00066
S6 -0.00002 0.00235 0.00246
S7 0.00098 -0.00046 -0.00067
S8 0.00306 -0.00261 -0.00245
S9 -0.00157 -0.00060 -0.00047
S10 0.19846 -0.06002 -0.05042
S11 -0.00026 -0.00092 -0.00037
S12 0.00076 0.00099 0.00162
S13 0.00201 0.00068 -0.00060
S14 -0.22248 0.07741 0.06619
S15 -0.00051 -0.00152 0.00043
S16 0.00004 -0.00075 -0.00155
S17 -0.00155 -0.00029 -0.00028
S18 0.00332 0.00268 0.00211
S19 0.00019 -0.00051 -0.00134
S20 -0.00058 0.00030 -0.00210
S21 0.00119 -0.00045 -0.00037
S22 -0.00241 0.00298 -0.00018
S23 0.00004 0.00020 -0.00196
S24 -0.00053 0.00034 0.00083
S25 -0.00022 0.00016 -0.00038
S26 -0.00011 0.00055 0.00082
S27 0.00391 0.00288 0.00784
S28 -0.00007 0.00051 0.00043
S29 0.00065 -0.00046 0.00031
S30 -0.00046 0.00110 -0.00038
S31 0.00114 -0.00098 -0.00081
S32 0.00246 -0.00135 -0.00160
Cl1 -0.00075 -0.00075 -0.00089
Cl2 -0.00046 -0.00039 0.00057
Cl3 0.00041 -0.00121 0.00206
Cl4 -0.00252 -0.00095 0.00009
Cl5 0.00001 0.00027 -0.00090
Cl6 -0.00277 0.00054 0.00071
Cl7 -0.00034 0.00017 0.00064
Cl8 0.00020 0.00025 0.00005
Ti1 -0.00024 0.00103 0.00024
Ti2 0.00308 -0.03098 0.00449
Ti3 0.00289 0.00257 -0.00439
Ti4 0.00125 0.00298 0.00145
Ti5 0.00101 0.00026 0.00135
Ti6 -0.00273 -0.00007 0.00101
Ti7 0.00447 -0.00025 -0.03292
Ti8 0.00348 -0.00075 0.00403
V1 0.00131 -0.00002 0.00020
V2 0.00068 -0.00155 -0.00105
Nb1 -0.00224 -0.00178 -0.00260
Nb2 0.00091 -0.00270 0.00020
Ta1 -0.00138 0.00144 0.00076
Ta2 0.00118 0.00106 0.00232

S14 moved by -0.01500 0.00025 0.00019; energy -94052.814607
P1 -0.00059 -0.00078 0.00173
P2 0.00203 0.00014 -0.00195
S1 0.00081 0.00024 -0.00084
S2 -0.00400 -0.00136 -0.00008
S3 -0.00424 -0.00821 -0.00167
S4 0.00126 0.00189 -0.00043
S5 -0.00153 -0.00086 -0.00043
S6 0.00316 -0.00064 -0.00184
S7 -0.00194 0.00203 0.00082
S8 -0.00150 0.00173 0.00131
S9 0.00010 -0.00050 -0.00117
S10 -0.18674 0.05495 0.04821
S11 0.00005 0.00008 -0.00019
S12 -0.00097 -0.00110 -0.00025
S13 0.00047 -0.00045 0.00033
S14 0.21014 -0.07167 -0.06247
S15 0.00088 -0.00401 0.00086
S16 0.00029 -0.00100 -0.00257
S17 -0.00005 -0.00082 -0.00009
S18 -0.00300 -0.00057 0.00114
S19 0.00047 -0.00014 -0.00041
S20 -0.00046 -0.00073 0.00184
S21 0.00002 0.00050 -0.00130
S22 0.00088 -0.00196 -0.00240
S23 -0.00005 0.00077 -0.00145
S24 -0.00036 -0.00066 0.00078
S25 0.00005 -0.00009 -0.00077
S26 -0.00025 0.00103 0.00128
S27 -0.00385 -0.00120 -0.00845
S28 0.00004 -0.00014 -0.00003
S29 -0.00025 -0.00121 0.00039
S30 0.00023 0.00061 -0.00071
S31 0.00112 -0.00056 -0.00039
S32 -0.00210 0.00297 0.00198
Cl1 -0.00058 0.00048 -0.00098
Cl2 -0.00043 -0.00031 0.00070
Cl3 0.00021 -0.00005 0.00153
Cl4 0.00330 -0.00041 0.00054
Cl5 0.00045 0.00028 0.00061
Cl6 0.00281 0.00098 0.00148
Cl7 -0.00054 -0.00007 0.00213
Cl8 0.00025 0.00039 0.00014
Ti1 -0.00265 -0.00077 0.00068
Ti2 -0.00185 0.03055 -0.00551
Ti3 -0.00123 0.00019 -0.00124
Ti4 0.00101 0.00200 0.00128
Ti5 -0.00120 0.00020 -0.00071
Ti6 -0.00294 -0.00034 -0.00006
Ti7 -0.00097 -0.00039 0.03108
Ti8 -0.00293 0.00199 -0.00311
V1 0.00053 -0.00071 -0.00041
V2 -0.00395 0.00024 0.00091
Nb1 -0.00182 -0.00040 -0.00028
Nb2 0.00127 -0.00006 0.00082
Ta1 0.00007 -0.00024 -0.00063
Ta2 0.00109 -0.00189 0.00019

S14 moved by 0.00502 0.01413 -0.00019; energy -94052.815700
P1 -0.00193 -0.00013 0.00308
P2 0.00149 -0.00021 0.00027
S1 0.00060 0.00034 -0.00100
S2 -0.00050 -0.00029 0.00375
S3 0.00172 0.00553 -0.00118
S4 0.00286 -0.00045 -0.00009
S5 -0.00123 -0.00114 0.00031
S6 0.00229 0.00381 -0.00143
S7 0.00011 0.00060 -0.00028
S8 0.00407 0.00101 -0.00363
S9 -0.00094 -0.00137 -0.00105
S10 0.00417 0.00238 0.00283
S11 -0.00010 -0.00032 -0.00014
S12 -0.00081 0.00522 0.00440
S13 0.00297 0.00575 0.00113
S14 -0.00400 -0.07060 -0.00972
S15 0.00201 -0.00226 0.00040
S16 -0.00008 -0.00092 -0.00257
S17 -0.00120 -0.00059 -0.00042
S18 -0.00018 0.00168 0.00325
S19 0.00018 -0.00023 -0.00076
S20 -0.00080 0.00052 -0.00174
S21 0.00121 0.00048 0.00079
S22 -0.00025 0.00425 -0.00860
S23 -0.00007 0.00044 -0.00178
S24 -0.00018 -0.00001 0.00077
S25 -0.00041 0.00006 -0.00077
S26 -0.00019 0.00084 0.00104
S27 0.00054 0.00077 0.00248
S28 -0.00008 0.00075 -0.00034
S29 0.00040 -0.00062 0.00019
S30 0.00001 0.00140 -0.00113
S31 0.00092 -0.00078 -0.00047
S32 0.00218 -0.00110 -0.00108
Cl1 -0.00103 -0.00030 -0.00076
Cl2 -0.00056 -0.00018 0.00085
Cl3 0.00042 -0.00086 0.00189
Cl4 -0.00071 -0.00036 0.00041
Cl5 0.00012 0.00042 -0.00014
Cl6 -0.00067 0.00110 0.00079
Cl7 -0.00026 -0.00016 0.00139
Cl8 0.00013 0.00024 0.00007
Ti1 -0.00043 0.00149 0.00011
Ti2 -0.01283 0.03422 0.00869
Ti3 0.00206 -0.00020 -0.00376
Ti4 0.00137 0.00272 0.00122
Ti5 0.00050 0.00013 0.00101
Ti6 -0.00255 -0.00053 0.00030
Ti7 -0.00056 0.01221 -0.00266
Ti8 0.00069 -0.00065 -0.00038
V1 0.00143 0.00033 -0.00010
V2 -0.00119 -0.00035 0.00047
Nb1 -0.00232 -0.00306 -0.00071
Nb2 0.00044 -0.00212 0.00169
Ta1 -0.00055 0.00141 0.00191
Ta2 0.00174 -0.00038 0.00111

S14 moved by -0.00502 -0.01413 0.00019; energy -94052.815684
P1 -0.00058 0.00085 0.00015
P2 0.00129 0.00064 -0.00203
S1 0.00062 0.00058 -0.00061
S2 -0.00117 -0.00081 -0.00068
S3 -0.00292 -0.00522 -0.00072
S4 -0.00057 0.00045 0.00083
S5 -0.00084 -0.00057 -0.00005
S6 0.00088 -0.00216 0.00226
S7 -0.00107 0.00095 0.00036
S8 -0.00230 -0.00203 0.00233
S9 -0.00056 0.00031 -0.00059
S10 -0.00680 -0.00098 -0.00056
S11 -0.00012 -0.00050 -0.00043
S12 0.00053 -0.00538 -0.00354
S13 -0.00041 -0.00532 -0.00137
S14 0.00451 0.07346 0.00751
S15 -0.00186 -0.00309 0.00088
S16 0.00040 -0.00081 -0.00154
S17 -0.00039 -0.00051 0.00009
S18 0.00029 0.00029 0.00008
S19 0.00050 -0.00044 -0.00096
S20 -0.00024 -0.00099 0.00175
S21 0.00003 -0.00045 -0.00241
S22 -0.00115 -0.00340 0.00600
S23 0.00006 0.00052 -0.00161
S24 -0.00073 -0.00033 0.00089
S25 0.00026 0.00003 -0.00037
S26 -0.00017 0.00071 0.00112
S27 0.00001 0.00098 -0.00304
S28 0.00003 -0.00044 0.00082
S29 0.00000 -0.00102 0.00051
S30 -0.00023 0.00027 0.00008
S31 0.00135 -0.00076 -0.00072
S32 -0.00215 0.00297 0.00154
Cl1 -0.00029 -0.00002 -0.00114
Cl2 -0.00034 -0.00054 0.00041
Cl3 0.00019 -0.00040 0.00175
Cl4 0.00147 -0.00101 0.00017
Cl5 0.00034 0.00010 -0.00020
Cl6 0.00076 0.00041 0.00145
Cl7 -0.00060 0.00026 0.00134
Cl8 0.00034 0.00039 0.00012
Ti1 -0.00240 -0.00127 0.00087
Ti2 0.01475 -0.03815 -0.00955
Ti3 -0.00039 0.00316 -0.00185
Ti4 0.00089 0.00227 0.00149
Ti5 -0.00071 0.00036 -0.00043
Ti6 -0.00311 0.00015 0.00066
Ti7 0.00458 -0.01316 0.00190
Ti8 -0.00009 0.00198 0.00166
V1 0.00040 -0.00107 -0.00008
V2 -0.00200 -0.00107 -0.00075
Nb1 -0.00171 0.00100 -0.00240
Nb2 0.00173 -0.00050 -0.00093
Ta1 -0.00080 -0.00029 -0.00187
Ta2 0.00053 -0.00044 0.00137

S14 moved by 0.00506 0.00205 0.01397; energy -94052.815682
P1 -0.00110 0.00127 0.00101
P2 0.00071 0.00168 -0.00120
S1 0.00025 0.00025 -0.00083
S2 -0.00115 0.00128 0.00181
S3 -0.00019 0.00268 -0.00151
S4 0.00095 -0.00133 0.00119
S5 -0.00086 -0.00101 0.00049
S6 0.00208 -0.00577 0.00502
S7 0.00016 0.00040 0.00016
S8 0.00283 -0.00201 -0.00229
S9 -0.00121 -0.00082 -0.00078
S10 0.00434 0.00223 0.00356
S11 -0.00023 -0.00033 -0.00020
S12 -0.00085 0.00421 0.00550
S13 0.00198 0.00190 0.00011
S14 -0.00368 -0.02029 -0.07032
S15 0.00222 -0.00313 0.00180
S16 0.00039 -0.00088 -0.00189
S17 -0.00084 -0.00104 -0.00097
S18 0.00068 0.00347 0.00132
S19 0.00038 -0.00016 -0.00085
S20 0.00121 -0.00074 -0.00071
S21 0.00200 0.00208 0.00427
S22 -0.00022 -0.00039 0.00167
S23 -0.00007 0.00039 -0.00176
S24 -0.00066 -0.00065 0.00082
S25 -0.00007 -0.00008 -0.00064
S26 -0.00018 0.00078 0.00106
S27 0.00234 0.00182 0.00551
S28 -0.00008 -0.00017 0.00071
S29 0.00006 -0.00092 0.00006
S30 -0.00002 0.00044 -0.00001
S31 0.00093 -0.00064 -0.00065
S32 0.00374 -0.00223 0.00199
Cl1 -0.00075 -0.00013 -0.00079
Cl2 -0.00052 -0.00036 0.00056
Cl3 0.00052 -0.00068 0.00171
Cl4 -0.00020 -0.00094 0.00048
Cl5 -0.00023 0.00050 -0.00036
Cl6 -0.00133 0.00095 0.00135
Cl7 -0.00028 -0.00009 0.00115
Cl8 0.00011 0.00055 0.00021
Ti1 -0.00077 0.00072 0.00014
Ti2 -0.00217 0.00006 0.01232
Ti3 0.00121 0.00045 -0.00405
Ti4 0.00144 0.00229 0.00112
Ti5 0.00070 0.00038 0.00198
Ti6 -0.00263 -0.00039 0.00075
Ti7 -0.01185 0.01448 0.03182
Ti8 0.00127 -0.00080 -0.00113
V1 0.00141 -0.00022 0.00058
V2 -0.00110 -0.00016 0.00013
Nb1 -0.00268 -0.00021 -0.00213
Nb2 0.00084 -0.00103 -0.00122
Ta1 -0.00049 0.00255 0.00065
Ta2 0.00172 -0.00029 0.00120

S14 moved by -0.00506 -0.00205 -0.01397; energy -94052.815682
P1 -0.00131 -0.00084 0.00218
P2 0.00197 -0.00115 -0.00024
S1 0.00102 0.00066 -0.00080
S2 -0.00076 -0.00221 0.00088
S3 -0.00050 -0.00255 -0.00041
S4 0.00142 0.00187 -0.00064
S5 -0.00127 -0.00068 -0.00025
S6 0.00118 0.00744 -0.00456
S7 -0.00113 0.00110 -0.00001
S8 -0.00159 0.00125 0.00139
S9 -0.00025 -0.00026 -0.00087
S10 -0.00697 -0.00184 0.00005
S11 0.00005 -0.00050 -0.00038
S12 0.00057 -0.00487 -0.00409
S13 0.00051 -0.00166 -0.00040
S14 0.00432 0.01979 0.07231
S15 -0.00206 -0.00227 -0.00041
S16 -0.00009 -0.00082 -0.00225
S17 -0.00079 -0.00007 0.00062
S18 -0.00030 -0.00112 0.00176
S19 0.00026 -0.00049 -0.00090
S20 -0.00233 0.00036 0.00012
S21 -0.00073 -0.00199 -0.00577
S22 -0.00130 0.00164 -0.00434
S23 0.00006 0.00059 -0.00166
S24 -0.00023 0.00034 0.00080
S25 -0.00013 0.00016 -0.00049
S26 -0.00018 0.00085 0.00100
S27 -0.00235 -0.00004 -0.00585
S28 0.00004 0.00062 -0.00039
S29 0.00039 -0.00074 0.00063
S30 -0.00020 0.00130 -0.00112
S31 0.00135 -0.00089 -0.00056
S32 -0.00312 0.00362 -0.00173
Cl1 -0.00058 -0.00017 -0.00110
Cl2 -0.00035 -0.00032 0.00071
Cl3 0.00013 -0.00061 0.00188
Cl4 0.00102 -0.00037 0.00013
Cl5 0.00069 0.00003 0.00002
Cl6 0.00137 0.00050 0.00084
Cl7 -0.00063 0.00024 0.00162
Cl8 0.00033 0.00007 -0.00004
Ti1 -0.00215 -0.00051 0.00082
Ti2 0.00392 0.00038 -0.01381
Ti3 0.00045 0.00257 -0.00155
Ti4 0.00083 0.00271 0.00164
Ti5 -0.00081 0.00016 -0.00136
Ti6 -0.00304 -0.00006 0.00022
Ti7 0.01596 -0.01546 -0.03741
Ti8 -0.00069 0.00210 0.00233
V1 0.00042 -0.00048 -0.00081
V2 -0.00208 -0.00129 -0.00038
Nb1 -0.00140 -0.00220 -0.00058
Nb2 0.00137 -0.00194 0.00242
Ta1 -0.00084 -0.00145 -0.00059
Ta2 0.00055 -0.00053 0.00133

S15 moved by 0.01500 -0.00025 -0.00019; energy -94052.815352
P1 -0.00078 0.00196 0.00136
P2 0.00150 -0.00040 0.00026
S1 0.00026 0.00007 -0.00106
S2 -0.00075 -0.00073 0.00175
S3 -0.00255 -0.00181 -0.00312
S4 0.00123 -0.00032 0.00044
S5 -0.00127 -0.00064 -0.00010
S6 0.00125 0.00088 0.00045
S7 0.00327 0.00364 0.00555
S8 0.00095 -0.00167 -0.00059
S9 0.00161 0.00143 -0.00029
S10 0.00267 -0.00301 -0.00162
S11 0.00022 -0.00036 -0.00021
S12 -0.00021 -0.00053 0.00007
S13 -0.00003 0.00012 -0.00014
S14 -0.00102 0.00247 0.00177
S15 -0.11506 -0.01785 -0.02691
S16 -0.00007 -0.00193 -0.00170
S17 0.00128 0.00029 0.00151
S18 0.00018 0.00146 0.00141
S19 0.00058 -0.00020 -0.00073
S20 -0.00071 0.00006 -0.00042
S21 -0.00047 -0.00007 -0.00092
S22 -0.00083 0.00072 -0.00136
S23 -0.00021 0.00034 -0.00182
S24 -0.00072 0.00030 -0.00035
S25 -0.00020 -0.00037 -0.00106
S26 0.00001 0.00081 0.00109
S27 -0.00254 0.00022 -0.00132
S28 0.00048 -0.00138 -0.00132
S29 -0.00002 -0.00093 0.00048
S30 -0.00022 0.00060 -0.00083
S31 0.00081 -0.00091 -0.00049
S32 0.00042 0.00067 -0.00077
Cl1 -0.00225 0.00176 -0.00100
Cl2 -0.00065 -0.00046 0.00080
Cl3 -0.00098 -0.00167 0.00282
Cl4 0.01080 -0.00665 0.00124
Cl5 0.00024 0.00021 0.00273
Cl6 0.00733 0.00438 -0.00336
Cl7 -0.00200 -0.00022 0.00216
Cl8 0.00006 0.00043 0.00010
Ti1 -0.00070 0.00006 0.00073
Ti2 0.00051 0.00142 -0.00085
Ti3 0.02801 0.03219 -0.00772
Ti4 0.00220 0.00330 0.00141
Ti5 0.00035 0.00025 0.00023
Ti6 -0.00183 -0.00024 0.00010
Ti7 0.00189 -0.00076 0.00067
Ti8 0.03030 0.00199 0.04233
V1 0.00089 -0.00012 -0.00008
V2 0.03703 -0.01751 -0.01184
Nb1 -0.00200 0.00020 -0.00148
Nb2 0.00111 -0.00155 0.00149
Ta1 0.00166 0.00095 -0.00035
Ta2 -0.00098 -0.00095 0.00078

S15 moved by -0.01500 0.00025 0.00019; energy -94052.815345
P1 -0.00173 -0.00141 0.00177
P2 0.00123 0.00080 -0.00189
S1 0.00096 0.00082 -0.00055
S2 -0.00104 -0.00033 0.00107
S3 0.00157 0.00202 0.00119
S4 0.00112 0.00063 0.00018
S5 -0.00082 -0.00107 0.00035
S6 0.00194 0.00083 0.00011
S7 -0.00424 -0.00209 -0.00574
S8 0.00048 0.00080 -0.00046
S9 -0.00310 -0.00245 -0.00136
S10 -0.00359 0.00297 0.00373
S11 -0.00042 -0.00049 -0.00040
S12 -0.00003 0.00034 0.00123
S13 0.00253 0.00013 -0.00013
S14 0.00042 -0.00232 -0.00285
S15 0.11633 0.01195 0.02807
S16 0.00041 0.00017 -0.00240
S17 -0.00289 -0.00140 -0.00182
S18 0.00006 0.00064 0.00179
S19 0.00008 -0.00047 -0.00095
S20 -0.00035 -0.00050 0.00020
S21 0.00171 0.00011 -0.00071
S22 -0.00064 0.00024 -0.00121
S23 0.00016 0.00064 -0.00168
S24 -0.00016 -0.00061 0.00195
S25 0.00000 0.00048 -0.00010
S26 -0.00036 0.00078 0.00102
S27 0.00278 0.00154 0.00072
S28 -0.00052 0.00177 0.00172
S29 0.00046 -0.00073 0.00021
S30 0.00000 0.00110 -0.00028
S31 0.00115 -0.00057 -0.00084
S32 -0.00020 0.00102 0.00114
Cl1 0.00092 -0.00200 -0.00092
Cl2 -0.00023 -0.00017 0.00051
Cl3 0.00157 0.00039 0.00076
Cl4 -0.01020 0.00553 -0.00042
Cl5 0.00026 0.00031 -0.00310
Cl6 -0.00741 -0.00300 0.00573
Cl7 0.00111 0.00013 0.00033
Cl8 0.00032 0.00027 0.00020
Ti1 -0.00213 0.00014 0.00019
Ti2 0.00110 -0.00129 -0.00041
Ti3 -0.02613 -0.03008 0.00243
Ti4 0.00037 0.00167 0.00140
Ti5 -0.00052 0.00021 0.00034
Ti6 -0.00371 -0.00027 0.00095
Ti7 0.00204 -0.00003 -0.00194
Ti8 -0.02894 -0.00082 -0.04237
V1 0.00090 -0.00054 -0.00007
V2 -0.04198 0.01746 0.01290
Nb1 -0.00207 -0.00241 -0.00136
Nb2 0.00108 -0.00119 -0.00052
Ta1 -0.00292 0.00021 0.00051
Ta2 0.00331 0.00010 0.00172

S15 moved by 0.00502 0.01413 -0.00019; energy -94052.815276
P1 -0.00066 -0.00150 0.00271
P2 0.00161 0.00233 -0.00045
S1 0.00008 0.00019 -0.00107
S2 -0.00153 -0.00016 0.00162
S3 -0.00366 0.00485 0.00108
S4 0.00081 0.00067 0.00038
S5 -0.00104 -0.00004 0.00008
S6 0.00202 0.00119 0.00037
S7 0.00419 0.00439 0.00794
S8 0.00086 0.00036 -0.00096
S9 0.00259 0.00284 -0.00024
S10 -0.00161 0.00005 0.00183
S11 -0.00024 0.00002 -0.00034
S12 -0.00044 -0.00063 0.00065
S13 0.00024 0.00028 -0.00046
S14 0.00077 0.00093 -0.00055
S15 -0.05324 -0.11016 -0.00882
S16 -0.00204 0.00168 -0.00171
S17 0.00050 -0.00026 0.00090
S18 0.00009 0.00102 0.00166
S19 0.00036 -0.00045 -0.00069
S20 -0.00040 -0.00079 -0.00019
S21 0.00018 -0.00018 -0.00070
S22 -0.00114 0.00045 -0.00088
S23 -0.00018 0.00142 -0.00269
S24 -0.00123 -0.00066 0.00203
S25 -0.00064 0.00007 -0.00059
S26 -0.00010 0.00082 0.00093
S27 -0.00057 -0.00092 0.00068
S28 -0.00143 -0.00006 0.00079
S29 0.00020 -0.00103 0.00109
S30 -0.00010 0.00077 -0.00036
S31 0.00091 0.00043 -0.00196
S32 0.00021 0.00029 0.00036
Cl1 0.00027 0.00653 -0.00335
Cl2 -0.00048 -0.00013 0.00058
Cl3 -0.00086 0.00411 -0.00477
Cl4 -0.00290 -0.00234 0.00042
Cl5 -0.00025 -0.00038 -0.00143
Cl6 0.00655 -0.00173 -0.00205
Cl7 -0.00174 0.00325 -0.00641
Cl8 0.00006 0.00034 -0.00014
Ti1 -0.00022 -0.00233 0.00152
Ti2 0.00284 -0.00126 -0.00067
Ti3 0.03656 0.06410 -0.00859
Ti4 0.00180 -0.00017 0.00440
Ti5 0.00000 0.00162 -0.00038
Ti6 -0.00198 -0.00135 0.00364
Ti7 0.00220 0.00022 -0.00147
Ti8 0.01396 0.01566 0.01751
V1 0.00098 -0.00060 0.00011
V2 -0.00448 0.00985 0.00236
Nb1 -0.00099 -0.00202 -0.00186
Nb2 0.00138 -0.00093 0.00020
Ta1 0.00201 -0.00027 -0.00292
Ta2 -0.00003 -0.00039 0.00080

S15 moved by -0.00502 -0.01413 0.00019; energy -94052.815324
P1 -0.00188 0.00204 0.00050
P2 0.00109 -0.00186 -0.00119
S1 0.00113 0.00080 -0.00051
S2 -0.00023 -0.00087 0.00128
S3 0.00267 -0.00479 -0.00299
S4 0.00150 -0.00041 0.00024
S5 -0.00105 -0.00179 0.00025
S6 0.00119 0.00052 0.00024
S7 -0.00532 -0.00268 -0.00840
S8 0.00067 -0.00124 -0.00017
S9 -0.00398 -0.00373 -0.00127
S10 0.00053 0.00024 0.00057
S11 0.00003 -0.00086 -0.00033
S12 0.00023 0.00037 0.00061
S13 0.00226 0.00001 0.00003
S14 -0.00114 -0.00073 -0.00046
S15 0.05524 0.10990 0.00842
S16 0.00231 -0.00334 -0.00239
S17 -0.00213 -0.00079 -0.00119
S18 0.00017 0.00116 0.00154
S19 0.00028 -0.00028 -0.00095
S20 -0.00070 0.00034 -0.00010
S21 0.00108 0.00014 -0.00088
S22 -0.00031 0.00057 -0.00170
S23 0.00013 -0.00046 -0.00082
S24 0.00033 0.00033 -0.00038
S25 0.00042 0.00010 -0.00052
S26 -0.00027 0.00079 0.00119
S27 0.00072 0.00257 -0.00134
S28 0.00139 0.00044 -0.00037
S29 0.00025 -0.00058 -0.00048
S30 -0.00009 0.00092 -0.00074
S31 0.00098 -0.00191 0.00062
S32 0.00013 0.00132 0.00001
Cl1 -0.00162 -0.00699 0.00146
Cl2 -0.00042 -0.00049 0.00074
Cl3 0.00144 -0.00540 0.00833
Cl4 0.00353 0.00106 0.00062
Cl5 0.00082 0.00084 0.00107
Cl6 -0.00643 0.00319 0.00433
Cl7 0.00088 -0.00333 0.00880
Cl8 0.00028 0.00039 0.00048
Ti1 -0.00248 0.00257 -0.00058
Ti2 -0.00141 0.00103 -0.00049
Ti3 -0.03752 -0.06609 0.00426
Ti4 0.00080 0.00509 -0.00161
Ti5 -0.00002 -0.00116 0.00096
Ti6 -0.00354 0.00086 -0.00259
Ti7 0.00157 -0.00099 -0.00017
Ti8 -0.01229 -0.01449 -0.01573
V1 0.00076 -0.00004 -0.00025
V2 0.00126 -0.01124 -0.00240
Nb1 -0.00307 -0.00023 -0.00101
Nb2 0.00080 -0.00182 0.00075
Ta1 -0.00319 0.00141 0.00299
Ta2 0.00228 -0.00046 0.00166

S15 moved by 0.00506 0.00205 0.01397; energy -94052.815094
P1 -0.00075 0.00191 0.00421
P2 0.00199 0.00080 -0.00296
S1 0.00008 0.00058 -0.00098
S2 -0.00091 -0.00050 0.00135
S3 -0.00045 0.00051 -0.00372
S4 0.00138 -0.00014 -0.00039
S5 -0.00097 0.00004 -0.00032
S6 0.00102 0.00129 0.00013
S7 0.00366 0.00908 0.00199
S8 0.00074 -0.00072 -0.00115
S9 0.00097 0.00056 -0.00061
S10 -0.00086 0.00009 0.00036
S11 -0.00003 -0.00034 -0.00045
S12 -0.00047 -0.00010 -0.00002
S13 0.00051 0.00034 -0.00026
S14 -0.00045 0.00077 0.00134
S15 -0.06673 -0.02491 -0.13111
S16 -0.00072 0.00032 -0.00290
S17 0.00237 0.00035 0.00282
S18 -0.00067 0.00145 0.00202
S19 0.00009 -0.00026 -0.00034
S20 -0.00109 0.00011 0.00050
S21 -0.00049 -0.00023 -0.00064
S22 -0.00002 0.00071 -0.00101
S23 -0.00020 -0.00036 -0.00051
S24 -0.00308 0.00080 0.00350
S25 -0.00041 -0.00029 -0.00071
S26 -0.00014 0.00065 0.00111
S27 -0.00363 0.00623 0.00715
S28 -0.00182 0.00096 -0.00016
S29 0.00043 -0.00055 0.00128
S30 -0.00007 0.00115 -0.00062
S31 0.00095 -0.00203 0.00105
S32 0.00028 0.00056 0.00112
Cl1 -0.00068 -0.00171 -0.00176
Cl2 -0.00062 -0.00078 0.00071
Cl3 -0.00021 -0.00747 0.00774
Cl4 0.01031 -0.00686 -0.00494
Cl5 0.00150 -0.00049 0.00872
Cl6 -0.00440 -0.00005 -0.00047
Cl7 -0.00131 -0.00594 0.00852
Cl8 0.00018 0.00029 0.00040
Ti1 -0.00132 -0.00032 0.00224
Ti2 0.00083 -0.00022 0.00021
Ti3 0.01197 0.02318 0.00924
Ti4 0.00233 0.00615 -0.00084
Ti5 0.00068 0.00109 -0.00289
Ti6 -0.00216 0.00215 -0.00353
Ti7 0.00493 -0.00090 -0.00168
Ti8 0.04554 0.00068 0.08766
V1 0.00104 -0.00006 -0.00050
V2 0.00060 0.00009 0.01043
Nb1 -0.00169 -0.00131 -0.00083
Nb2 0.00221 -0.00218 -0.00083
Ta1 -0.00002 -0.00360 0.00023
Ta2 -0.00021 -0.00064 0.00100

S15 moved by -0.00506 -0.00205 -0.01397; energy -94052.815051
P1 -0.00174 -0.00134 -0.00107
P2 0.00074 -0.00044 0.00131
S1 0.00114 0.00029 -0.00064
S2 -0.00088 -0.00054 0.00149
S3 -0.00063 -0.00024 0.00160
S4 0.00100 0.00044 0.00102
S5 -0.00112 -0.00171 0.00055
S6 0.00214 0.00044 0.00045
S7 -0.00461 -0.00806 -0.00209
S8 0.00072 -0.00016 0.00008
S9 -0.00248 -0.00164 -0.00110
S10 -0.00026 0.00010 0.00192
S11 -0.00016 -0.00053 -0.00015
S12 0.00028 -0.00012 0.00129
S13 0.00200 -0.00010 0.00002
S14 0.00001 -0.00067 -0.00247
S15 0.07048 0.01837 0.13958
S16 0.00106 -0.00209 -0.00120
S17 -0.00387 -0.00144 -0.00308
S18 0.00092 0.00066 0.00119
S19 0.00058 -0.00039 -0.00137
S20 0.00003 -0.00053 -0.00069
S21 0.00171 0.00029 -0.00103
S22 -0.00145 0.00026 -0.00156
S23 0.00014 0.00135 -0.00301
S24 0.00216 -0.00107 -0.00186
S25 0.00025 0.00036 -0.00048
S26 -0.00020 0.00095 0.00101
S27 0.00397 -0.00449 -0.00771
S28 0.00181 -0.00060 0.00052
S29 0.00000 -0.00113 -0.00058
S30 -0.00015 0.00056 -0.00050
S31 0.00100 0.00052 -0.00236
S32 -0.00003 0.00112 -0.00074
Cl1 -0.00071 0.00155 -0.00020
Cl2 -0.00028 0.00015 0.00061
Cl3 0.00086 0.00601 -0.00374
Cl4 -0.00947 0.00557 0.00561
Cl5 -0.00106 0.00111 -0.00929
Cl6 0.00440 0.00159 0.00270
Cl7 0.00047 0.00601 -0.00586
Cl8 0.00019 0.00042 -0.00010
Ti1 -0.00152 0.00051 -0.00130
Ti2 0.00078 0.00016 -0.00144
Ti3 -0.00996 -0.01913 -0.01485
Ti4 0.00034 -0.00101 0.00361
Ti5 -0.00092 -0.00058 0.00351
Ti6 -0.00336 -0.00279 0.00457
Ti7 -0.00109 0.00008 0.00024
Ti8 -0.04880 0.00094 -0.09336
V1 0.00074 -0.00058 0.00033
V2 -0.00391 -0.00151 -0.01059
Nb1 -0.00240 -0.00092 -0.00200
Nb2 -0.00002 -0.00060 0.00179
Ta1 -0.00135 0.00479 -0.00024
Ta2 0.00254 -0.00022 0.00158

S16 moved by 0.01500 -0.00025 -0.00019; energy -94052.815320
P1 0.03518 -0.00656 0.03922
P2 0.00200 0.00115 -0.00069
S1 0.00067 0.00050 -0.00074
S2 -0.00344 -0.00551 0.00236
S3 0.00039 -0.00059 -0.00120
S4 0.01763 -0.00660 0.01417
S5 -0.00088 -0.00113 -0.00001
S6 0.00172 -0.00139 0.00119
S7 -0.00042 0.00066 -0.00017
S8 -0.00080 -0.00129 -0.00517
S9 0.00012 -0.00124 -0.00262
S10 -0.00032 0.00034 0.00080
S11 0.00250 0.00023 0.00057
S12 -0.00057 0.00000 0.00071
S13 0.00381 -0.00005 0.00057
S14 -0.00038 -0.00012 -0.00023
S15 -0.00019 -0.00499 0.00010
S16 -0.11874 0.01763 -0.02791
S17 -0.00082 -0.00038 -0.00027
S18 0.00000 0.00127 0.00142
S19 0.00090 -0.00055 -0.00125
S20 -0.00065 -0.00009 -0.00017
S21 0.00058 -0.00008 -0.00092
S22 -0.00059 0.00061 -0.00124
S23 0.00083 0.00025 -0.00112
S24 -0.00167 -0.00153 0.00150
S25 -0.00010 0.00008 -0.00056
S26 -0.00429 0.00248 -0.00269
S27 0.00031 0.00077 -0.00024
S28 0.01123 0.00628 -0.00586
S29 0.00022 -0.00091 0.00036
S30 -0.00134 0.00178 -0.00095
S31 0.00108 -0.00088 -0.00066
S32 -0.00016 0.00059 0.00045
Cl1 0.00172 0.00200 -0.00073
Cl2 -0.00053 -0.00061 0.00044
Cl3 0.00040 -0.00057 0.00201
Cl4 0.00095 -0.00008 0.00055
Cl5 0.00025 0.00027 -0.00034
Cl6 -0.00110 0.00137 0.00095
Cl7 -0.00234 0.00219 0.00260
Cl8 0.00015 0.00022 0.00005
Ti1 -0.00436 -0.00077 0.00178
Ti2 0.00110 -0.00022 -0.00130
Ti3 0.00069 0.00125 -0.00252
Ti4 0.00073 0.00284 0.00086
Ti5 -0.00009 0.00012 0.00047
Ti6 -0.00301 0.00007 0.00039
Ti7 0.00217 -0.00072 -0.00085
Ti8 0.00039 0.00064 0.00170
V1 0.00115 0.00027 0.00045
V2 0.01197 0.01201 -0.00110
Nb1 0.04408 -0.02024 -0.01381
Nb2 0.00269 -0.00175 0.00055
Ta1 -0.00085 0.00102 -0.00031
Ta2 0.00006 -0.00007 -0.00071

S16 moved by -0.01500 0.00025 0.00019; energy -94052.815304
P1 -0.03714 0.00733 -0.03661
P2 0.00072 -0.00067 -0.00096
S1 0.00057 0.00038 -0.00092
S2 0.00177 0.00445 0.00051
S3 -0.00135 0.00079 -0.00079
S4 -0.01570 0.00728 -0.01379
S5 -0.00125 -0.00056 0.00022
S6 0.00150 0.00316 -0.00070
S7 -0.00056 0.00088 0.00027
S8 0.00223 0.00031 0.00412
S9 -0.00157 0.00012 0.00091
S10 -0.00076 -0.00020 0.00146
S11 -0.00268 -0.00108 -0.00112
S12 0.00036 -0.00024 0.00055
S13 -0.00119 0.00025 -0.00081
S14 -0.00011 0.00027 -0.00088
S15 0.00036 -0.00044 0.00116
S16 0.12112 -0.02098 0.02325
S17 -0.00078 -0.00073 -0.00011
S18 0.00022 0.00087 0.00179
S19 -0.00025 -0.00009 -0.00051
S20 -0.00036 -0.00034 -0.00007
S21 0.00065 0.00014 -0.00075
S22 -0.00086 0.00036 -0.00134
S23 -0.00083 0.00071 -0.00229
S24 0.00076 0.00120 0.00012
S25 -0.00007 -0.00002 -0.00060
S26 0.00401 -0.00094 0.00471
S27 -0.00002 0.00094 -0.00026
S28 -0.01142 -0.00603 0.00645
S29 0.00018 -0.00077 0.00035
S30 0.00113 -0.00012 -0.00007
S31 0.00113 -0.00065 -0.00053
S32 0.00044 0.00106 -0.00007
Cl1 -0.00300 -0.00221 -0.00111
Cl2 -0.00035 -0.00007 0.00093
Cl3 0.00024 -0.00071 0.00161
Cl4 -0.00017 -0.00123 0.00006
Cl5 0.00020 0.00030 0.00002
Cl6 0.00116 0.00015 0.00127
Cl7 0.00144 -0.00206 0.00010
Cl8 0.00028 0.00042 0.00016
Ti1 0.00143 0.00102 -0.00082
Ti2 0.00034 0.00026 0.00005
Ti3 0.00099 0.00163 -0.00310
Ti4 0.00155 0.00217 0.00184
Ti5 -0.00010 0.00037 0.00014
Ti6 -0.00259 -0.00053 0.00057
Ti7 0.00165 -0.00008 -0.00052
Ti8 0.00028 0.00061 -0.00051
V1 0.00065 -0.00095 -0.00067
V2 -0.01502 -0.01367 0.00091
Nb1 -0.05046 0.01943 0.01215
Nb2 -0.00052 -0.00100 0.00042
Ta1 -0.00040 0.00020 0.00050
Ta2 0.00219 -0.00075 0.00323

S16 moved by 0.00502 0.01413 -0.00019; energy -94052.815481
P1 0.01048 0.02042 0.01594
P2 0.00168 0.00015 -0.00006
S1 0.00020 0.00041 -0.00071
S2 -0.00980 0.00562 0.00788
S3 -0.00036 0.00020 -0.00099
S4 -0.00418 -0.00292 -0.00008
S5 -0.00110 -0.00067 0.00009
S6 -0.00114 0.00393 -0.00045
S7 -0.00063 0.00117 0.00020
S8 -0.00371 0.00252 -0.01953
S9 -0.00018 -0.00084 -0.00094
S10 -0.00048 0.00006 0.00078
S11 -0.00343 -0.00179 -0.00024
S12 -0.00084 -0.00032 0.00099
S13 0.00045 -0.00004 0.00000
S14 -0.00018 -0.00008 -0.00050
S15 -0.00090 -0.00060 0.00163
S16 -0.02251 -0.09421 -0.00161
S17 -0.00078 -0.00058 -0.00020
S18 -0.00008 0.00084 0.00172
S19 0.00039 -0.00038 -0.00117
S20 -0.00053 -0.00023 0.00038
S21 0.00038 0.00002 -0.00079
S22 -0.00059 0.00051 -0.00140
S23 -0.00062 0.00005 -0.00169
S24 -0.00040 0.00034 -0.00066
S25 -0.00012 0.00004 -0.00061
S26 -0.00020 -0.00086 0.00286
S27 0.00001 0.00114 -0.00012
S28 0.00925 -0.00104 -0.00258
S29 0.00017 -0.00072 0.00037
S30 -0.00014 0.00077 -0.00035
S31 0.00110 -0.00132 -0.00052
S32 -0.00026 0.00094 -0.00064
Cl1 0.00208 0.00260 -0.00100
Cl2 0.00010 -0.00027 0.00287
Cl3 -0.00030 -0.00050 0.00177
Cl4 0.00128 0.00063 0.00271
Cl5 0.00014 0.00035 0.00010
Cl6 0.00018 0.00323 0.00067
Cl7 -0.00027 -0.00005 0.00091
Cl8 -0.00001 0.00010 -0.00011
Ti1 -0.00057 0.00029 0.00064
Ti2 0.00177 -0.00032 -0.00057
Ti3 0.00101 -0.00040 -0.00240
Ti4 0.00136 0.00258 0.00050
Ti5 0.00005 0.00004 0.00030
Ti6 -0.00215 0.00011 0.00003
Ti7 0.00214 -0.00072 -0.00067
Ti8 0.00104 -0.00011 -0.00082
V1 0.00209 0.00190 0.00116
V2 0.01426 0.02878 -0.00055
Nb1 0.00281 0.02935 -0.00231
Nb2 0.00172 -0.00124 -0.00053
Ta1 -0.00031 0.00018 0.00011
Ta2 0.00066 0.00087 0.00011

S16 moved by -0.00502 -0.01413 0.00019; energy -94052.815490
P1 -0.01272 -0.01995 -0.01210
P2 0.00103 0.00030 -0.00159
S1 0.00105 0.00047 -0.00095
S2 0.00778 -0.00650 -0.00486
S3 -0.00058 -0.00003 -0.00100
S4 0.00670 0.00318 0.00080
S5 -0.00103 -0.00102 0.00012
S6 0.00424 -0.00205 0.00100
S7 -0.00034 0.00037 -0.00009
S8 0.00520 -0.00337 0.01825
S9 -0.00133 -0.00029 -0.00070
S10 -0.00060 0.00006 0.00147
S11 0.00327 0.00093 -0.00031
S12 0.00065 0.00009 0.00028
S13 0.00204 0.00027 -0.00026
S14 -0.00032 0.00022 -0.00061
S15 0.00109 -0.00482 -0.00036
S16 0.02382 0.09491 -0.00341
S17 -0.00081 -0.00054 -0.00017
S18 0.00031 0.00128 0.00149
S19 0.00027 -0.00026 -0.00059
S20 -0.00048 -0.00021 -0.00061
S21 0.00085 0.00003 -0.00088
S22 -0.00085 0.00046 -0.00119
S23 0.00061 0.00093 -0.00172
S24 -0.00049 -0.00063 0.00228
S25 -0.00004 0.00002 -0.00054
S26 -0.00017 0.00242 -0.00079
S27 0.00029 0.00057 -0.00038
S28 -0.00933 0.00136 0.00307
S29 0.00023 -0.00097 0.00034
S30 -0.00007 0.00097 -0.00073
S31 0.00112 -0.00021 -0.00067
S32 0.00053 0.00073 0.00101
Cl1 -0.00330 -0.00278 -0.00085
Cl2 -0.00099 -0.00041 -0.00154
Cl3 0.00092 -0.00078 0.00184
Cl4 -0.00053 -0.00197 -0.00213
Cl5 0.00030 0.00023 -0.00041
Cl6 -0.00013 -0.00176 0.00157
Cl7 -0.00064 0.00019 0.00183
Cl8 0.00044 0.00054 0.00031
Ti1 -0.00235 -0.00005 0.00033
Ti2 -0.00026 0.00036 -0.00066
Ti3 0.00066 0.00328 -0.00320
Ti4 0.00094 0.00241 0.00221
Ti5 -0.00025 0.00045 0.00031
Ti6 -0.00349 -0.00054 0.00091
Ti7 0.00169 -0.00008 -0.00068
Ti8 -0.00039 0.00136 0.00200
V1 -0.00028 -0.00259 -0.00137
V2 -0.01851 -0.03285 0.00054
Nb1 -0.00683 -0.03159 -0.00059
Nb2 0.00046 -0.00150 0.00144
Ta1 -0.00094 0.00104 0.00006
Ta2 0.00161 -0.00169 0.00239

S16 moved by 0.00506 0.00205 0.01397; energy -94052.814883
P1 0.05265 -0.00087 0.10894
P2 0.00201 0.00234 -0.00118
S1 0.00123 0.00045 -0.00109
S2 -0.00260 0.00162 0.00081
S3 0.00058 -0.00059 -0.00106
S4 0.01816 -0.00884 0.00403
S5 -0.00139 -0.00088 0.00007
S6 0.00024 0.00272 -0.00256
S7 -0.00074 0.00061 -0.00024
S8 -0.00129 -0.01509 0.00408
S9 -0.00187 -0.00003 -0.00085
S10 -0.00043 0.00094 0.00044
S11 -0.00373 -0.00092 -0.00150
S12 0.00056 -0.00066 0.00073
S13 0.00143 0.00019 -0.00053
S14 0.00019 -0.00067 -0.00034
S15 0.00021 -0.00283 -0.00036
S16 -0.06171 -0.00269 -0.16383
S17 -0.00112 -0.00067 -0.00016
S18 -0.00029 0.00081 0.00203
S19 0.00020 -0.00039 -0.00071
S20 -0.00059 -0.00039 0.00013
S21 0.00052 0.00005 -0.00069
S22 -0.00026 0.00039 -0.00088
S23 0.00155 0.00086 0.00061
S24 -0.00217 -0.00481 0.00266
S25 -0.00008 -0.00004 -0.00047
S26 -0.00642 0.00284 0.00759
S27 0.00010 0.00068 0.00004
S28 -0.00342 -0.00007 -0.00178
S29 0.00015 -0.00096 0.00042
S30 -0.00252 0.00143 0.00150
S31 0.00010 -0.00055 0.00051
S32 0.00016 -0.00023 0.00170
Cl1 0.00023 0.00096 -0.00124
Cl2 0.00055 0.00069 0.00760
Cl3 0.00021 -0.00065 0.00178
Cl4 0.00089 0.00203 0.00035
Cl5 0.00007 0.00049 -0.00002
Cl6 -0.00025 0.00038 -0.00041
Cl7 -0.00141 0.00102 0.00104
Cl8 0.00007 0.00021 0.00077
Ti1 -0.00467 -0.00097 0.00256
Ti2 -0.00272 0.00362 0.00309
Ti3 0.00060 0.00128 -0.00168
Ti4 0.00112 0.00163 -0.00007
Ti5 0.00019 0.00042 -0.00026
Ti6 -0.00025 -0.00157 -0.00213
Ti7 0.00230 0.00016 -0.00143
Ti8 0.00134 0.00011 0.00121
V1 0.00066 0.00026 -0.00276
V2 0.00471 0.00935 0.00912
Nb1 0.00387 0.00549 0.02391
Nb2 0.00229 0.00013 -0.00078
Ta1 -0.00092 0.00091 -0.00072
Ta2 0.00174 0.00025 0.00191

S16 moved by -0.00506 -0.00205 -0.01397; energy -94052.814898
P1 -0.05840 0.00334 -0.11432
P2 0.00072 -0.00186 -0.00043
S1 0.00001 0.00042 -0.00057
S2 0.00076 -0.00268 0.00199
S3 -0.00156 0.00078 -0.00093
S4 -0.01620 0.00933 -0.00382
S5 -0.00074 -0.00080 0.00015
S6 0.00296 -0.00099 0.00317
S7 -0.00024 0.00093 0.00035
S8 0.00264 0.01426 -0.00533
S9 0.00041 -0.00107 -0.00081
S10 -0.00064 -0.00081 0.00182
S11 0.00354 0.00005 0.00092
S12 -0.00077 0.00043 0.00052
S13 0.00103 0.00003 0.00028
S14 -0.00069 0.00083 -0.00077
S15 -0.00004 -0.00256 0.00165
S16 0.06578 -0.00123 0.16821
S17 -0.00048 -0.00045 -0.00021
S18 0.00052 0.00133 0.00118
S19 0.00047 -0.00026 -0.00106
S20 -0.00042 -0.00004 -0.00036
S21 0.00070 0.00001 -0.00098
S22 -0.00120 0.00060 -0.00171
S23 -0.00151 0.00010 -0.00398
S24 0.00124 0.00443 -0.00102
S25 -0.00009 0.00010 -0.00070
S26 0.00583 -0.00112 -0.00534
S27 0.00018 0.00103 -0.00054
S28 0.00353 0.00051 0.00213
S29 0.00025 -0.00072 0.00030
S30 0.00221 0.00036 -0.00249
S31 0.00212 -0.00098 -0.00172
S32 0.00011 0.00188 -0.00132
Cl1 -0.00157 -0.00125 -0.00062
Cl2 -0.00146 -0.00140 -0.00632
Cl3 0.00041 -0.00062 0.00183
Cl4 -0.00014 -0.00334 0.00023
Cl5 0.00037 0.00008 -0.00030
Cl6 0.00031 0.00114 0.00264
Cl7 0.00049 -0.00091 0.00166
Cl8 0.00036 0.00042 -0.00057
Ti1 0.00183 0.00125 -0.00162
Ti2 0.00431 -0.00367 -0.00436
Ti3 0.00108 0.00160 -0.00394
Ti4 0.00117 0.00337 0.00279
Ti5 -0.00038 0.00006 0.00087
Ti6 -0.00538 0.00113 0.00310
Ti7 0.00153 -0.00099 0.00007
Ti8 -0.00068 0.00114 -0.00005
V1 0.00116 -0.00093 0.00255
V2 -0.00786 -0.01088 -0.00932
Nb1 -0.00773 -0.00776 -0.02616
Nb2 -0.00008 -0.00290 0.00171
Ta1 -0.00032 0.00030 0.00091
Ta2 0.00055 -0.00107 0.00058

S17 moved by 0.01500 -0.00025 -0.00019; energy -94052.814061
P1 -0.00114 0.00037 0.00192
P2 0.00069 0.00375 -0.00150
S1 0.00063 0.00032 -0.00050
S2 -0.00012 -0.00038 0.00103
S3 -0.00062 -0.00033 -0.00085
S4 0.00112 0.00053 0.00009
S5 -0.00105 -0.00103 0.00065
S6 0.00124 0.00127 0.00023
S7 -0.00033 0.00105 0.00030
S8 0.00064 -0.00035 -0.00052
S9 -0.00465 -0.00262 0.00089
S10 0.00001 -0.00048 0.00077
S11 -0.00248 0.00492 0.00110
S12 -0.00018 -0.00002 0.00095
S13 0.00284 -0.00339 -0.00089
S14 -0.00103 -0.00009 -0.00027
S15 0.00210 -0.00206 0.00303
S16 0.00013 -0.00083 -0.00239
S17 -0.28738 0.03149 0.04092
S18 -0.00023 0.00083 0.00202
S19 0.00401 -0.00105 -0.00121
S20 0.00048 -0.00028 0.00129
S21 0.19605 -0.06913 -0.05229
S22 -0.00047 0.00029 -0.00085
S23 -0.00318 -0.00780 -0.00169
S24 0.00049 -0.00171 0.00133
S25 -0.00436 -0.00087 -0.00182
S26 -0.00022 0.00109 0.00105
S27 0.00008 0.00058 0.00191
S28 0.00008 0.00203 -0.00013
S29 0.00249 -0.00198 -0.00021
S30 -0.00002 0.00098 -0.00095
S31 0.00093 -0.00106 -0.00100
S32 -0.00004 0.00055 0.00114
Cl1 -0.00063 -0.00010 -0.00096
Cl2 -0.00020 -0.00063 0.00056
Cl3 0.00120 0.00076 0.00211
Cl4 0.00050 -0.00083 -0.00009
Cl5 -0.00036 -0.00108 -0.00435
Cl6 0.00078 0.00009 0.00064
Cl7 -0.00065 -0.00001 0.00132
Cl8 0.00037 -0.00019 -0.00009
Ti1 -0.00071 0.00103 0.00104
Ti2 0.00106 0.00001 -0.00126
Ti3 -0.00006 0.00126 -0.00301
Ti4 0.00249 0.00250 0.00105
Ti5 0.03158 -0.00178 0.02514
Ti6 -0.00299 0.00030 0.00083
Ti7 0.00220 0.00036 -0.00188
Ti8 0.00114 -0.00003 0.00074
V1 0.00097 -0.00007 -0.00006
V2 -0.00170 -0.00038 0.00097
Nb1 -0.00293 -0.00252 0.00000
Nb2 0.00276 -0.00339 -0.00089
Ta1 -0.00043 0.00212 -0.00082
Ta2 0.05912 0.04795 -0.01461

S17 moved by -0.01500 0.00025 0.00019; energy -94052.814157
P1 -0.00133 0.00016 0.00127
P2 0.00206 -0.00340 -0.00011
S1 0.00061 0.00056 -0.00114
S2 -0.00167 -0.00066 0.00183
S3 -0.00031 0.00049 -0.00112
S4 0.00126 -0.00022 0.00054
S5 -0.00107 -0.00066 -0.00043
S6 0.00197 0.00045 0.00035
S7 -0.00063 0.00048 -0.00020
S8 0.00082 -0.00053 -0.00055
S9 0.00320 0.00148 -0.00246
S10 -0.00108 0.00056 0.00145
S11 0.00227 -0.00567 -0.00162
S12 -0.00004 -0.00019 0.00032
S13 -0.00035 0.00353 0.00064
S14 0.00048 0.00021 -0.00085
S15 -0.00195 -0.00338 -0.00181
S16 0.00018 -0.00088 -0.00172
S17 0.27146 -0.02935 -0.03737
S18 0.00045 0.00130 0.00120
S19 -0.00326 0.00038 -0.00054
S20 -0.00143 -0.00012 -0.00158
S21 -0.18261 0.06438 0.04653
S22 -0.00098 0.00068 -0.00174
S23 0.00322 0.00866 -0.00171
S24 -0.00131 0.00139 0.00021
S25 0.00418 0.00090 0.00068
S26 -0.00012 0.00052 0.00107
S27 0.00024 0.00115 -0.00241
S28 -0.00011 -0.00166 0.00057
S29 -0.00207 0.00027 0.00089
S30 -0.00021 0.00072 -0.00015
S31 0.00130 -0.00048 -0.00020
S32 0.00030 0.00114 -0.00078
Cl1 -0.00070 -0.00020 -0.00090
Cl2 -0.00071 -0.00006 0.00072
Cl3 -0.00060 -0.00208 0.00149
Cl4 0.00027 -0.00047 0.00072
Cl5 0.00084 0.00166 0.00399
Cl6 -0.00068 0.00140 0.00157
Cl7 -0.00022 0.00014 0.00141
Cl8 0.00006 0.00084 0.00029
Ti1 -0.00219 -0.00076 -0.00008
Ti2 0.00050 0.00008 -0.00002
Ti3 0.00174 0.00165 -0.00258
Ti4 -0.00018 0.00251 0.00166
Ti5 -0.03124 0.00203 -0.02349
Ti6 -0.00269 -0.00073 0.00014
Ti7 0.00164 -0.00117 0.00062
Ti8 -0.00049 0.00129 0.00045
V1 0.00084 -0.00063 -0.00012
V2 -0.00150 -0.00105 -0.00125
Nb1 -0.00113 0.00027 -0.00287
Nb2 -0.00059 0.00071 0.00187
Ta1 -0.00084 -0.00090 0.00097
Ta2 -0.05556 -0.04679 0.01628

S17 moved by 0.00502 0.01413 -0.00019; energy -94052.815474
P1 -0.00129 0.00037 0.00192
P2 0.00147 0.00075 -0.00087
S1 0.00044 0.00095 -0.00119
S2 -0.00037 -0.00014 0.00111
S3 -0.00077 0.00063 -0.00166
S4 0.00148 0.00041 0.00009
S5 -0.00085 -0.00048 -0.00066
S6 0.00152 0.00028 -0.00001
S7 -0.00041 0.00093 0.00007
S8 0.00072 -0.00029 -0.00062
S9 -0.00093 0.00714 -0.00970
S10 -0.00073 0.00014 0.00119
S11 -0.00104 0.01143 0.00051
S12 -0.00038 -0.00017 0.00054
S13 0.00064 -0.00187 -0.00060
S14 -0.00027 -0.00012 -0.00103
S15 0.00154 -0.00252 0.00204
S16 0.00031 -0.00093 -0.00234
S17 -0.06829 -0.07979 0.01501
S18 0.00000 0.00084 0.00201
S19 0.00770 -0.00031 0.00535
S20 -0.00039 -0.00017 -0.00014
S21 0.00118 -0.01034 -0.00033
S22 -0.00055 0.00028 -0.00135
S23 -0.00564 0.00768 0.00082
S24 -0.00194 0.00002 0.00133
S25 -0.00282 0.00070 -0.00512
S26 0.00005 0.00109 0.00103
S27 -0.00032 -0.00017 -0.00148
S28 0.00244 0.00085 0.00022
S29 0.00033 0.00167 -0.00099
S30 0.00011 0.00054 -0.00083
S31 0.00062 -0.00087 -0.00053
S32 0.00022 0.00065 0.00051
Cl1 -0.00073 0.00021 -0.00080
Cl2 -0.00030 -0.00068 0.00047
Cl3 0.00188 0.00216 0.00188
Cl4 0.00074 -0.00100 -0.00005
Cl5 -0.00002 -0.00097 0.00035
Cl6 -0.00104 0.00091 0.00143
Cl7 -0.00073 -0.00020 0.00126
Cl8 -0.00008 0.00036 0.00011
Ti1 -0.00193 -0.00092 0.00151
Ti2 0.00094 -0.00026 -0.00028
Ti3 0.00083 0.00044 -0.00280
Ti4 0.00281 0.00284 0.00072
Ti5 0.01087 0.00771 0.00754
Ti6 -0.00138 0.00058 0.00062
Ti7 0.00251 0.00033 -0.00115
Ti8 0.00022 0.00101 0.00147
V1 0.00113 -0.00040 -0.00010
V2 -0.00199 0.00016 0.00047
Nb1 -0.00394 -0.00175 -0.00019
Nb2 0.00015 0.00017 -0.00026
Ta1 -0.00041 0.00020 0.00276
Ta2 0.05675 0.04988 -0.01937

S17 moved by -0.00502 -0.01413 0.00019; energy -94052.815520
P1 -0.00117 0.00016 0.00129
P2 0.00124 -0.00023 -0.00080
S1 0.00080 -0.00008 -0.00044
S2 -0.00145 -0.00089 0.00173
S3 -0.00015 -0.00048 -0.00030
S4 0.00090 -0.00008 0.00054
S5 -0.00127 -0.00120 0.00086
S6 0.00171 0.00141 0.00056
S7 -0.00055 0.00060 0.00002
S8 0.00071 -0.00057 -0.00043
S9 -0.00051 -0.00806 0.00781
S10 -0.00038 -0.00010 0.00098
S11 0.00088 -0.01199 -0.00109
S12 0.00016 -0.00005 0.00073
S13 0.00180 0.00211 0.00031
S14 -0.00031 0.00019 -0.00015
S15 -0.00136 -0.00290 -0.00078
S16 0.00000 -0.00078 -0.00179
S17 0.06464 0.07469 -0.01407
S18 0.00021 0.00127 0.00121
S19 -0.00685 -0.00028 -0.00676
S20 -0.00065 -0.00029 -0.00008
S21 -0.00144 0.01079 -0.00092
S22 -0.00090 0.00066 -0.00124
S23 0.00542 -0.00695 -0.00424
S24 0.00100 -0.00039 0.00033
S25 0.00275 -0.00068 0.00418
S26 -0.00040 0.00052 0.00108
S27 0.00063 0.00191 0.00089
S28 -0.00240 -0.00049 0.00019
S29 0.00000 -0.00327 0.00156
S30 -0.00031 0.00116 -0.00027
S31 0.00159 -0.00065 -0.00071
S32 0.00001 0.00104 -0.00012
Cl1 -0.00060 -0.00053 -0.00104
Cl2 -0.00058 -0.00003 0.00079
Cl3 -0.00135 -0.00358 0.00174
Cl4 0.00005 -0.00031 0.00065
Cl5 0.00046 0.00150 -0.00074
Cl6 0.00114 0.00056 0.00078
Cl7 -0.00016 0.00033 0.00145
Cl8 0.00053 0.00025 0.00007
Ti1 -0.00096 0.00117 -0.00056
Ti2 0.00067 0.00045 -0.00102
Ti3 0.00083 0.00247 -0.00281
Ti4 -0.00039 0.00228 0.00193
Ti5 -0.01111 -0.00728 -0.00696
Ti6 -0.00419 -0.00103 0.00046
Ti7 0.00138 -0.00115 -0.00004
Ti8 0.00044 0.00026 -0.00022
V1 0.00069 -0.00028 -0.00007
V2 -0.00121 -0.00157 -0.00070
Nb1 -0.00014 -0.00054 -0.00265
Nb2 0.00201 -0.00291 0.00119
Ta1 -0.00088 0.00099 -0.00255
Ta2 -0.05091 -0.04720 0.02011

S17 moved by 0.00506 0.00205 0.01397; energy -94052.815582
P1 -0.00118 0.00041 0.00155
P2 0.00079 0.00063 -0.00057
S1 0.00093 0.00005 -0.00003
S2 -0.00094 -0.00057 0.00159
S3 -0.00069 -0.00100 -0.00003
S4 0.00098 0.00019 0.00029
S5 -0.00132 -0.00130 0.00168
S6 0.00153 0.00083 0.00028
S7 -0.00049 0.00102 0.00036
S8 0.00084 -0.00060 -0.00056
S9 -0.00376 -0.01316 0.01011
S10 -0.00030 -0.00001 0.00134
S11 -0.00039 -0.00117 0.00116
S12 -0.00002 -0.00024 0.00086
S13 0.00372 0.00097 -0.00337
S14 -0.00056 -0.00022 -0.00127
S15 0.00239 -0.00198 0.00376
S16 0.00011 -0.00085 -0.00214
S17 -0.05542 -0.00253 -0.06975
S18 0.00011 0.00098 0.00184
S19 0.00768 0.00151 0.00129
S20 -0.00007 -0.00004 0.00073
S21 -0.00387 0.00057 -0.00265
S22 -0.00064 0.00050 -0.00134
S23 -0.00103 0.00349 -0.00252
S24 -0.00081 0.00013 0.00099
S25 -0.00244 -0.00207 0.00028
S26 -0.00033 0.00100 0.00087
S27 0.00008 0.00092 0.00232
S28 -0.00046 0.00075 0.00015
S29 0.00237 -0.00079 0.00166
S30 0.00008 0.00080 -0.00080
S31 0.00066 -0.00105 -0.00069
S32 0.00019 0.00082 0.00017
Cl1 -0.00059 -0.00064 -0.00117
Cl2 -0.00040 -0.00051 0.00057
Cl3 0.00061 -0.00027 0.00170
Cl4 0.00028 -0.00064 0.00035
Cl5 -0.00105 0.00219 0.00473
Cl6 -0.00123 0.00119 0.00132
Cl7 -0.00059 0.00004 0.00129
Cl8 0.00040 0.00017 -0.00008
Ti1 0.00084 0.00190 0.00010
Ti2 0.00069 0.00009 -0.00086
Ti3 0.00120 0.00137 -0.00330
Ti4 0.00151 0.00325 0.00231
Ti5 0.03981 -0.00663 0.04541
Ti6 -0.00194 0.00055 0.00087
Ti7 0.00144 0.00000 -0.00126
Ti8 0.00099 0.00004 0.00072
V1 0.00093 -0.00019 -0.00018
V2 -0.00089 -0.00068 -0.00011
Nb1 -0.00134 -0.00106 -0.00128
Nb2 0.00070 -0.00088 0.00136
Ta1 -0.00090 0.00254 -0.00365
Ta2 0.01179 0.01012 0.00352

S17 moved by -0.00506 -0.00205 -0.01397; energy -94052.815613
P1 -0.00129 0.00013 0.00165
P2 0.00194 -0.00013 -0.00109
S1 0.00032 0.00084 -0.00163
S2 -0.00085 -0.00047 0.00126
S3 -0.00023 0.00118 -0.00195
S4 0.00142 0.00011 0.00034
S5 -0.00081 -0.00040 -0.00147
S6 0.00167 0.00087 0.00029
S7 -0.00048 0.00052 -0.00025
S8 0.00063 -0.00028 -0.00052
S9 0.00239 0.01223 -0.01189
S10 -0.00079 0.00011 0.00088
S11 0.00022 0.00024 -0.00173
S12 -0.00018 0.00003 0.00042
S13 -0.00134 -0.00075 0.00315
S14 0.00003 0.00034 0.00012
S15 -0.00233 -0.00347 -0.00260
S16 0.00021 -0.00087 -0.00197
S17 0.05351 0.00185 0.06600
S18 0.00013 0.00112 0.00136
S19 -0.00686 -0.00201 -0.00293
S20 -0.00092 -0.00042 -0.00098
S21 0.00337 0.00009 0.00145
S22 -0.00084 0.00046 -0.00124
S23 0.00106 -0.00256 -0.00094
S24 -0.00012 -0.00043 0.00068
S25 0.00220 0.00202 -0.00142
S26 -0.00002 0.00059 0.00123
S27 0.00024 0.00080 -0.00273
S28 0.00040 -0.00034 0.00026
S29 -0.00197 -0.00098 -0.00095
S30 -0.00030 0.00091 -0.00030
S31 0.00155 -0.00049 -0.00052
S32 0.00007 0.00086 0.00022
Cl1 -0.00074 0.00036 -0.00067
Cl2 -0.00051 -0.00019 0.00071
Cl3 0.00001 -0.00103 0.00190
Cl4 0.00050 -0.00066 0.00026
Cl5 0.00140 -0.00159 -0.00503
Cl6 0.00130 0.00031 0.00090
Cl7 -0.00030 0.00007 0.00143
Cl8 0.00004 0.00047 0.00028
Ti1 -0.00375 -0.00162 0.00083
Ti2 0.00086 -0.00003 -0.00040
Ti3 0.00046 0.00151 -0.00232
Ti4 0.00078 0.00177 0.00041
Ti5 -0.03744 0.00628 -0.04184
Ti6 -0.00365 -0.00091 0.00012
Ti7 0.00239 -0.00081 -0.00004
Ti8 -0.00031 0.00120 0.00050
V1 0.00088 -0.00051 -0.00001
V2 -0.00232 -0.00074 -0.00013
Nb1 -0.00270 -0.00118 -0.00158
Nb2 0.00148 -0.00186 -0.00041
Ta1 -0.00036 -0.00128 0.00379
Ta2 -0.01002 -0.01131 -0.00099

S18 moved by 0.01500 -0.00025 -0.00019; energy -94052.814024
P1 -0.00107 0.00062 0.00221
P2 0.00193 -0.00021 -0.00144
S1 0.00143 0.00092 -0.00117
S2 -0.00123 -0.00007 0.00128
S3 -0.00068 0.00054 -0.00118
S4 0.00150 -0.00006 -0.00074
S5 -0.00143 -0.00043 -0.00017
S6 0.00195 0.00120 0.00011
S7 -0.00055 0.00117 -0.00042
S8 0.00075 -0.00052 -0.00075
S9 0.00005 -0.00086 -0.00051
S10 -0.00364 -0.00071 0.00283
S11 -0.00018 -0.00050 0.00015
S12 -0.00035 0.00303 0.00039
S13 0.00087 0.00012 0.00067
S14 0.00287 -0.00130 -0.00094
S15 0.00016 -0.00279 -0.00022
S16 0.00004 -0.00103 -0.00243
S17 -0.00114 -0.00056 -0.00008
S18 -0.28847 0.04704 0.01431
S19 0.00030 0.00003 0.00203
S20 0.00401 0.00059 0.00096
S21 0.00044 -0.00017 -0.00069
S22 0.19156 -0.05775 -0.05059
S23 0.00009 0.00018 -0.00122
S24 -0.00307 -0.00135 -0.00779
S25 -0.00011 0.00006 -0.00044
S26 -0.00405 0.00174 -0.00149
S27 0.00086 0.00381 -0.00019
S28 -0.00157 0.00133 0.00304
S29 0.00005 -0.00066 0.00028
S30 0.00176 0.00016 -0.00276
S31 0.00106 -0.00129 -0.00041
S32 -0.00022 -0.00587 0.00036
Cl1 -0.00071 -0.00003 -0.00093
Cl2 0.00203 0.00202 0.00041
Cl3 0.00050 -0.00091 0.00139
Cl4 0.00235 -0.00066 0.00207
Cl5 0.00305 -0.00128 -0.00119
Cl6 -0.00026 0.00044 0.00077
Cl7 0.00255 -0.00097 0.00060
Cl8 0.00001 -0.00003 -0.00007
Ti1 -0.00142 -0.00041 0.00027
Ti2 0.00107 -0.00118 0.00097
Ti3 0.00091 0.00130 -0.00210
Ti4 0.00105 0.00278 0.00138
Ti5 0.00110 -0.00063 -0.00094
Ti6 -0.00266 0.00246 -0.00061
Ti7 0.03094 0.02170 -0.00823
Ti8 0.00058 0.00035 0.00337
V1 0.00161 -0.00034 -0.00087
V2 -0.00074 -0.00127 0.00066
Nb1 -0.00132 -0.00121 0.00053
Nb2 0.05713 -0.00760 0.04898
Ta1 -0.00193 -0.00120 0.00087
Ta2 0.00028 0.00022 -0.00040

S18 moved by -0.01500 0.00025 0.00019; energy -94052.813947
P1 -0.00139 -0.00007 0.00100
P2 0.00083 0.00077 -0.00012
S1 -0.00020 -0.00004 -0.00049
S2 -0.00056 -0.00096 0.00159
S3 -0.00027 -0.00036 -0.00080
S4 0.00089 0.00034 0.00137
S5 -0.00069 -0.00126 0.00038
S6 0.00127 0.00050 0.00047
S7 -0.00042 0.00037 0.00052
S8 0.00073 -0.00037 -0.00034
S9 -0.00153 -0.00023 -0.00115
S10 0.00257 0.00085 -0.00055
S11 -0.00002 -0.00035 -0.00070
S12 0.00013 -0.00336 0.00085
S13 0.00162 0.00010 -0.00095
S14 -0.00336 0.00149 -0.00010
S15 0.00003 -0.00264 0.00148
S16 0.00027 -0.00069 -0.00169
S17 -0.00047 -0.00056 -0.00028
S18 0.30341 -0.04898 -0.01364
S19 0.00037 -0.00069 -0.00381
S20 -0.00514 -0.00106 -0.00122
S21 0.00079 0.00024 -0.00098
S22 -0.20614 0.06355 0.05191
S23 -0.00010 0.00078 -0.00218
S24 0.00214 0.00098 0.00946
S25 -0.00007 -0.00001 -0.00072
S26 0.00368 -0.00019 0.00361
S27 -0.00064 -0.00207 -0.00031
S28 0.00157 -0.00098 -0.00270
S29 0.00035 -0.00102 0.00044
S30 -0.00197 0.00157 0.00175
S31 0.00117 -0.00026 -0.00080
S32 0.00048 0.00756 -0.00004
Cl1 -0.00063 -0.00026 -0.00091
Cl2 -0.00286 -0.00263 0.00086
Cl3 0.00013 -0.00036 0.00224
Cl4 -0.00151 -0.00064 -0.00139
Cl5 -0.00252 0.00181 0.00083
Cl6 0.00033 0.00105 0.00145
Cl7 -0.00347 0.00113 0.00215
Cl8 0.00042 0.00067 0.00027
Ti1 -0.00148 0.00066 0.00067
Ti2 0.00047 0.00119 -0.00224
Ti3 0.00075 0.00160 -0.00352
Ti4 0.00123 0.00221 0.00133
Ti5 -0.00126 0.00107 0.00153
Ti6 -0.00299 -0.00281 0.00158
Ti7 -0.02778 -0.02368 0.00724
Ti8 0.00008 0.00091 -0.00212
V1 0.00019 -0.00035 0.00069
V2 -0.00246 -0.00015 -0.00090
Nb1 -0.00274 -0.00106 -0.00340
Nb2 -0.05593 0.00524 -0.04992
Ta1 0.00071 0.00241 -0.00069
Ta2 0.00202 -0.00103 0.00289

S18 moved by 0.00502 0.01413 -0.00019; energy -94052.815731
P1 -0.00121 -0.00003 0.00216
P2 0.00297 0.00143 -0.00051
S1 0.00103 0.00093 -0.00104
S2 -0.00109 0.00090 0.00054
S3 -0.00053 0.00040 -0.00117
S4 0.00151 0.00127 -0.00090
S5 -0.00121 -0.00187 -0.00014
S6 0.00209 0.00124 0.00041
S7 -0.00053 0.00076 0.00005
S8 0.00096 -0.00021 -0.00103
S9 -0.00085 -0.00037 -0.00090
S10 -0.00070 0.00484 0.00001
S11 -0.00043 -0.00030 -0.00020
S12 -0.00052 0.00477 -0.00022
S13 0.00123 0.00009 -0.00009
S14 0.00232 -0.00030 0.00112
S15 0.00050 -0.00298 0.00063
S16 0.00030 -0.00121 -0.00247
S17 -0.00114 -0.00071 -0.00012
S18 -0.05461 -0.04920 -0.00193
S19 -0.00110 -0.00031 0.00031
S20 0.00750 0.00543 0.00504
S21 0.00063 -0.00046 -0.00110
S22 0.00770 -0.00975 -0.00158
S23 -0.00020 0.00046 -0.00175
S24 -0.00105 -0.00082 0.00496
S25 -0.00011 0.00018 -0.00042
S26 -0.00352 0.00629 -0.00820
S27 -0.00009 0.00154 0.00014
S28 -0.00001 0.00263 -0.00222
S29 0.00041 -0.00080 0.00033
S30 0.00186 -0.00094 0.00039
S31 0.00101 -0.00061 -0.00064
S32 -0.00176 0.00491 0.00289
Cl1 -0.00069 -0.00004 -0.00112
Cl2 0.00281 0.00357 0.00054
Cl3 0.00034 -0.00060 0.00156
Cl4 0.00112 -0.00081 0.00125
Cl5 -0.00133 0.00022 0.00010
Cl6 -0.00054 0.00062 0.00080
Cl7 -0.00234 -0.00073 0.00197
Cl8 0.00010 0.00046 0.00007
Ti1 -0.00131 -0.00022 0.00082
Ti2 -0.00007 -0.00458 0.00248
Ti3 0.00093 0.00130 -0.00239
Ti4 0.00130 0.00220 0.00168
Ti5 -0.00047 0.00098 0.00010
Ti6 -0.00169 0.00001 0.00026
Ti7 0.02762 0.02683 -0.01027
Ti8 0.00011 0.00141 0.00088
V1 0.00151 0.00035 -0.00062
V2 -0.00147 -0.00019 0.00045
Nb1 -0.00161 -0.00360 0.00084
Nb2 0.01457 0.00515 0.00563
Ta1 -0.00201 0.00050 0.00034
Ta2 0.00179 -0.00006 0.00221

S18 moved by -0.00502 -0.01413 0.00019; energy -94052.815687
P1 -0.00125 0.00056 0.00104
P2 -0.00034 -0.00100 -0.00129
S1 0.00021 -0.00004 -0.00060
S2 -0.00073 -0.00193 0.00229
S3 -0.00038 -0.00025 -0.00080
S4 0.00087 -0.00093 0.00151
S5 -0.00092 0.00019 0.00035
S6 0.00113 0.00045 0.00015
S7 -0.00043 0.00077 0.00005
S8 0.00047 -0.00066 -0.00002
S9 -0.00061 -0.00072 -0.00075
S10 -0.00030 -0.00481 0.00230
S11 0.00023 -0.00054 -0.00035
S12 0.00030 -0.00516 0.00152
S13 0.00125 0.00015 -0.00016
S14 -0.00292 0.00035 -0.00219
S15 -0.00032 -0.00244 0.00064
S16 0.00001 -0.00051 -0.00164
S17 -0.00046 -0.00040 -0.00025
S18 0.05512 0.05407 0.00446
S19 0.00179 -0.00035 -0.00207
S20 -0.00871 -0.00609 -0.00543
S21 0.00059 0.00052 -0.00054
S22 -0.00746 0.01027 -0.00144
S23 0.00018 0.00051 -0.00166
S24 0.00007 0.00057 -0.00332
S25 -0.00005 -0.00012 -0.00073
S26 0.00306 -0.00459 0.01015
S27 0.00040 0.00025 -0.00068
S28 -0.00006 -0.00222 0.00271
S29 -0.00001 -0.00087 0.00037
S30 -0.00197 0.00262 -0.00146
S31 0.00122 -0.00091 -0.00056
S32 0.00219 -0.00295 -0.00253
Cl1 -0.00064 -0.00026 -0.00073
Cl2 -0.00356 -0.00411 0.00072
Cl3 0.00030 -0.00069 0.00205
Cl4 -0.00033 -0.00049 -0.00061
Cl5 0.00182 0.00038 -0.00043
Cl6 0.00063 0.00088 0.00144
Cl7 0.00144 0.00088 0.00077
Cl8 0.00035 0.00019 0.00014
Ti1 -0.00159 0.00047 0.00013
Ti2 0.00167 0.00481 -0.00387
Ti3 0.00073 0.00162 -0.00324
Ti4 0.00100 0.00279 0.00101
Ti5 0.00029 -0.00049 0.00051
Ti6 -0.00394 -0.00046 0.00072
Ti7 -0.02630 -0.03023 0.01011
Ti8 0.00054 -0.00015 0.00030
V1 0.00025 -0.00113 0.00049
V2 -0.00174 -0.00124 -0.00072
Nb1 -0.00244 0.00135 -0.00371
Nb2 -0.01186 -0.00787 -0.00432
Ta1 0.00077 0.00069 -0.00017
Ta2 0.00048 -0.00080 0.00027

S18 moved by 0.00506 0.00205 0.01397; energy -94052.815530
P1 -0.00113 0.00055 0.00105
P2 0.00368 0.00110 0.00074
S1 0.00036 0.00050 -0.00062
S2 -0.00062 -0.00145 0.00278
S3 -0.00135 0.00017 -0.00103
S4 0.00091 -0.00116 0.00162
S5 -0.00125 -0.00116 -0.00001
S6 0.00132 0.00090 0.00074
S7 -0.00080 0.00091 0.00003
S8 0.00116 -0.00080 -0.00073
S9 -0.00034 -0.00074 -0.00036
S10 -0.00321 -0.00553 0.00630
S11 0.00015 -0.00076 0.00004
S12 -0.00048 -0.00232 0.00130
S13 0.00120 -0.00020 -0.00058
S14 0.00157 0.00103 -0.00104
S15 -0.00002 -0.00265 0.00084
S16 -0.00001 -0.00079 -0.00177
S17 -0.00056 -0.00032 -0.00008
S18 -0.08017 -0.00150 -0.06947
S19 0.00225 -0.00048 -0.00004
S20 0.00807 0.00877 0.00304
S21 0.00104 -0.00033 -0.00084
S22 0.01381 -0.00291 -0.01315
S23 0.00031 0.00024 -0.00181
S24 -0.00582 0.00348 0.00512
S25 -0.00009 0.00002 -0.00073
S26 0.00000 -0.00405 0.00857
S27 -0.00093 0.00215 -0.00083
S28 -0.00135 0.00127 0.01027
S29 0.00015 -0.00089 0.00005
S30 -0.00031 -0.00041 -0.00269
S31 0.00135 -0.00098 -0.00084
S32 -0.00085 0.00237 -0.00221
Cl1 -0.00065 -0.00024 -0.00087
Cl2 0.00095 0.00081 0.00023
Cl3 0.00017 -0.00043 0.00201
Cl4 0.00305 -0.00030 0.00393
Cl5 -0.00144 0.00039 -0.00035
Cl6 -0.00023 0.00096 0.00129
Cl7 -0.00258 0.00051 0.00083
Cl8 0.00011 0.00012 -0.00005
Ti1 -0.00133 0.00059 0.00013
Ti2 0.00168 0.00038 -0.00190
Ti3 0.00106 0.00131 -0.00312
Ti4 0.00097 0.00279 0.00156
Ti5 -0.00084 -0.00027 0.00163
Ti6 -0.00330 0.00091 0.00148
Ti7 0.01482 0.00710 0.00781
Ti8 0.00145 0.00053 0.00067
V1 0.00100 -0.00012 0.00014
V2 -0.00070 -0.00115 0.00049
Nb1 -0.00175 0.00203 -0.00358
Nb2 0.04997 -0.01102 0.04304
Ta1 0.00017 0.00072 0.00037
Ta2 -0.00057 0.00029 0.00056

S18 moved by -0.00506 -0.00205 -0.01397; energy -94052.815460
P1 -0.00135 -0.00002 0.00217
P2 -0.00110 -0.00079 -0.00235
S1 0.00090 0.00038 -0.00104
S2 -0.00119 0.00044 0.00008
S3 0.00040 0.00002 -0.00095
S4 0.00149 0.00148 -0.00101
S5 -0.00088 -0.00051 0.00022
S6 0.00193 0.00081 -0.00017
S7 -0.00018 0.00063 0.00008
S8 0.00032 -0.00007 -0.00036
S9 -0.00113 -0.00036 -0.00129
S10 0.00203 0.00557 -0.00391
S11 -0.00035 -0.00009 -0.00059
S12 0.00028 0.00215 0.00000
S13 0.00127 0.00042 0.00036
S14 -0.00194 -0.00089 -0.00008
S15 0.00021 -0.00277 0.00045
S16 0.00034 -0.00093 -0.00236
S17 -0.00105 -0.00081 -0.00029
S18 0.08213 0.00344 0.07628
S19 -0.00166 -0.00015 -0.00168
S20 -0.00930 -0.00962 -0.00338
S21 0.00015 0.00039 -0.00083
S22 -0.01368 0.00336 0.01041
S23 -0.00034 0.00073 -0.00160
S24 0.00508 -0.00369 -0.00323
S25 -0.00008 0.00003 -0.00043
S26 -0.00041 0.00581 -0.00666
S27 0.00123 -0.00044 0.00034
S28 0.00131 -0.00092 -0.01011
S29 0.00024 -0.00079 0.00067
S30 0.00016 0.00219 0.00161
S31 0.00087 -0.00054 -0.00036
S32 0.00115 -0.00057 0.00261
Cl1 -0.00069 -0.00004 -0.00097
Cl2 -0.00187 -0.00149 0.00104
Cl3 0.00047 -0.00085 0.00159
Cl4 -0.00214 -0.00099 -0.00317
Cl5 0.00190 0.00019 0.00008
Cl6 0.00029 0.00055 0.00094
Cl7 0.00170 -0.00037 0.00193
Cl8 0.00033 0.00054 0.00026
Ti1 -0.00158 -0.00036 0.00082
Ti2 -0.00015 -0.00045 0.00068
Ti3 0.00061 0.00156 -0.00249
Ti4 0.00132 0.00218 0.00115
Ti5 0.00067 0.00076 -0.00106
Ti6 -0.00234 -0.00137 -0.00052
Ti7 -0.01106 -0.00804 -0.00917
Ti8 -0.00078 0.00074 0.00048
V1 0.00080 -0.00060 -0.00032
V2 -0.00255 -0.00024 -0.00082
Nb1 -0.00232 -0.00435 0.00075
Nb2 -0.05089 0.00931 -0.04563
Ta1 -0.00145 0.00049 -0.00020
Ta2 0.00289 -0.00111 0.00197

S19 moved by 0.01500 -0.00025 -0.00019; energy -94052.814810
P1 -0.00099 0.00079 0.00241
P2 0.00026 0.00017 -0.00020
S1 0.00034 0.00023 -0.00090
S2 -0.00099 -0.00024 0.00106
S3 -0.00094 -0.00013 -0.00107
S4 0.00111 0.00082 -0.00063
S5 -0.00118 -0.00069 0.00020
S6 0.00155 0.00092 -0.00014
S7 -0.00053 0.00098 -0.00013
S8 0.00096 -0.00064 -0.00082
S9 -0.00304 -0.00008 -0.00107
S10 -0.00062 -0.00017 0.00100
S11 -0.00105 -0.00113 -0.00098
S12 -0.00019 -0.00042 0.00061
S13 0.00107 0.00056 0.00668
S14 -0.00040 -0.00005 -0.00044
S15 0.00030 -0.00276 0.00027
S16 0.00074 -0.00100 -0.00239
S17 0.00293 0.00572 0.00521
S18 0.00006 -0.00047 0.00399
S19 -0.18781 0.01020 -0.00202
S20 0.00764 -0.01038 -0.00148
S21 0.00214 -0.00026 -0.00230
S22 0.00312 0.00087 0.00519
S23 0.01429 -0.00766 0.00625
S24 0.00197 -0.00490 -0.00289
S25 -0.00042 -0.00013 -0.00114
S26 0.00038 0.00220 -0.00071
S27 -0.00110 0.00004 0.00016
S28 0.00702 0.00158 -0.01555
S29 -0.00036 0.00063 0.00009
S30 0.00664 0.00764 -0.00264
S31 -0.00060 -0.00353 0.00095
S32 0.00079 0.00054 0.00192
Cl1 -0.00073 -0.00058 -0.00050
Cl2 0.00295 -0.00287 -0.00259
Cl3 0.00048 -0.00134 0.00180
Cl4 0.00048 -0.00089 -0.00034
Cl5 0.01164 0.00432 -0.00820
Cl6 0.00011 0.00055 0.00093
Cl7 -0.00151 0.00038 0.00046
Cl8 0.00068 -0.00040 -0.00015
Ti1 -0.00078 0.00094 0.00050
Ti2 0.00093 0.00011 -0.00047
Ti3 0.00074 0.00169 -0.00271
Ti4 0.00160 0.00441 -0.00013
Ti5 0.01037 0.01027 0.00064
Ti6 0.02841 -0.01555 -0.01047
Ti7 0.00357 0.00033 -0.00199
Ti8 0.00133 0.00000 0.00286
V1 0.00096 0.00099 0.00017
V2 -0.00142 -0.00018 0.00037
Nb1 -0.00176 -0.00348 0.00132
Nb2 0.06118 0.00227 -0.00158
Ta1 0.00023 0.00136 0.00104
Ta2 0.02750 -0.00163 0.02047

S19 moved by -0.01500 0.00025 0.00019; energy -94052.814818
P1 -0.00148 -0.00025 0.00079
P2 0.00253 0.00030 -0.00142
S1 0.00090 0.00065 -0.00075
S2 -0.00081 -0.00078 0.00180
S3 -0.00001 0.00029 -0.00090
S4 0.00127 -0.00049 0.00124
S5 -0.00095 -0.00100 0.00003
S6 0.00168 0.00078 0.00070
S7 -0.00044 0.00055 0.00024
S8 0.00051 -0.00024 -0.00026
S9 0.00167 -0.00106 -0.00042
S10 -0.00046 0.00027 0.00122
S11 0.00086 0.00021 0.00054
S12 -0.00003 0.00019 0.00065
S13 0.00147 -0.00037 -0.00706
S14 -0.00014 0.00018 -0.00069
S15 -0.00012 -0.00267 0.00100
S16 -0.00041 -0.00072 -0.00173
S17 -0.00471 -0.00699 -0.00565
S18 0.00020 0.00252 -0.00068
S19 0.18480 -0.01197 -0.00015
S20 -0.00859 0.00980 0.00122
S21 -0.00084 0.00048 0.00074
S22 -0.00446 0.00015 -0.00757
S23 -0.01454 0.00874 -0.00980
S24 -0.00281 0.00446 0.00450
S25 0.00027 0.00021 -0.00006
S26 -0.00066 -0.00052 0.00272
S27 0.00139 0.00170 -0.00070
S28 -0.00695 -0.00109 0.01573
S29 0.00077 -0.00230 0.00065
S30 -0.00670 -0.00564 0.00152
S31 0.00286 0.00192 -0.00215
S32 -0.00051 0.00112 -0.00153
Cl1 -0.00060 0.00027 -0.00134
Cl2 -0.00387 0.00219 0.00389
Cl3 0.00015 0.00004 0.00182
Cl4 0.00031 -0.00041 0.00096
Cl5 -0.01145 -0.00385 0.00805
Cl6 -0.00004 0.00095 0.00130
Cl7 0.00065 -0.00027 0.00219
Cl8 -0.00023 0.00103 0.00035
Ti1 -0.00210 -0.00070 0.00042
Ti2 0.00063 -0.00005 -0.00080
Ti3 0.00092 0.00122 -0.00290
Ti4 0.00068 0.00065 0.00283
Ti5 -0.01053 -0.01005 0.00007
Ti6 -0.03559 0.01658 0.01246
Ti7 0.00029 -0.00113 0.00069
Ti8 -0.00069 0.00126 -0.00164
V1 0.00083 -0.00168 -0.00034
V2 -0.00176 -0.00123 -0.00061
Nb1 -0.00226 0.00116 -0.00412
Nb2 -0.05417 -0.00526 0.00223
Ta1 -0.00146 -0.00015 -0.00086
Ta2 -0.02523 0.00098 -0.01848

S19 moved by 0.00502 0.01413 -0.00019; energy -94052.815314
P1 -0.00137 0.00024 0.00142
P2 0.00289 0.00098 -0.00298
S1 0.00021 0.00095 -0.00175
S2 -0.00054 -0.00030 0.00126
S3 -0.00077 0.00076 -0.00224
S4 0.00154 0.00009 0.00017
S5 -0.00090 -0.00085 -0.00062
S6 0.00125 0.00091 0.00035
S7 -0.00050 0.00065 -0.00017
S8 0.00075 -0.00010 -0.00052
S9 0.00047 0.00035 0.00078
S10 -0.00051 -0.00013 0.00100
S11 -0.00137 0.00531 -0.01196
S12 -0.00028 0.00005 0.00078
S13 0.00171 0.00044 0.00087
S14 -0.00044 0.00020 -0.00031
S15 0.00027 -0.00289 0.00056
S16 0.00013 -0.00089 -0.00217
S17 -0.00022 0.00177 0.00359
S18 0.00042 0.00048 0.00211
S19 -0.05340 -0.10766 -0.02361
S20 -0.01158 0.00479 0.00354
S21 0.00346 0.00521 0.00423
S22 0.00089 -0.00074 0.00053
S23 -0.00032 -0.00182 -0.00237
S24 0.00126 -0.00339 -0.00070
S25 0.00182 0.00159 -0.00268
S26 0.00247 0.00109 0.00039
S27 -0.00018 0.00296 -0.00323
S28 0.00172 -0.00276 -0.00102
S29 -0.00078 0.00081 0.00042
S30 0.01007 0.00366 -0.00190
S31 -0.00157 0.00621 -0.00048
S32 0.00002 0.00128 -0.00056
Cl1 -0.00086 0.00006 -0.00140
Cl2 -0.00212 0.00023 0.00082
Cl3 0.00012 0.00004 0.00179
Cl4 0.00047 -0.00082 0.00014
Cl5 0.00658 0.00060 -0.00382
Cl6 -0.00010 0.00071 0.00114
Cl7 -0.00111 0.00009 0.00375
Cl8 -0.00047 0.00042 0.00015
Ti1 -0.00013 0.00224 0.00187
Ti2 0.00117 -0.00060 -0.00053
Ti3 0.00084 0.00114 -0.00248
Ti4 0.00285 0.00204 0.00236
Ti5 0.01292 0.04196 -0.00459
Ti6 -0.00636 0.00879 0.00828
Ti7 0.00153 0.00044 -0.00075
Ti8 0.00068 0.00140 0.00110
V1 0.00167 -0.00094 -0.00076
V2 -0.00183 -0.00037 0.00014
Nb1 -0.00362 -0.00100 -0.00041
Nb2 0.02093 0.02006 0.00170
Ta1 0.00025 -0.00095 0.00437
Ta2 0.00998 0.00515 0.02429

S19 moved by -0.00502 -0.01413 0.00019; energy -94052.815305
P1 -0.00110 0.00029 0.00176
P2 -0.00016 -0.00056 0.00137
S1 0.00102 -0.00007 0.00015
S2 -0.00125 -0.00072 0.00164
S3 -0.00019 -0.00059 0.00031
S4 0.00079 0.00019 0.00048
S5 -0.00121 -0.00087 0.00087
S6 0.00198 0.00080 0.00025
S7 -0.00048 0.00090 0.00027
S8 0.00073 -0.00079 -0.00058
S9 -0.00194 -0.00145 -0.00235
S10 -0.00057 0.00033 0.00131
S11 0.00116 -0.00603 0.01118
S12 0.00004 -0.00030 0.00047
S13 0.00083 -0.00021 -0.00112
S14 0.00000 -0.00003 -0.00077
S15 -0.00013 -0.00252 0.00069
S16 0.00017 -0.00083 -0.00194
S17 -0.00149 -0.00286 -0.00399
S18 -0.00015 0.00169 0.00109
S19 0.05450 0.11012 0.02101
S20 0.01061 -0.00533 -0.00382
S21 -0.00218 -0.00527 -0.00598
S22 -0.00234 0.00170 -0.00314
S23 0.00041 0.00271 -0.00104
S24 -0.00218 0.00309 0.00234
S25 -0.00205 -0.00157 0.00161
S26 -0.00272 0.00054 0.00168
S27 0.00046 -0.00120 0.00272
S28 -0.00183 0.00312 0.00154
S29 0.00121 -0.00253 0.00026
S30 -0.00996 -0.00182 0.00082
S31 0.00366 -0.00757 -0.00063
S32 0.00026 0.00037 0.00093
Cl1 -0.00045 -0.00039 -0.00046
Cl2 0.00123 -0.00089 0.00044
Cl3 0.00050 -0.00134 0.00181
Cl4 0.00030 -0.00048 0.00051
Cl5 -0.00625 -0.00010 0.00353
Cl6 0.00018 0.00078 0.00108
Cl7 0.00023 0.00000 -0.00105
Cl8 0.00092 0.00022 0.00005
Ti1 -0.00272 -0.00196 -0.00093
Ti2 0.00032 0.00054 -0.00072
Ti3 0.00083 0.00175 -0.00313
Ti4 -0.00055 0.00300 0.00033
Ti5 -0.01414 -0.04483 0.00575
Ti6 0.00081 -0.00938 -0.00733
Ti7 0.00224 -0.00127 -0.00070
Ti8 0.00005 -0.00015 0.00011
V1 0.00014 0.00028 0.00060
V2 -0.00137 -0.00103 -0.00036
Nb1 -0.00044 -0.00122 -0.00253
Nb2 -0.01860 -0.02284 -0.00070
Ta1 -0.00155 0.00213 -0.00432
Ta2 -0.00757 -0.00559 -0.02146

S19 moved by 0.00506 0.00205 0.01397; energy -94052.814885
P1 -0.00063 -0.00024 0.00065
P2 0.00120 -0.00013 -0.00150
S1 0.00053 -0.00006 -0.00009
S2 -0.00102 -0.00073 0.00151
S3 -0.00071 -0.00113 -0.00005
S4 0.00048 0.00077 0.00026
S5 -0.00114 -0.00125 0.00075
S6 0.00142 0.00125 -0.00002
S7 -0.00043 0.00071 0.00017
S8 0.00066 -0.00063 -0.00017
S9 0.00354 -0.00279 0.00949
S10 -0.00026 -0.00016 0.00110
S11 -0.00095 -0.00775 0.00661
S12 -0.00028 -0.00017 0.00074
S13 0.00374 -0.00112 0.00503
S14 -0.00068 0.00034 -0.00029
S15 0.00005 -0.00251 0.00078
S16 -0.00005 -0.00108 -0.00186
S17 0.00017 0.00760 0.00320
S18 0.00293 0.00075 0.00218
S19 -0.06348 -0.03639 -0.15967
S20 0.00082 -0.00158 -0.00164
S21 0.00640 0.00936 0.00368
S22 0.00961 -0.00015 0.00162
S23 0.00908 -0.00353 -0.00323
S24 0.00097 -0.00253 -0.00191
S25 -0.00044 0.00007 -0.00175
S26 0.00072 0.00096 0.00068
S27 -0.00104 -0.00448 0.00324
S28 -0.01046 0.00223 0.01095
S29 0.00008 -0.00077 -0.00027
S30 0.00289 0.00229 -0.00351
S31 -0.00171 0.00380 -0.00382
S32 -0.00032 0.00136 0.00084
Cl1 -0.00046 -0.00068 -0.00149
Cl2 -0.00123 -0.00059 -0.00017
Cl3 0.00046 -0.00065 0.00102
Cl4 -0.00009 -0.00040 0.00070
Cl5 -0.00040 -0.00081 0.00033
Cl6 -0.00005 0.00071 0.00108
Cl7 -0.00339 0.00206 0.00798
Cl8 -0.00031 0.00018 0.00020
Ti1 -0.00073 0.00157 -0.00059
Ti2 0.00085 0.00011 -0.00092
Ti3 0.00095 0.00156 -0.00257
Ti4 0.00253 0.00320 0.00465
Ti5 0.00528 0.00800 0.00972
Ti6 -0.00344 0.00521 0.01165
Ti7 0.00209 0.00056 -0.00151
Ti8 0.00102 0.00058 -0.00034
V1 0.00146 -0.00013 -0.00062
V2 -0.00121 -0.00157 0.00044
Nb1 -0.00135 -0.00082 0.00045
Nb2 0.01687 0.00638 0.02168
Ta1 0.00059 0.00378 -0.00083
Ta2 0.01894 0.00943 0.07533

S19 moved by -0.00506 -0.00205 -0.01397; energy -94052.814868
P1 -0.00191 0.00076 0.00253
P2 0.00155 0.00059 -0.00016
S1 0.00068 0.00104 -0.00152
S2 -0.00075 -0.00029 0.00141
S3 -0.00034 0.00128 -0.00184
S4 0.00185 -0.00051 0.00037
S5 -0.00096 -0.00058 -0.00045
S6 0.00182 0.00046 0.00064
S7 -0.00057 0.00089 -0.00027
S8 0.00088 -0.00025 -0.00095
S9 -0.00520 0.00179 -0.01127
S10 -0.00082 0.00047 0.00133
S11 0.00077 0.00702 -0.00735
S12 0.00004 -0.00009 0.00049
S13 -0.00128 0.00141 -0.00558
S14 0.00036 -0.00010 -0.00073
S15 -0.00034 -0.00266 0.00010
S16 0.00037 -0.00063 -0.00225
S17 -0.00189 -0.00891 -0.00360
S18 -0.00255 0.00140 0.00105
S19 0.06608 0.03587 0.16538
S20 -0.00205 0.00125 0.00134
S21 -0.00528 -0.00965 -0.00540
S22 -0.01069 0.00121 -0.00407
S23 -0.00934 0.00455 -0.00024
S24 -0.00188 0.00221 0.00356
S25 0.00025 0.00008 0.00061
S26 -0.00104 0.00063 0.00142
S27 0.00121 0.00608 -0.00384
S28 0.01051 -0.00180 -0.01078
S29 0.00035 -0.00085 0.00090
S30 -0.00313 -0.00060 0.00238
S31 0.00347 -0.00520 0.00240
S32 0.00065 0.00027 -0.00052
Cl1 -0.00086 0.00034 -0.00038
Cl2 0.00040 -0.00003 0.00145
Cl3 0.00008 -0.00063 0.00243
Cl4 0.00063 -0.00076 0.00027
Cl5 0.00105 0.00128 -0.00074
Cl6 0.00018 0.00073 0.00119
Cl7 0.00243 -0.00201 -0.00542
Cl8 0.00062 0.00058 0.00017
Ti1 -0.00195 -0.00136 0.00151
Ti2 0.00059 -0.00037 -0.00027
Ti3 0.00067 0.00110 -0.00279
Ti4 0.00021 0.00180 -0.00183
Ti5 -0.00536 -0.00749 -0.00924
Ti6 -0.00199 -0.00574 -0.01084
Ti7 0.00162 -0.00133 -0.00013
Ti8 0.00034 0.00057 0.00176
V1 0.00027 -0.00046 0.00050
V2 -0.00208 0.00024 -0.00060
Nb1 -0.00275 -0.00145 -0.00334
Nb2 -0.01446 -0.00912 -0.02060
Ta1 -0.00177 -0.00259 0.00100
Ta2 -0.01867 -0.01050 -0.07930

S20 moved by 0.01500 -0.00025 -0.00019; energy -94052.814858
P1 -0.00116 0.00036 0.00163
P2 0.07999 -0.02324 -0.02784
S1 0.00048 0.00065 -0.00109
S2 -0.00066 -0.00088 0.00176
S3 -0.00083 0.00032 -0.00163
S4 0.00107 -0.00012 0.00066
S5 -0.00123 -0.00067 -0.00031
S6 0.00108 0.00103 0.00031
S7 -0.00005 0.00087 -0.00025
S8 0.00067 -0.00056 -0.00060
S9 -0.00083 -0.00079 -0.00044
S10 -0.00139 0.00023 0.00071
S11 -0.00016 -0.00113 0.00025
S12 -0.00105 -0.00122 0.00128
S13 0.00115 -0.00033 0.00011
S14 -0.00029 -0.00021 0.00137
S15 -0.00003 -0.00256 0.00015
S16 0.00001 -0.00083 -0.00210
S17 0.00011 -0.00076 -0.00008
S18 0.00488 0.00798 0.00814
S19 0.00835 -0.01495 0.00002
S20 -0.18038 0.00434 0.01797
S21 0.00506 -0.00162 0.00295
S22 0.00103 -0.00185 -0.00278
S23 0.00075 0.00030 -0.00150
S24 0.01682 0.01273 -0.01310
S25 0.00038 -0.00005 -0.00085
S26 -0.00196 -0.00026 0.00286
S27 0.00771 -0.00048 -0.01290
S28 -0.00082 -0.00029 -0.00049
S29 0.00411 0.00244 -0.00174
S30 -0.00005 0.00568 -0.00190
S31 0.00112 -0.00138 -0.00039
S32 0.01446 -0.01040 0.01740
Cl1 -0.00068 -0.00036 -0.00102
Cl2 -0.00011 -0.00033 0.00040
Cl3 0.00197 -0.00369 -0.00113
Cl4 0.00064 -0.00089 0.00036
Cl5 0.00025 -0.00005 -0.00045
Cl6 -0.00090 0.00095 0.00119
Cl7 -0.00065 0.00011 0.00140
Cl8 -0.00078 0.00040 0.00027
Ti1 -0.00120 0.00058 0.00057
Ti2 0.00055 0.00055 -0.00095
Ti3 0.00191 0.00100 -0.00109
Ti4 0.00181 0.00376 0.00084
Ti5 0.00130 0.00324 0.00327
Ti6 -0.00359 0.00047 0.00151
Ti7 0.01704 -0.00127 0.01306
Ti8 0.00009 0.00145 0.00100
V1 0.00160 0.00032 0.00025
V2 -0.00089 -0.00032 0.00021
Nb1 -0.00206 0.00038 -0.00215
Nb2 0.02494 0.01994 -0.00744
Ta1 -0.00043 -0.00130 0.00377
Ta2 0.00093 0.00268 -0.00151

S20 moved by -0.01500 0.00025 0.00019; energy -94052.814896
P1 -0.00133 0.00016 0.00158
P2 -0.07109 0.02102 0.02398
S1 0.00077 0.00023 -0.00056
S2 -0.00114 -0.00014 0.00108
S3 -0.00009 -0.00012 -0.00034
S4 0.00134 0.00048 -0.00007
S5 -0.00090 -0.00101 0.00052
S6 0.00215 0.00068 0.00022
S7 -0.00092 0.00067 0.00035
S8 0.00080 -0.00029 -0.00048
S9 -0.00063 -0.00030 -0.00122
S10 0.00030 -0.00013 0.00148
S11 -0.00004 0.00030 -0.00079
S12 0.00090 0.00100 0.00006
S13 0.00133 0.00056 -0.00037
S14 -0.00020 0.00033 -0.00251
S15 0.00021 -0.00288 0.00113
S16 0.00031 -0.00088 -0.00202
S17 -0.00176 -0.00036 -0.00033
S18 -0.00459 -0.00570 -0.00467
S19 -0.00778 0.01454 -0.00180
S20 0.17510 -0.00172 -0.01568
S21 -0.00384 0.00171 -0.00470
S22 -0.00237 0.00273 0.00016
S23 -0.00077 0.00066 -0.00191
S24 -0.01728 -0.01320 0.01429
S25 -0.00058 0.00008 -0.00029
S26 0.00159 0.00178 -0.00067
S27 -0.00744 0.00219 0.01257
S28 0.00084 0.00082 0.00077
S29 -0.00370 -0.00418 0.00250
S30 -0.00009 -0.00392 0.00078
S31 0.00110 -0.00013 -0.00081
S32 -0.01391 0.01167 -0.01719
Cl1 -0.00066 0.00009 -0.00082
Cl2 -0.00079 -0.00034 0.00089
Cl3 -0.00140 0.00250 0.00483
Cl4 0.00014 -0.00042 0.00026
Cl5 0.00018 0.00062 0.00015
Cl6 0.00100 0.00054 0.00103
Cl7 -0.00022 0.00001 0.00133
Cl8 0.00126 0.00024 -0.00008
Ti1 -0.00171 -0.00037 0.00039
Ti2 0.00099 -0.00055 -0.00032
Ti3 -0.00027 0.00190 -0.00457
Ti4 0.00046 0.00117 0.00188
Ti5 -0.00268 -0.00258 -0.00255
Ti6 -0.00204 -0.00091 -0.00055
Ti7 -0.01374 0.00061 -0.01434
Ti8 0.00055 -0.00016 0.00019
V1 0.00019 -0.00109 -0.00042
V2 -0.00233 -0.00107 -0.00049
Nb1 -0.00207 -0.00275 -0.00066
Nb2 -0.02364 -0.02307 0.00832
Ta1 -0.00087 0.00248 -0.00364
Ta2 0.00136 -0.00352 0.00405

S20 moved by 0.00502 0.01413 -0.00019; energy -94052.814968
P1 -0.00143 -0.00027 0.00200
P2 -0.01261 0.02048 0.01218
S1 0.00076 0.00061 -0.00096
S2 -0.00166 0.00072 0.00059
S3 -0.00054 0.00038 -0.00091
S4 0.00142 0.00150 -0.00095
S5 -0.00117 -0.00015 -0.00002
S6 0.00277 0.00135 -0.00107
S7 -0.00050 0.00068 0.00016
S8 0.00087 0.00004 -0.00052
S9 -0.00093 -0.00060 -0.00084
S10 -0.00112 0.00100 0.00091
S11 -0.00091 -0.00031 0.00000
S12 -0.00091 0.00261 -0.00521
S13 0.00120 0.00002 0.00035
S14 0.00026 0.00058 -0.00071
S15 0.00029 -0.00328 0.00075
S16 0.00023 -0.00090 -0.00229
S17 -0.00059 -0.00054 0.00006
S18 0.00273 0.00897 0.01206
S19 -0.00646 0.00322 0.00013
S20 -0.06077 -0.15562 -0.01564
S21 0.00358 -0.00166 0.00094
S22 0.00650 0.00437 0.00611
S23 0.00043 0.00084 -0.00177
S24 0.01726 0.00275 -0.00887
S25 0.00191 0.00035 -0.00096
S26 0.00068 0.00980 -0.00168
S27 0.00168 -0.00006 -0.00059
S28 0.00000 0.00689 -0.00887
S29 0.00651 0.00281 -0.00151
S30 0.00215 0.00917 -0.00463
S31 0.00097 -0.00029 -0.00075
S32 -0.00052 -0.00238 -0.00290
Cl1 -0.00063 0.00023 -0.00088
Cl2 -0.00015 -0.00012 0.00058
Cl3 -0.00187 0.00349 0.00539
Cl4 0.00080 -0.00091 0.00032
Cl5 0.00032 -0.00016 -0.00011
Cl6 -0.00008 0.00058 0.00099
Cl7 -0.00064 -0.00009 0.00135
Cl8 -0.00032 -0.00017 0.00035
Ti1 -0.00123 -0.00033 0.00074
Ti2 0.00114 -0.00210 0.00170
Ti3 0.00007 0.00161 -0.00475
Ti4 0.00066 0.00039 0.00189
Ti5 0.00513 0.00399 0.00343
Ti6 -0.00328 -0.00017 0.00054
Ti7 0.00688 0.00973 0.01213
Ti8 0.00018 0.00153 0.00058
V1 0.00092 -0.00171 0.00007
V2 -0.00183 0.00014 -0.00021
Nb1 -0.00266 -0.00474 0.00324
Nb2 0.03369 0.07459 -0.00423
Ta1 -0.00113 -0.00044 0.00205
Ta2 0.00200 0.00153 0.00017

S20 moved by -0.00502 -0.01413 0.00019; energy -94052.815019
P1 -0.00104 0.00080 0.00121
P2 0.01476 -0.01941 -0.01341
S1 0.00049 0.00027 -0.00070
S2 -0.00013 -0.00174 0.00229
S3 -0.00042 -0.00019 -0.00106
S4 0.00097 -0.00118 0.00157
S5 -0.00096 -0.00152 0.00022
S6 0.00047 0.00036 0.00164
S7 -0.00048 0.00086 -0.00004
S8 0.00062 -0.00091 -0.00057
S9 -0.00055 -0.00051 -0.00082
S10 0.00003 -0.00085 0.00134
S11 0.00071 -0.00053 -0.00055
S12 0.00074 -0.00291 0.00666
S13 0.00129 0.00020 -0.00061
S14 -0.00073 -0.00040 -0.00040
S15 -0.00009 -0.00216 0.00053
S16 0.00009 -0.00081 -0.00184
S17 -0.00104 -0.00059 -0.00042
S18 -0.00237 -0.00664 -0.00856
S19 0.00696 -0.00372 -0.00191
S20 0.05831 0.14732 0.01600
S21 -0.00232 0.00173 -0.00260
S22 -0.00784 -0.00336 -0.00848
S23 -0.00044 0.00014 -0.00165
S24 -0.01783 -0.00281 0.01030
S25 -0.00212 -0.00034 -0.00018
S26 -0.00104 -0.00805 0.00380
S27 -0.00134 0.00175 0.00005
S28 -0.00004 -0.00640 0.00911
S29 -0.00628 -0.00459 0.00225
S30 -0.00235 -0.00719 0.00348
S31 0.00126 -0.00122 -0.00046
S32 0.00075 0.00407 0.00301
Cl1 -0.00071 -0.00051 -0.00096
Cl2 -0.00075 -0.00056 0.00070
Cl3 0.00244 -0.00466 -0.00168
Cl4 -0.00002 -0.00040 0.00030
Cl5 0.00012 0.00073 -0.00020
Cl6 0.00015 0.00090 0.00123
Cl7 -0.00024 0.00021 0.00139
Cl8 0.00082 0.00077 -0.00018
Ti1 -0.00167 0.00056 0.00021
Ti2 0.00035 0.00201 -0.00298
Ti3 0.00158 0.00129 -0.00092
Ti4 0.00162 0.00453 0.00084
Ti5 -0.00544 -0.00326 -0.00282
Ti6 -0.00236 -0.00027 0.00043
Ti7 -0.00334 -0.01056 -0.01358
Ti8 0.00045 -0.00026 0.00059
V1 0.00087 0.00098 -0.00024
V2 -0.00137 -0.00153 -0.00003
Nb1 -0.00143 0.00242 -0.00607
Nb2 -0.02934 -0.07124 0.00417
Ta1 -0.00012 0.00164 -0.00184
Ta2 0.00033 -0.00233 0.00237

S20 moved by 0.00506 0.00205 0.01397; energy -94052.815381
P1 -0.00102 0.00050 0.00091
P2 -0.01353 0.01641 0.01736
S1 0.00064 0.00042 -0.00082
S2 -0.00094 -0.00199 0.00278
S3 -0.00060 0.00009 -0.00069
S4 0.00086 -0.00180 0.00216
S5 -0.00120 -0.00069 0.00007
S6 0.00157 -0.00035 0.00112
S7 0.00005 0.00068 0.00040
S8 0.00048 -0.00088 -0.00032
S9 -0.00039 -0.00068 -0.00056
S10 0.00045 -0.00199 0.00242
S11 0.00054 -0.00024 -0.00050
S12 -0.00023 -0.00340 0.00438
S13 0.00096 0.00003 -0.00004
S14 -0.00214 -0.00107 0.00043
S15 -0.00028 -0.00263 0.00111
S16 0.00009 -0.00035 -0.00192
S17 0.00082 -0.00109 0.00033
S18 0.00309 0.00912 0.00713
S19 0.00043 0.00003 -0.00215
S20 -0.04653 -0.04427 -0.09605
S21 0.00720 -0.00050 0.00319
S22 0.00322 0.00464 0.00185
S23 -0.00005 0.00048 -0.00200
S24 -0.00138 -0.00244 -0.00343
S25 -0.00039 0.00016 -0.00024
S26 0.00010 0.00108 0.00328
S27 -0.00392 0.00198 0.00342
S28 -0.00195 -0.01113 0.00898
S29 0.00295 0.00076 -0.00110
S30 -0.00011 0.00128 -0.00059
S31 0.00117 -0.00060 -0.00110
S32 0.01622 -0.00775 0.00404
Cl1 -0.00058 -0.00010 -0.00070
Cl2 -0.00015 -0.00031 0.00058
Cl3 -0.00177 0.00275 0.00539
Cl4 0.00060 -0.00060 0.00059
Cl5 0.00032 0.00022 -0.00042
Cl6 -0.00016 0.00127 0.00139
Cl7 -0.00075 0.00023 0.00148
Cl8 0.00073 0.00012 -0.00003
Ti1 -0.00146 0.00048 -0.00009
Ti2 0.00183 0.00535 -0.00375
Ti3 -0.00016 0.00186 -0.00500
Ti4 0.00046 0.00123 0.00209
Ti5 0.00548 0.00386 0.00123
Ti6 -0.00275 -0.00035 0.00081
Ti7 0.02244 0.00153 0.04437
Ti8 -0.00005 0.00076 0.00058
V1 0.00083 -0.00036 0.00029
V2 -0.00129 -0.00094 -0.00145
Nb1 -0.00015 0.00562 -0.00497
Nb2 0.01077 0.02310 0.00122
Ta1 -0.00051 0.00008 0.00089
Ta2 0.00017 0.00036 0.00155

S20 moved by -0.00506 -0.00205 -0.01397; energy -94052.815414
P1 -0.00144 0.00002 0.00227
P2 0.01566 -0.01560 -0.01836
S1 0.00060 0.00047 -0.00081
S2 -0.00087 0.00096 0.00004
S3 -0.00029 0.00005 -0.00125
S4 0.00149 0.00215 -0.00154
S5 -0.00092 -0.00101 0.00016
S6 0.00165 0.00204 -0.00057
S7 -0.00100 0.00085 -0.00029
S8 0.00092 0.00001 -0.00071
S9 -0.00108 -0.00040 -0.00109
S10 -0.00153 0.00194 -0.00009
S11 -0.00072 -0.00058 -0.00007
S12 -0.00002 0.00308 -0.00301
S13 0.00154 0.00020 -0.00023
S14 0.00152 0.00108 -0.00138
S15 0.00045 -0.00280 0.00016
S16 0.00022 -0.00136 -0.00219
S17 -0.00247 0.00000 -0.00072
S18 -0.00264 -0.00681 -0.00386
S19 0.00025 -0.00066 0.00038
S20 0.04493 0.04362 0.09100
S21 -0.00613 0.00055 -0.00492
S22 -0.00472 -0.00360 -0.00449
S23 0.00002 0.00048 -0.00142
S24 0.00032 0.00204 0.00508
S25 0.00019 -0.00008 -0.00094
S26 -0.00045 0.00038 -0.00119
S27 0.00418 -0.00025 -0.00391
S28 0.00194 0.01165 -0.00867
S29 -0.00249 -0.00240 0.00181
S30 -0.00015 0.00037 -0.00039
S31 0.00107 -0.00093 -0.00012
S32 -0.01567 0.00936 -0.00344
Cl1 -0.00074 -0.00021 -0.00117
Cl2 -0.00074 -0.00038 0.00069
Cl3 0.00237 -0.00398 -0.00172
Cl4 0.00019 -0.00070 0.00003
Cl5 0.00013 0.00033 0.00008
Cl6 0.00029 0.00019 0.00078
Cl7 -0.00013 -0.00011 0.00124
Cl8 -0.00028 0.00050 0.00021
Ti1 -0.00142 -0.00022 0.00104
Ti2 -0.00019 -0.00503 0.00236
Ti3 0.00182 0.00106 -0.00067
Ti4 0.00183 0.00374 0.00064
Ti5 -0.00558 -0.00330 -0.00037
Ti6 -0.00290 -0.00008 0.00016
Ti7 -0.01728 -0.00240 -0.04183
Ti8 0.00071 0.00051 0.00064
V1 0.00097 -0.00033 -0.00045
V2 -0.00191 -0.00047 0.00117
Nb1 -0.00391 -0.00789 0.00210
Nb2 -0.00889 -0.02603 -0.00049
Ta1 -0.00075 0.00111 -0.00072
Ta2 0.00208 -0.00118 0.00092

S21 moved by 0.01500 -0.00025 -0.00019; energy -94052.814572
P1 -0.00123 0.00035 0.00163
P2 0.00190 -0.00105 0.00017
S1 0.00062 0.00060 -0.00111
S2 -0.00127 -0.00041 0.00152
S3 -0.00079 0.00037 -0.00107
S4 0.00109 -0.00010 0.00033
S5 -0.00106 -0.00064 -0.00003
S6 0.00214 0.00173 0.00022
S7 -0.00065 0.00081 0.00002
S8 0.00083 -0.00058 -0.00065
S9 0.00087 0.00166 -0.00238
S10 -0.00111 0.00027 0.00095
S11 -0.00045 0.00215 -0.00009
S12 -0.00018 -0.00020 0.00033
S13 -0.00094 0.00135 0.00095
S14 0.00036 0.00047 0.00053
S15 -0.00095 -0.00282 -0.00010
S16 0.00012 -0.00110 -0.00211
S17 0.18231 -0.06437 -0.06050
S18 -0.00004 0.00116 0.00214
S19 0.00193 0.00197 0.00419
S20 0.00407 0.00140 0.00516
S21 -0.21543 0.07464 0.05620
S22 -0.00030 0.00061 -0.00152
S23 -0.00068 -0.00115 -0.00205
S24 0.00214 -0.00096 -0.00084
S25 0.00219 0.00132 -0.00134
S26 -0.00045 0.00124 0.00119
S27 -0.00056 0.00096 -0.00147
S28 0.00435 0.00883 0.00052
S29 -0.00127 0.00089 0.00078
S30 0.00075 0.00069 -0.00024
S31 0.00087 -0.00056 -0.00065
S32 0.00022 0.00073 -0.00026
Cl1 -0.00078 0.00003 -0.00089
Cl2 -0.00046 -0.00054 0.00053
Cl3 -0.00053 -0.00103 0.00170
Cl4 0.00030 -0.00079 0.00044
Cl5 0.00022 -0.00083 -0.00158
Cl6 0.00208 0.00023 0.00076
Cl7 -0.00057 0.00002 0.00126
Cl8 0.00006 0.00043 0.00004
Ti1 -0.00184 -0.00013 0.00052
Ti2 0.00084 0.00041 0.00012
Ti3 0.00277 0.00070 -0.00301
Ti4 0.00214 0.00333 0.00083
Ti5 0.00686 -0.00252 -0.00132
Ti6 -0.00137 0.00001 0.00079
Ti7 0.00279 -0.00008 -0.00035
Ti8 0.00070 0.00087 0.00178
V1 0.00099 -0.00045 0.00000
V2 -0.00108 -0.00006 -0.00088
Nb1 -0.00105 -0.00058 -0.00135
Nb2 -0.00109 -0.00041 0.00054
Ta1 -0.00050 -0.00029 0.00107
Ta2 0.01016 -0.02865 -0.00149

S21 moved by -0.01500 0.00025 0.00019; energy -94052.814495
P1 -0.00124 0.00020 0.00158
P2 0.00083 0.00153 -0.00176
S1 0.00063 0.00027 -0.00055
S2 -0.00053 -0.00061 0.00136
S3 -0.00017 -0.00019 -0.00090
S4 0.00131 0.00040 0.00031
S5 -0.00107 -0.00105 0.00025
S6 0.00110 -0.00004 0.00035
S7 -0.00032 0.00074 0.00012
S8 0.00066 -0.00030 -0.00044
S9 -0.00236 -0.00285 0.00078
S10 0.00003 -0.00013 0.00132
S11 0.00021 -0.00312 -0.00045
S12 -0.00003 -0.00003 0.00094
S13 0.00343 -0.00116 -0.00118
S14 -0.00084 -0.00033 -0.00164
S15 0.00117 -0.00261 0.00143
S16 0.00019 -0.00062 -0.00201
S17 -0.19604 0.06858 0.06461
S18 0.00028 0.00098 0.00108
S19 -0.00131 -0.00267 -0.00610
S20 -0.00495 -0.00180 -0.00532
S21 0.22816 -0.07962 -0.06226
S22 -0.00115 0.00036 -0.00107
S23 0.00063 0.00208 -0.00136
S24 -0.00302 0.00064 0.00245
S25 -0.00243 -0.00133 0.00018
S26 0.00009 0.00036 0.00092
S27 0.00087 0.00076 0.00101
S28 -0.00430 -0.00836 -0.00008
S29 0.00170 -0.00267 -0.00005
S30 -0.00096 0.00102 -0.00085
S31 0.00136 -0.00099 -0.00057
S32 0.00006 0.00093 0.00062
Cl1 -0.00056 -0.00031 -0.00095
Cl2 -0.00044 -0.00014 0.00074
Cl3 0.00118 -0.00023 0.00191
Cl4 0.00047 -0.00052 0.00019
Cl5 0.00021 0.00144 0.00129
Cl6 -0.00195 0.00125 0.00145
Cl7 -0.00031 0.00011 0.00147
Cl8 0.00038 0.00020 0.00015
Ti1 -0.00104 0.00039 0.00041
Ti2 0.00071 -0.00040 -0.00139
Ti3 -0.00106 0.00215 -0.00266
Ti4 0.00015 0.00166 0.00189
Ti5 -0.00701 0.00303 0.00171
Ti6 -0.00431 -0.00046 0.00020
Ti7 0.00102 -0.00071 -0.00102
Ti8 -0.00006 0.00038 -0.00065
V1 0.00082 -0.00025 -0.00018
V2 -0.00210 -0.00131 0.00064
Nb1 -0.00297 -0.00168 -0.00151
Nb2 0.00330 -0.00235 0.00041
Ta1 -0.00074 0.00154 -0.00096
Ta2 -0.00762 0.02781 0.00404

S21 moved by 0.00502 0.01413 -0.00019; energy -94052.815523
P1 -0.00133 0.00023 0.00154
P2 0.00197 -0.00112 -0.00121
S1 0.00044 0.00091 -0.00136
S2 -0.00035 -0.00125 0.00128
S3 -0.00036 0.00022 -0.00152
S4 0.00133 0.00014 0.00068
S5 -0.00087 -0.00067 -0.00025
S6 0.00222 0.00499 0.00081
S7 -0.00044 0.00056 -0.00018
S8 0.00060 -0.00028 -0.00048
S9 -0.00136 -0.00244 -0.00137
S10 -0.00014 -0.00032 0.00023
S11 0.00652 0.00352 -0.00207
S12 -0.00004 0.00018 0.00060
S13 0.00156 0.00673 -0.00848
S14 -0.00054 0.00078 0.00185
S15 -0.00034 -0.00288 0.00016
S16 0.00003 -0.00090 -0.00202
S17 0.00085 -0.01125 -0.00024
S18 -0.00015 0.00066 0.00155
S19 0.00078 0.00593 0.00993
S20 -0.00066 -0.00085 0.00181
S21 -0.00362 -0.09720 -0.00823
S22 -0.00080 0.00043 -0.00150
S23 -0.00189 0.00425 0.00090
S24 0.00102 -0.00111 0.00028
S25 0.00023 0.00221 -0.00179
S26 0.00026 0.00052 0.00087
S27 -0.00042 0.00032 -0.00054
S28 0.00770 0.00545 -0.00012
S29 0.00017 -0.00109 -0.00446
S30 -0.00021 0.00058 -0.00036
S31 0.00123 0.00016 -0.00005
S32 -0.00025 0.00123 0.00012
Cl1 -0.00077 0.00021 -0.00129
Cl2 -0.00089 -0.00010 0.00096
Cl3 0.00016 -0.00033 0.00171
Cl4 0.00028 -0.00059 0.00047
Cl5 0.00003 -0.00027 0.00055
Cl6 0.00085 0.00038 0.00088
Cl7 -0.00044 -0.00007 0.00182
Cl8 -0.00005 0.00070 0.00029
Ti1 -0.00128 -0.00076 0.00114
Ti2 0.00105 -0.00012 -0.00053
Ti3 0.00097 0.00153 -0.00241
Ti4 0.00096 0.00058 0.00148
Ti5 0.00003 0.01061 0.00720
Ti6 -0.00172 -0.00030 -0.00113
Ti7 0.00252 -0.00043 0.00007
Ti8 0.00039 0.00130 0.00054
V1 0.00115 -0.00092 -0.00037
V2 -0.00134 -0.00073 -0.00042
Nb1 -0.00181 -0.00016 -0.00218
Nb2 -0.00036 0.00100 0.00073
Ta1 0.00034 0.00028 0.00213
Ta2 -0.01317 0.06952 0.00191

S21 moved by -0.00502 -0.01413 0.00019; energy -94052.815536
P1 -0.00114 0.00029 0.00164
P2 0.00077 0.00156 -0.00047
S1 0.00080 -0.00002 -0.00030
S2 -0.00148 0.00022 0.00157
S3 -0.00055 -0.00007 -0.00046
S4 0.00105 0.00018 -0.00004
S5 -0.00125 -0.00102 0.00046
S6 0.00096 -0.00349 -0.00028
S7 -0.00052 0.00097 0.00027
S8 0.00083 -0.00059 -0.00057
S9 -0.00009 0.00135 -0.00036
S10 -0.00095 0.00037 0.00196
S11 -0.00659 -0.00416 0.00146
S12 -0.00019 -0.00039 0.00068
S13 0.00090 -0.00634 0.00807
S14 -0.00003 -0.00068 -0.00300
S15 0.00051 -0.00254 0.00110
S16 0.00026 -0.00081 -0.00209
S17 -0.00100 0.00960 -0.00060
S18 0.00037 0.00145 0.00166
S19 -0.00003 -0.00642 -0.01129
S20 -0.00041 0.00037 -0.00208
S21 0.00427 0.09308 0.00723
S22 -0.00066 0.00053 -0.00110
S23 0.00182 -0.00332 -0.00428
S24 -0.00193 0.00079 0.00136
S25 -0.00036 -0.00212 0.00060
S26 -0.00058 0.00106 0.00124
S27 0.00074 0.00142 -0.00005
S28 -0.00767 -0.00515 0.00048
S29 0.00020 -0.00056 0.00528
S30 -0.00004 0.00112 -0.00074
S31 0.00099 -0.00167 -0.00115
S32 0.00047 0.00047 0.00026
Cl1 -0.00056 -0.00051 -0.00058
Cl2 -0.00001 -0.00059 0.00032
Cl3 0.00049 -0.00094 0.00190
Cl4 0.00050 -0.00071 0.00014
Cl5 0.00041 0.00082 -0.00088
Cl6 -0.00072 0.00106 0.00132
Cl7 -0.00044 0.00019 0.00091
Cl8 0.00048 -0.00005 -0.00009
Ti1 -0.00162 0.00103 -0.00018
Ti2 0.00055 0.00027 -0.00077
Ti3 0.00067 0.00140 -0.00318
Ti4 0.00136 0.00440 0.00123
Ti5 -0.00013 -0.01024 -0.00658
Ti6 -0.00390 -0.00012 0.00210
Ti7 0.00134 -0.00039 -0.00128
Ti8 0.00026 -0.00002 0.00069
V1 0.00067 0.00022 0.00018
V2 -0.00185 -0.00073 0.00016
Nb1 -0.00225 -0.00197 -0.00069
Nb2 0.00255 -0.00371 0.00032
Ta1 -0.00160 0.00090 -0.00191
Ta2 0.01435 -0.06581 0.00031

S21 moved by 0.00506 0.00205 0.01397; energy -94052.815645
P1 -0.00096 0.00006 0.00118
P2 0.00196 -0.00053 -0.00044
S1 0.00102 -0.00027 0.00042
S2 -0.00106 -0.00080 0.00143
S3 -0.00044 -0.00059 -0.00026
S4 0.00073 0.00015 0.00036
S5 -0.00113 -0.00101 0.00091
S6 0.00188 0.00193 0.00028
S7 -0.00046 0.00075 0.00028
S8 0.00066 -0.00058 -0.00040
S9 -0.00348 0.00228 -0.00253
S10 0.00004 -0.00050 -0.00015
S11 0.00010 -0.00098 0.00028
S12 0.00006 0.00033 0.00071
S13 0.00173 -0.01266 0.00843
S14 0.00040 0.00175 0.00467
S15 -0.00035 -0.00263 0.00056
S16 0.00005 -0.00086 -0.00190
S17 0.00855 -0.00471 -0.00630
S18 0.00018 0.00072 0.00173
S19 -0.00040 0.00696 0.00649
S20 0.00444 0.00066 0.00434
S21 -0.01021 -0.01986 -0.07444
S22 -0.00092 0.00030 -0.00164
S23 0.00056 0.00095 -0.00303
S24 0.00024 -0.00033 0.00013
S25 -0.00048 0.00118 0.00161
S26 -0.00046 0.00081 0.00093
S27 0.00167 0.00063 0.00073
S28 0.00134 0.00304 -0.00110
S29 0.00142 -0.00447 0.00014
S30 0.00037 0.00094 -0.00037
S31 0.00091 -0.00054 -0.00095
S32 -0.00030 0.00114 0.00024
Cl1 -0.00056 -0.00019 -0.00107
Cl2 -0.00072 -0.00021 0.00068
Cl3 0.00019 -0.00080 0.00196
Cl4 0.00033 -0.00052 0.00043
Cl5 0.00036 0.00071 0.00073
Cl6 0.00074 0.00058 0.00106
Cl7 -0.00045 0.00021 0.00152
Cl8 0.00028 0.00031 0.00006
Ti1 -0.00222 0.00191 0.00078
Ti2 0.00092 0.00047 -0.00056
Ti3 0.00079 0.00169 -0.00281
Ti4 0.00104 0.00309 0.00163
Ti5 -0.00820 0.01081 0.04568
Ti6 -0.00137 -0.00128 0.00081
Ti7 0.00255 -0.00056 0.00053
Ti8 0.00039 0.00065 0.00010
V1 0.00095 -0.00039 -0.00016
V2 -0.00180 -0.00106 -0.00063
Nb1 -0.00146 -0.00049 -0.00074
Nb2 -0.00026 -0.00042 0.00128
Ta1 -0.00134 0.00196 -0.00343
Ta2 0.00222 0.01025 0.00975

S21 moved by -0.00506 -0.00205 -0.01397; energy -94052.815674
P1 -0.00151 0.00048 0.00202
P2 0.00080 0.00098 -0.00121
S1 0.00022 0.00114 -0.00208
S2 -0.00074 -0.00023 0.00145
S3 -0.00051 0.00077 -0.00173
S4 0.00166 0.00014 0.00028
S5 -0.00100 -0.00068 -0.00071
S6 0.00135 -0.00024 0.00031
S7 -0.00051 0.00079 -0.00017
S8 0.00083 -0.00031 -0.00070
S9 0.00209 -0.00343 0.00087
S10 -0.00113 0.00066 0.00246
S11 -0.00034 0.00013 -0.00083
S12 -0.00027 -0.00058 0.00055
S13 0.00072 0.01308 -0.00875
S14 -0.00092 -0.00167 -0.00598
S15 0.00056 -0.00278 0.00072
S16 0.00026 -0.00085 -0.00221
S17 -0.00854 0.00304 0.00537
S18 0.00008 0.00143 0.00146
S19 0.00111 -0.00740 -0.00807
S20 -0.00536 -0.00112 -0.00462
S21 0.01033 0.02055 0.07035
S22 -0.00055 0.00070 -0.00095
S23 -0.00053 0.00001 -0.00042
S24 -0.00114 0.00001 0.00151
S25 0.00029 -0.00119 -0.00275
S26 0.00011 0.00079 0.00118
S27 -0.00137 0.00108 -0.00116
S28 -0.00140 -0.00265 0.00150
S29 -0.00102 0.00265 0.00054
S30 -0.00058 0.00077 -0.00072
S31 0.00131 -0.00099 -0.00026
S32 0.00059 0.00051 0.00011
Cl1 -0.00078 -0.00010 -0.00077
Cl2 -0.00019 -0.00048 0.00060
Cl3 0.00045 -0.00048 0.00166
Cl4 0.00044 -0.00078 0.00019
Cl5 0.00006 -0.00013 -0.00107
Cl6 -0.00062 0.00090 0.00112
Cl7 -0.00043 -0.00009 0.00121
Cl8 0.00016 0.00033 0.00015
Ti1 -0.00068 -0.00163 0.00014
Ti2 0.00059 -0.00052 -0.00070
Ti3 0.00085 0.00122 -0.00278
Ti4 0.00125 0.00193 0.00109
Ti5 0.00731 -0.00998 -0.04179
Ti6 -0.00425 0.00085 0.00018
Ti7 0.00123 -0.00027 -0.00190
Ti8 0.00027 0.00060 0.00108
V1 0.00085 -0.00031 -0.00002
V2 -0.00140 -0.00037 0.00039
Nb1 -0.00260 -0.00175 -0.00214
Nb2 0.00245 -0.00225 -0.00033
Ta1 0.00010 -0.00069 0.00358
Ta2 0.00009 -0.01165 -0.00734

S22 moved by 0.01500 -0.00025 -0.00019; energy -94052.814396
P1 -0.00117 -0.00042 0.00056
P2 0.00302 0.00044 0.00060
S1 -0.00004 0.00024 -0.00065
S2 -0.00057 -0.00096 0.00189
S3 -0.00078 -0.00019 -0.00109
S4 0.00057 0.00050 0.00194
S5 -0.00055 -0.00020 0.00029
S6 0.00124 0.00082 0.00078
S7 -0.00074 0.00019 0.00018
S8 0.00116 -0.00043 -0.00063
S9 -0.00111 -0.00052 -0.00081
S10 0.00216 0.00098 0.00149
S11 -0.00015 -0.00062 -0.00060
S12 -0.00049 -0.00065 0.00069
S13 0.00180 0.00025 0.00037
S14 -0.00189 0.00119 0.00055
S15 -0.00005 -0.00310 0.00143
S16 0.00029 -0.00076 -0.00164
S17 -0.00054 -0.00046 -0.00018
S18 0.20563 -0.06459 -0.04829
S19 0.00410 0.00016 0.00838
S20 0.00140 0.00666 0.00233
S21 0.00103 -0.00019 -0.00115
S22 -0.24167 0.07019 0.06807
S23 -0.00030 0.00046 -0.00253
S24 -0.00043 -0.00136 -0.00184
S25 -0.00016 0.00012 -0.00061
S26 0.00221 -0.00034 0.00381
S27 0.00399 0.00862 -0.00101
S28 -0.00021 0.00068 0.00339
S29 0.00050 -0.00106 0.00036
S30 -0.00239 0.00140 0.00071
S31 0.00103 -0.00033 -0.00138
S32 0.00018 -0.00277 -0.00231
Cl1 -0.00061 -0.00036 -0.00110
Cl2 -0.00148 -0.00063 0.00087
Cl3 0.00007 -0.00026 0.00215
Cl4 -0.00093 -0.00044 0.00004
Cl5 0.00098 -0.00033 -0.00061
Cl6 -0.00015 0.00085 0.00108
Cl7 0.00460 -0.00222 -0.00070
Cl8 0.00012 0.00033 0.00002
Ti1 -0.00118 0.00089 0.00088
Ti2 0.00033 -0.00061 -0.00120
Ti3 0.00088 0.00186 -0.00310
Ti4 0.00128 0.00248 0.00201
Ti5 -0.00139 0.00113 0.00181
Ti6 -0.00076 -0.00175 0.00327
Ti7 0.00835 -0.01155 0.00181
Ti8 0.00231 0.00280 -0.00143
V1 0.00115 0.00057 -0.00004
V2 -0.00101 -0.00085 0.00061
Nb1 -0.00255 0.00000 -0.00343
Nb2 0.00999 -0.00787 -0.03858
Ta1 0.00108 0.00207 -0.00032
Ta2 0.00192 -0.00005 0.00280

S22 moved by -0.01500 0.00025 0.00019; energy -94052.814481
P1 -0.00126 0.00105 0.00269
P2 -0.00027 0.00014 -0.00208
S1 0.00126 0.00062 -0.00100
S2 -0.00121 -0.00009 0.00102
S3 -0.00019 0.00037 -0.00089
S4 0.00183 -0.00028 -0.00133
S5 -0.00159 -0.00148 -0.00007
S6 0.00198 0.00086 -0.00019
S7 -0.00023 0.00138 -0.00007
S8 0.00034 -0.00051 -0.00046
S9 -0.00035 -0.00058 -0.00086
S10 -0.00315 -0.00077 0.00091
S11 -0.00004 -0.00022 0.00005
S12 0.00024 0.00028 0.00059
S13 0.00068 -0.00002 -0.00060
S14 0.00141 -0.00105 -0.00151
S15 0.00022 -0.00229 -0.00018
S16 0.00001 -0.00095 -0.00251
S17 -0.00105 -0.00066 -0.00019
S18 -0.19209 0.06146 0.04718
S19 -0.00356 -0.00081 -0.01027
S20 -0.00239 -0.00695 -0.00257
S21 0.00020 0.00025 -0.00052
S22 0.22753 -0.06387 -0.06652
S23 0.00029 0.00050 -0.00086
S24 -0.00046 0.00094 0.00349
S25 -0.00002 -0.00007 -0.00056
S26 -0.00253 0.00192 -0.00159
S27 -0.00391 -0.00698 0.00050
S28 0.00020 -0.00026 -0.00292
S29 -0.00009 -0.00062 0.00036
S30 0.00218 0.00032 -0.00181
S31 0.00121 -0.00123 0.00020
S32 0.00021 0.00442 0.00245
Cl1 -0.00073 0.00007 -0.00074
Cl2 0.00054 -0.00009 0.00041
Cl3 0.00055 -0.00100 0.00148
Cl4 0.00168 -0.00085 0.00056
Cl5 -0.00048 0.00092 0.00030
Cl6 0.00022 0.00066 0.00115
Cl7 -0.00553 0.00243 0.00350
Cl8 0.00033 0.00031 0.00017
Ti1 -0.00172 -0.00064 0.00006
Ti2 0.00115 0.00065 -0.00014
Ti3 0.00078 0.00101 -0.00253
Ti4 0.00100 0.00252 0.00069
Ti5 0.00118 -0.00064 -0.00116
Ti6 -0.00494 0.00130 -0.00247
Ti7 -0.00461 0.01080 -0.00319
Ti8 -0.00170 -0.00172 0.00262
V1 0.00062 -0.00123 -0.00011
V2 -0.00219 -0.00055 -0.00084
Nb1 -0.00152 -0.00223 0.00060
Nb2 -0.00808 0.00507 0.03949
Ta1 -0.00228 -0.00085 0.00048
Ta2 0.00036 -0.00079 -0.00028

S22 moved by 0.00502 0.01413 -0.00019; energy -94052.815779
P1 -0.00174 -0.00021 0.00189
P2 0.00135 0.00455 -0.00040
S1 0.00113 -0.00031 -0.00099
S2 -0.00086 -0.00017 0.00174
S3 -0.00069 0.00026 -0.00060
S4 0.00110 0.00082 -0.00064
S5 -0.00005 0.00415 0.00071
S6 0.00190 0.00179 -0.00081
S7 -0.00097 0.00066 0.00029
S8 0.00119 0.00001 -0.00081
S9 -0.00086 -0.00055 -0.00120
S10 -0.00093 0.00117 0.00324
S11 -0.00048 -0.00060 -0.00017
S12 0.00171 0.00031 -0.00037
S13 0.00155 0.00035 0.00134
S14 0.00149 0.00345 -0.00253
S15 0.00028 -0.00302 0.00105
S16 0.00032 -0.00084 -0.00206
S17 -0.00091 -0.00066 -0.00007
S18 0.00916 -0.00951 0.00178
S19 0.00190 -0.00150 0.00167
S20 -0.00193 0.00654 0.00484
S21 0.00087 -0.00012 -0.00115
S22 -0.01734 -0.05507 -0.01146
S23 -0.00024 0.00081 -0.00187
S24 0.00011 -0.00328 -0.00008
S25 0.00015 0.00000 -0.00064
S26 -0.00173 -0.00028 0.00368
S27 0.00553 0.00794 0.00000
S28 -0.00007 0.00148 -0.00145
S29 0.00000 -0.00109 0.00037
S30 0.00068 0.00443 -0.01176
S31 0.00101 -0.00032 -0.00052
S32 0.00015 0.00214 0.00117
Cl1 -0.00071 -0.00003 -0.00095
Cl2 -0.00079 0.00003 0.00077
Cl3 0.00011 -0.00017 0.00214
Cl4 0.00018 -0.00060 0.00027
Cl5 0.00140 -0.00010 -0.00017
Cl6 -0.00035 0.00049 0.00114
Cl7 0.00124 0.00045 0.00083
Cl8 0.00017 0.00060 0.00028
Ti1 -0.00128 -0.00023 0.00070
Ti2 -0.00018 -0.00406 0.00146
Ti3 0.00103 0.00139 -0.00326
Ti4 0.00141 0.00162 0.00133
Ti5 -0.00070 0.00087 0.00124
Ti6 -0.00287 -0.00134 0.00030
Ti7 -0.00139 0.02659 0.00089
Ti8 0.00111 0.00054 -0.00070
V1 0.00098 -0.00120 0.00016
V2 -0.00155 -0.00031 0.00031
Nb1 -0.00247 -0.00186 0.00096
Nb2 -0.00013 0.01176 0.00682
Ta1 0.00021 0.00148 -0.00089
Ta2 0.00183 0.00073 0.00211

S22 moved by -0.00502 -0.01413 0.00019; energy -94052.815761
P1 -0.00072 0.00072 0.00130
P2 0.00136 -0.00415 -0.00126
S1 0.00013 0.00121 -0.00066
S2 -0.00096 -0.00087 0.00111
S3 -0.00022 -0.00009 -0.00138
S4 0.00127 -0.00046 0.00126
S5 -0.00201 -0.00562 -0.00047
S6 0.00132 -0.00009 0.00135
S7 0.00003 0.00087 -0.00021
S8 0.00024 -0.00088 -0.00024
S9 -0.00060 -0.00054 -0.00045
S10 -0.00013 -0.00119 -0.00103
S11 0.00028 -0.00024 -0.00038
S12 -0.00201 -0.00062 0.00169
S13 0.00094 -0.00012 -0.00157
S14 -0.00212 -0.00335 0.00145
S15 -0.00010 -0.00241 0.00021
S16 0.00000 -0.00087 -0.00206
S17 -0.00069 -0.00046 -0.00028
S18 -0.01057 0.01213 0.00189
S19 -0.00116 0.00085 -0.00343
S20 0.00087 -0.00721 -0.00525
S21 0.00035 0.00019 -0.00049
S22 0.01715 0.05783 0.00790
S23 0.00023 0.00015 -0.00154
S24 -0.00107 0.00303 0.00171
S25 -0.00032 0.00008 -0.00051
S26 0.00132 0.00190 -0.00150
S27 -0.00529 -0.00609 -0.00054
S28 0.00008 -0.00111 0.00184
S29 0.00042 -0.00058 0.00035
S30 -0.00085 -0.00267 0.01047
S31 0.00122 -0.00121 -0.00069
S32 0.00011 -0.00031 -0.00081
Cl1 -0.00062 -0.00026 -0.00091
Cl2 -0.00012 -0.00074 0.00050
Cl3 0.00052 -0.00111 0.00147
Cl4 0.00062 -0.00071 0.00035
Cl5 -0.00093 0.00066 -0.00016
Cl6 0.00044 0.00101 0.00109
Cl7 -0.00225 -0.00024 0.00192
Cl8 0.00027 0.00004 -0.00008
Ti1 -0.00161 0.00047 0.00027
Ti2 0.00181 0.00430 -0.00284
Ti3 0.00063 0.00153 -0.00234
Ti4 0.00088 0.00338 0.00138
Ti5 0.00050 -0.00039 -0.00070
Ti6 -0.00278 0.00094 0.00073
Ti7 0.00594 -0.03018 -0.00194
Ti8 -0.00049 0.00079 0.00194
V1 0.00081 0.00049 -0.00033
V2 -0.00165 -0.00111 -0.00057
Nb1 -0.00160 -0.00042 -0.00385
Nb2 0.00221 -0.01430 -0.00523
Ta1 -0.00148 -0.00044 0.00109
Ta2 0.00044 -0.00158 0.00034

S22 moved by 0.00506 0.00205 0.01397; energy -94052.815522
P1 -0.00138 0.00096 0.00107
P2 0.00153 0.00059 0.00327
S1 0.00088 -0.00023 -0.00090
S2 -0.00043 -0.00076 0.00184
S3 -0.00081 0.00020 -0.00069
S4 0.00120 -0.00103 0.00141
S5 -0.00101 0.00125 0.00035
S6 0.00141 0.00004 0.00152
S7 -0.00070 0.00080 0.00051
S8 0.00133 -0.00113 -0.00082
S9 -0.00045 -0.00072 -0.00149
S10 -0.00081 0.00209 0.00110
S11 -0.00004 -0.00010 -0.00043
S12 -0.00065 -0.00106 0.00024
S13 0.00248 0.00113 0.00433
S14 0.00053 -0.00672 0.00326
S15 0.00005 -0.00246 0.00118
S16 0.00027 -0.00095 -0.00152
S17 -0.00034 -0.00074 -0.00033
S18 0.01017 -0.00149 -0.00894
S19 0.00763 -0.00063 0.00298
S20 -0.00142 0.01028 0.00378
S21 0.00055 -0.00017 -0.00122
S22 -0.00920 -0.02156 -0.09021
S23 -0.00040 0.00068 -0.00195
S24 -0.00242 0.00220 0.00345
S25 -0.00019 0.00002 -0.00084
S26 -0.00105 -0.00002 0.00042
S27 0.00054 0.00162 -0.00137
S28 0.00488 -0.00097 0.00401
S29 0.00043 -0.00091 0.00031
S30 -0.00017 -0.00457 0.00628
S31 0.00099 -0.00057 -0.00095
S32 0.00044 -0.00047 -0.00278
Cl1 -0.00068 -0.00010 -0.00082
Cl2 -0.00082 -0.00071 0.00069
Cl3 -0.00013 0.00004 0.00259
Cl4 -0.00003 -0.00042 0.00063
Cl5 0.00168 0.00027 -0.00051
Cl6 -0.00006 0.00116 0.00141
Cl7 0.00173 -0.00057 0.00135
Cl8 0.00026 0.00066 0.00003
Ti1 -0.00140 0.00041 -0.00024
Ti2 -0.00023 0.00119 -0.00070
Ti3 0.00094 0.00110 -0.00385
Ti4 0.00132 0.00207 0.00152
Ti5 -0.00125 0.00098 0.00152
Ti6 -0.00236 -0.00105 0.00052
Ti7 0.00210 0.00855 0.01144
Ti8 0.00046 0.00005 -0.00071
V1 0.00071 -0.00011 0.00024
V2 -0.00158 -0.00058 -0.00135
Nb1 -0.00167 0.00092 -0.00406
Nb2 -0.01430 0.01048 0.05970
Ta1 0.00008 0.00175 0.00056
Ta2 0.00145 -0.00072 0.00312

S22 moved by -0.00506 -0.00205 -0.01397; energy -94052.815545
P1 -0.00108 -0.00044 0.00214
P2 0.00116 -0.00012 -0.00496
S1 0.00036 0.00113 -0.00076
S2 -0.00138 -0.00025 0.00102
S3 -0.00014 -0.00001 -0.00130
S4 0.00118 0.00136 -0.00078
S5 -0.00111 -0.00292 -0.00015
S6 0.00183 0.00168 -0.00096
S7 -0.00026 0.00074 -0.00041
S8 0.00015 0.00025 -0.00027
S9 -0.00101 -0.00039 -0.00015
S10 -0.00034 -0.00189 0.00118
S11 -0.00015 -0.00076 -0.00009
S12 0.00047 0.00083 0.00104
S13 0.00006 -0.00086 -0.00437
S14 -0.00096 0.00671 -0.00426
S15 0.00015 -0.00297 0.00010
S16 0.00005 -0.00077 -0.00261
S17 -0.00128 -0.00037 -0.00003
S18 -0.01145 0.00411 0.01260
S19 -0.00699 0.00003 -0.00461
S20 0.00035 -0.01112 -0.00414
S21 0.00067 0.00025 -0.00044
S22 0.00819 0.02260 0.09117
S23 0.00040 0.00027 -0.00146
S24 0.00158 -0.00253 -0.00175
S25 0.00002 0.00004 -0.00031
S26 0.00070 0.00169 0.00169
S27 -0.00020 0.00022 0.00089
S28 -0.00501 0.00135 -0.00376
S29 -0.00003 -0.00077 0.00041
S30 -0.00001 0.00640 -0.00758
S31 0.00124 -0.00097 -0.00026
S32 -0.00016 0.00215 0.00320
Cl1 -0.00066 -0.00018 -0.00103
Cl2 -0.00008 0.00002 0.00059
Cl3 0.00078 -0.00133 0.00101
Cl4 0.00079 -0.00089 -0.00003
Cl5 -0.00122 0.00030 0.00019
Cl6 0.00013 0.00033 0.00081
Cl7 -0.00272 0.00074 0.00147
Cl8 0.00018 -0.00002 0.00017
Ti1 -0.00150 -0.00017 0.00119
Ti2 0.00175 -0.00124 -0.00052
Ti3 0.00073 0.00180 -0.00175
Ti4 0.00097 0.00294 0.00119
Ti5 0.00107 -0.00055 -0.00094
Ti6 -0.00331 0.00066 0.00052
Ti7 0.00179 -0.00957 -0.01280
Ti8 0.00018 0.00126 0.00191
V1 0.00110 -0.00060 -0.00043
V2 -0.00162 -0.00082 0.00112
Nb1 -0.00239 -0.00321 0.00121
Nb2 0.01757 -0.01347 -0.06282
Ta1 -0.00133 -0.00057 -0.00039
Ta2 0.00083 -0.00011 -0.00077

S23 moved by 0.01500 -0.00025 -0.00019; energy -94052.815368
P1 -0.00062 0.00099 0.00096
P2 0.00196 -0.00029 0.00008
S1 0.00075 0.00047 -0.00087
S2 -0.00082 -0.00021 0.00116
S3 -0.00053 0.00008 -0.00099
S4 0.00192 -0.00014 0.00054
S5 -0.00121 -0.00074 0.00011
S6 0.00134 0.00053 0.00018
S7 -0.00061 0.00078 0.00008
S8 0.00067 -0.00065 -0.00060
S9 -0.00392 -0.00054 -0.00571
S10 -0.00054 0.00009 0.00115
S11 0.01429 0.00443 -0.00663
S12 -0.00010 -0.00024 0.00053
S13 0.00059 0.00088 -0.00213
S14 -0.00020 -0.00001 -0.00063
S15 -0.00008 -0.00282 0.00053
S16 0.00098 -0.00177 -0.00063
S17 -0.00397 -0.00543 0.00050
S18 0.00021 0.00084 0.00196
S19 0.01489 -0.00580 0.00464
S20 0.00026 -0.00003 -0.00046
S21 -0.00002 -0.00183 0.00028
S22 -0.00102 0.00033 -0.00160
S23 -0.11300 -0.00247 -0.00373
S24 0.00049 0.00127 -0.00034
S25 0.00006 0.00002 -0.00054
S26 -0.00288 -0.00025 0.00012
S27 0.00009 0.00088 -0.00026
S28 0.00162 0.00072 0.00063
S29 0.00006 -0.00083 0.00046
S30 0.00233 0.00172 0.00020
S31 0.00454 0.00386 0.00320
S32 0.00006 0.00074 -0.00003
Cl1 -0.00191 -0.00144 -0.00040
Cl2 -0.00074 -0.00193 -0.00279
Cl3 0.00018 0.00223 0.00196
Cl4 0.00025 -0.00058 0.00031
Cl5 -0.00103 0.00043 -0.00139
Cl6 -0.00012 0.00079 0.00117
Cl7 -0.00058 0.00079 0.00427
Cl8 -0.00005 -0.00301 -0.00084
Ti1 -0.00099 0.00005 0.00050
Ti2 0.00078 0.00012 -0.00034
Ti3 0.00152 0.00198 -0.00238
Ti4 0.02129 0.02337 -0.00136
Ti5 0.00033 0.00027 0.00022
Ti6 0.01784 0.00080 0.02171
Ti7 0.00192 -0.00008 -0.00061
Ti8 0.00100 0.00110 0.00109
V1 0.00200 -0.00004 0.00018
V2 -0.00174 -0.00075 -0.00018
Nb1 -0.00427 0.00012 -0.00341
Nb2 -0.00116 -0.00314 0.00205
Ta1 -0.00073 0.00048 -0.00001
Ta2 0.04865 -0.01615 -0.01197

S23 moved by -0.01500 0.00025 0.00019; energy -94052.815378
P1 -0.00186 -0.00046 0.00224
P2 0.00076 0.00075 -0.00173
S1 0.00049 0.00041 -0.00077
S2 -0.00098 -0.00082 0.00170
S3 -0.00041 0.00009 -0.00097
S4 0.00045 0.00045 0.00009
S5 -0.00091 -0.00095 0.00012
S6 0.00189 0.00117 0.00038
S7 -0.00036 0.00075 0.00003
S8 0.00080 -0.00022 -0.00049
S9 0.00237 -0.00053 0.00413
S10 -0.00054 0.00002 0.00109
S11 -0.01423 -0.00516 0.00587
S12 -0.00012 0.00001 0.00073
S13 0.00193 -0.00062 0.00180
S14 -0.00032 0.00014 -0.00050
S15 0.00025 -0.00260 0.00074
S16 -0.00069 0.00007 -0.00351
S17 0.00229 0.00438 -0.00085
S18 0.00002 0.00129 0.00125
S19 -0.01397 0.00498 -0.00624
S20 -0.00129 -0.00040 0.00022
S21 0.00128 0.00182 -0.00189
S22 -0.00044 0.00063 -0.00099
S23 0.11103 0.00464 0.00130
S24 -0.00142 -0.00161 0.00199
S25 -0.00023 0.00005 -0.00062
S26 0.00263 0.00186 0.00201
S27 0.00020 0.00084 -0.00026
S28 -0.00169 -0.00035 -0.00023
S29 0.00035 -0.00084 0.00024
S30 -0.00271 0.00000 -0.00129
S31 -0.00234 -0.00535 -0.00437
S32 0.00019 0.00093 0.00041
Cl1 0.00058 0.00112 -0.00143
Cl2 -0.00013 0.00124 0.00409
Cl3 0.00045 -0.00354 0.00167
Cl4 0.00053 -0.00072 0.00031
Cl5 0.00149 0.00016 0.00102
Cl6 0.00019 0.00070 0.00105
Cl7 -0.00031 -0.00065 -0.00159
Cl8 0.00052 0.00367 0.00104
Ti1 -0.00190 0.00020 0.00043
Ti2 0.00078 -0.00006 -0.00093
Ti3 0.00014 0.00093 -0.00324
Ti4 -0.01928 -0.01806 0.00399
Ti5 -0.00052 0.00019 0.00040
Ti6 -0.02374 -0.00127 -0.02034
Ti7 0.00191 -0.00073 -0.00070
Ti8 -0.00034 0.00016 0.00012
V1 -0.00020 -0.00064 -0.00034
V2 -0.00145 -0.00066 -0.00006
Nb1 0.00028 -0.00237 0.00054
Nb2 0.00342 0.00039 -0.00109
Ta1 -0.00052 0.00072 0.00017
Ta2 -0.04431 0.01380 0.01318

S23 moved by 0.00502 0.01413 -0.00019; energy -94052.815163
P1 -0.00080 0.00129 0.00062
P2 0.00226 -0.00244 -0.00071
S1 0.00103 0.00053 -0.00064
S2 -0.00046 -0.00072 0.00123
S3 -0.00022 -0.00017 -0.00112
S4 0.00164 -0.00038 0.00033
S5 -0.00120 -0.00108 0.00017
S6 0.00074 0.00077 0.00041
S7 -0.00054 0.00144 -0.00105
S8 0.00036 -0.00073 -0.00010
S9 -0.00294 -0.00047 0.00160
S10 -0.00037 0.00006 0.00101
S11 0.01124 -0.00318 -0.00511
S12 -0.00024 0.00017 0.00072
S13 0.00052 -0.00063 0.00271
S14 -0.00043 0.00013 -0.00054
S15 -0.00027 -0.00168 -0.00048
S16 0.00020 -0.00154 -0.00112
S17 -0.00931 0.00785 0.00435
S18 -0.00014 0.00108 0.00158
S19 -0.00282 -0.00141 -0.00071
S20 -0.00054 0.00029 -0.00022
S21 -0.00098 0.00362 -0.00004
S22 -0.00078 0.00077 -0.00122
S23 -0.04412 -0.13448 -0.01190
S24 0.00051 0.00260 -0.00012
S25 0.00034 0.00031 -0.00062
S26 -0.00040 0.00070 0.00131
S27 -0.00003 0.00116 -0.00059
S28 -0.00355 -0.00158 0.00005
S29 0.00005 -0.00059 0.00011
S30 -0.00125 0.00116 -0.00008
S31 0.00782 0.00408 0.00692
S32 -0.00003 0.00126 -0.00010
Cl1 -0.00013 0.00340 -0.00806
Cl2 0.00081 -0.00293 0.00147
Cl3 0.00285 0.00686 -0.00208
Cl4 0.00006 -0.00059 0.00035
Cl5 -0.00175 0.00256 -0.00637
Cl6 -0.00048 0.00136 0.00128
Cl7 -0.00011 -0.00042 0.00048
Cl8 -0.00338 0.00409 0.00329
Ti1 -0.00163 0.00242 0.00088
Ti2 0.00091 -0.00017 -0.00024
Ti3 0.00159 -0.00079 0.00058
Ti4 0.03216 0.06878 -0.00137
Ti5 0.00040 -0.00128 0.00192
Ti6 0.00155 0.01451 0.01290
Ti7 0.00207 -0.00101 -0.00048
Ti8 0.00169 0.00007 0.00250
V1 0.00212 -0.00125 -0.00175
V2 -0.00168 -0.00133 -0.00051
Nb1 -0.00336 0.00093 -0.00241
Nb2 0.00116 -0.00042 0.00040
Ta1 -0.00086 0.00020 0.00057
Ta2 0.01074 0.02678 -0.00006

S23 moved by -0.00502 -0.01413 0.00019; energy -94052.815177
P1 -0.00174 -0.00080 0.00253
P2 0.00043 0.00290 -0.00094
S1 0.00020 0.00044 -0.00095
S2 -0.00131 -0.00031 0.00167
S3 -0.00079 0.00031 -0.00077
S4 0.00066 0.00065 0.00031
S5 -0.00090 -0.00074 0.00013
S6 0.00248 0.00095 0.00019
S7 -0.00045 0.00014 0.00100
S8 0.00116 -0.00013 -0.00102
S9 0.00146 -0.00052 -0.00314
S10 -0.00072 0.00019 0.00136
S11 -0.01142 0.00240 0.00443
S12 0.00001 -0.00042 0.00054
S13 0.00202 0.00090 -0.00311
S14 0.00005 0.00007 -0.00051
S15 0.00012 -0.00357 0.00149
S16 0.00012 -0.00016 -0.00296
S17 0.00784 -0.00909 -0.00478
S18 0.00040 0.00108 0.00162
S19 0.00332 0.00066 -0.00117
S20 -0.00055 -0.00073 -0.00006
S21 0.00233 -0.00374 -0.00159
S22 -0.00069 0.00025 -0.00135
S23 0.04199 0.13029 0.00968
S24 -0.00147 -0.00297 0.00179
S25 -0.00055 -0.00016 -0.00050
S26 0.00004 0.00092 0.00080
S27 0.00025 0.00055 -0.00005
S28 0.00352 0.00196 0.00035
S29 0.00038 -0.00104 0.00051
S30 0.00106 0.00054 -0.00100
S31 -0.00574 -0.00563 -0.00766
S32 0.00035 0.00038 0.00046
Cl1 -0.00122 -0.00373 0.00609
Cl2 -0.00184 0.00249 -0.00017
Cl3 -0.00219 -0.00805 0.00558
Cl4 0.00055 -0.00061 0.00053
Cl5 0.00232 -0.00220 0.00609
Cl6 0.00059 0.00009 0.00097
Cl7 -0.00070 0.00036 0.00195
Cl8 0.00379 -0.00339 -0.00306
Ti1 -0.00111 -0.00217 0.00002
Ti2 0.00055 0.00001 -0.00097
Ti3 0.00006 0.00352 -0.00600
Ti4 -0.02783 -0.05862 0.00343
Ti5 -0.00041 0.00171 -0.00131
Ti6 -0.00716 -0.01458 -0.01228
Ti7 0.00167 0.00024 -0.00109
Ti8 -0.00052 0.00120 -0.00118
V1 -0.00036 0.00062 0.00162
V2 -0.00159 -0.00002 0.00033
Nb1 -0.00067 -0.00319 -0.00050
Nb2 0.00104 -0.00236 0.00056
Ta1 -0.00039 0.00097 -0.00044
Ta2 -0.00840 -0.02790 0.00241

S23 moved by 0.00506 0.00205 0.01397; energy -94052.815148
P1 -0.00029 -0.00023 -0.00117
P2 0.00182 -0.00060 0.00027
S1 0.00100 0.00046 -0.00057
S2 -0.00117 -0.00052 0.00148
S3 -0.00067 -0.00015 -0.00062
S4 0.00111 0.00018 0.00089
S5 -0.00120 -0.00105 0.00045
S6 0.00159 0.00097 0.00059
S7 -0.00048 0.00005 0.00078
S8 0.00062 -0.00063 -0.00015
S9 -0.00921 0.00515 0.00656
S10 -0.00036 0.00005 0.00123
S11 -0.00339 -0.00065 -0.00150
S12 -0.00024 -0.00002 0.00087
S13 -0.00031 0.00145 0.00325
S14 -0.00034 0.00016 -0.00045
S15 -0.00018 -0.00341 0.00173
S16 0.00095 -0.00136 0.00063
S17 -0.00298 0.00185 -0.00041
S18 0.00058 0.00085 0.00144
S19 0.01151 -0.00554 -0.00276
S20 -0.00011 -0.00024 -0.00066
S21 -0.00010 0.00269 -0.00198
S22 -0.00163 0.00065 -0.00135
S23 -0.04370 -0.03113 -0.13129
S24 -0.00039 0.00071 -0.00001
S25 0.00030 0.00026 -0.00054
S26 -0.00040 0.00106 0.00098
S27 0.00038 0.00068 -0.00053
S28 -0.00354 -0.00024 -0.00147
S29 0.00009 -0.00081 0.00015
S30 -0.00118 0.00136 -0.00035
S31 0.00757 0.00783 0.00191
S32 -0.00018 0.00116 -0.00018
Cl1 -0.00258 -0.00610 0.00259
Cl2 -0.00401 0.00347 0.00404
Cl3 0.00069 -0.00157 0.00162
Cl4 -0.00020 -0.00033 0.00100
Cl5 0.00093 -0.00600 0.00477
Cl6 -0.00019 0.00067 0.00116
Cl7 0.00238 -0.00220 0.00962
Cl8 0.00129 0.00052 -0.00254
Ti1 -0.00083 0.00147 -0.00123
Ti2 0.00087 -0.00009 -0.00119
Ti3 0.00181 0.00307 -0.00358
Ti4 0.00549 0.01640 0.01454
Ti5 -0.00025 0.00105 0.00236
Ti6 0.02816 0.00843 0.06418
Ti7 0.00198 -0.00002 -0.00106
Ti8 0.00084 0.00299 -0.00211
V1 0.00202 -0.00208 -0.00076
V2 -0.00165 -0.00119 -0.00065
Nb1 -0.00196 -0.00106 -0.00067
Nb2 -0.00021 -0.00206 0.00264
Ta1 -0.00079 0.00099 -0.00039
Ta2 0.01074 0.00261 0.02836

S23 moved by -0.00506 -0.00205 -0.01397; energy -94052.815223
P1 -0.00223 0.00076 0.00435
P2 0.00086 0.00103 -0.00192
S1 0.00022 0.00051 -0.00100
S2 -0.00058 -0.00051 0.00146
S3 -0.00037 0.00030 -0.00126
S4 0.00120 0.00005 -0.00024
S5 -0.00089 -0.00077 -0.00012
S6 0.00163 0.00075 0.00005
S7 -0.00051 0.00151 -0.00079
S8 0.00093 -0.00027 -0.00100
S9 0.00785 -0.00630 -0.00828
S10 -0.00071 0.00032 0.00123
S11 0.00307 -0.00043 0.00086
S12 0.00000 -0.00026 0.00037
S13 0.00294 -0.00119 -0.00373
S14 0.00007 0.00011 -0.00053
S15 0.00008 -0.00186 -0.00070
S16 -0.00069 -0.00033 -0.00479
S17 0.00136 -0.00287 0.00017
S18 -0.00032 0.00135 0.00176
S19 -0.01085 0.00480 0.00117
S20 -0.00102 -0.00019 0.00035
S21 0.00138 -0.00272 0.00040
S22 0.00018 0.00039 -0.00121
S23 0.04153 0.03249 0.12254
S24 -0.00051 -0.00101 0.00166
S25 -0.00051 -0.00008 -0.00058
S26 0.00003 0.00053 0.00116
S27 -0.00020 0.00107 -0.00011
S28 0.00352 0.00061 0.00189
S29 0.00037 -0.00080 0.00046
S30 0.00099 0.00037 -0.00077
S31 -0.00547 -0.00871 -0.00344
S32 0.00053 0.00043 0.00054
Cl1 0.00132 0.00580 -0.00464
Cl2 0.00319 -0.00424 -0.00275
Cl3 -0.00007 0.00018 0.00179
Cl4 0.00082 -0.00088 -0.00018
Cl5 -0.00044 0.00641 -0.00512
Cl6 0.00029 0.00080 0.00108
Cl7 -0.00316 0.00227 -0.00698
Cl8 -0.00106 0.00025 0.00310
Ti1 -0.00185 -0.00122 0.00212
Ti2 0.00051 -0.00025 0.00004
Ti3 -0.00018 -0.00033 -0.00182
Ti4 -0.00300 -0.01190 -0.01127
Ti5 0.00021 -0.00063 -0.00173
Ti6 -0.03194 -0.00870 -0.05794
Ti7 0.00168 -0.00075 -0.00068
Ti8 0.00030 -0.00177 0.00342
V1 -0.00026 0.00146 0.00064
V2 -0.00161 -0.00018 0.00048
Nb1 -0.00211 -0.00119 -0.00225
Nb2 0.00243 -0.00072 -0.00169
Ta1 -0.00048 0.00015 0.00049
Ta2 -0.00840 -0.00364 -0.02613

S24 moved by 0.01500 -0.00025 -0.00019; energy -94052.815323
P1 -0.00062 0.00054 0.00247
P2 0.03618 0.03536 -0.01287
S1 0.00060 0.00047 -0.00078
S2 -0.00098 -0.00068 0.00165
S3 -0.00033 0.00012 -0.00103
S4 0.00106 0.00013 0.00045
S5 -0.00104 -0.00085 0.00003
S6 0.00171 0.00094 0.00044
S7 -0.00036 0.00049 0.00000
S8 0.00045 -0.00024 -0.00081
S9 -0.00076 -0.00060 -0.00064
S10 -0.00033 -0.00018 0.00147
S11 0.00048 -0.00083 -0.00043
S12 -0.00057 -0.00001 0.00076
S13 0.00121 0.00000 -0.00022
S14 -0.00034 0.00039 -0.00079
S15 -0.00026 -0.00346 -0.00202
S16 -0.00106 -0.00040 -0.00346
S17 0.00009 -0.00248 -0.00061
S18 -0.00236 0.00125 -0.00349
S19 0.00287 0.00069 -0.00035
S20 0.01636 0.01220 -0.00875
S21 0.00330 0.00069 -0.00114
S22 -0.00068 0.00109 -0.00358
S23 0.00095 0.00116 -0.00208
S24 -0.11778 -0.02211 0.02384
S25 -0.00005 0.00010 -0.00053
S26 -0.00428 -0.00252 0.00335
S27 0.00091 0.00052 -0.00094
S28 0.01150 -0.00476 0.00714
S29 0.00038 -0.00099 0.00008
S30 -0.00132 0.00058 0.00048
S31 0.00109 -0.00086 -0.00071
S32 -0.00122 -0.00390 0.00008
Cl1 -0.00067 -0.00027 -0.00092
Cl2 -0.00051 -0.00043 0.00055
Cl3 -0.00113 0.00088 0.00369
Cl4 -0.00098 -0.00054 0.00096
Cl5 0.00210 0.00069 0.00145
Cl6 0.00061 0.00112 0.00164
Cl7 -0.00038 0.00030 0.00136
Cl8 0.00013 -0.00004 -0.00013
Ti1 -0.00145 0.00026 0.00032
Ti2 0.00104 -0.00026 -0.00093
Ti3 0.00066 0.00248 -0.00294
Ti4 0.00090 0.00251 0.00170
Ti5 -0.00305 0.00138 -0.00076
Ti6 -0.00323 -0.00056 0.00087
Ti7 0.00215 -0.00115 -0.00089
Ti8 0.00054 0.00085 0.00079
V1 0.00114 0.00034 0.00039
V2 0.01183 0.00024 0.01169
Nb1 -0.00040 -0.00113 -0.00189
Nb2 0.04674 -0.01652 -0.01650
Ta1 -0.00082 0.00032 0.00052
Ta2 0.00000 -0.00235 0.00194

S24 moved by -0.01500 0.00025 0.00019; energy -94052.815326
P1 -0.00185 0.00000 0.00075
P2 -0.03292 -0.03539 0.01153
S1 0.00065 0.00041 -0.00087
S2 -0.00082 -0.00035 0.00121
S3 -0.00062 0.00005 -0.00095
S4 0.00133 0.00017 0.00019
S5 -0.00109 -0.00084 0.00018
S6 0.00152 0.00076 0.00013
S7 -0.00062 0.00105 0.00011
S8 0.00104 -0.00064 -0.00029
S9 -0.00071 -0.00050 -0.00101
S10 -0.00075 0.00031 0.00077
S11 -0.00069 -0.00001 -0.00012
S12 0.00037 -0.00021 0.00049
S13 0.00128 0.00022 -0.00003
S14 -0.00017 -0.00025 -0.00032
S15 0.00043 -0.00197 0.00329
S16 0.00136 -0.00133 -0.00066
S17 -0.00167 0.00130 0.00024
S18 0.00272 0.00086 0.00667
S19 -0.00220 -0.00133 -0.00141
S20 -0.01785 -0.01280 0.00893
S21 -0.00194 -0.00063 -0.00055
S22 -0.00077 -0.00019 0.00108
S23 -0.00095 -0.00019 -0.00133
S24 0.11897 0.02096 -0.02370
S25 -0.00012 -0.00005 -0.00063
S26 0.00400 0.00403 -0.00128
S27 -0.00062 0.00118 0.00045
S28 -0.01170 0.00530 -0.00688
S29 0.00002 -0.00069 0.00063
S30 0.00110 0.00120 -0.00163
S31 0.00112 -0.00065 -0.00050
S32 0.00144 0.00560 0.00020
Cl1 -0.00067 -0.00001 -0.00092
Cl2 -0.00040 -0.00025 0.00073
Cl3 0.00174 -0.00218 -0.00006
Cl4 0.00175 -0.00076 -0.00033
Cl5 -0.00160 -0.00010 -0.00171
Cl6 -0.00055 0.00038 0.00058
Cl7 -0.00049 -0.00017 0.00138
Cl8 0.00032 0.00077 0.00033
Ti1 -0.00145 -0.00002 0.00063
Ti2 0.00050 0.00029 -0.00033
Ti3 0.00103 0.00041 -0.00269
Ti4 0.00143 0.00246 0.00099
Ti5 0.00283 -0.00089 0.00138
Ti6 -0.00243 0.00012 0.00012
Ti7 0.00158 0.00035 -0.00041
Ti8 0.00012 0.00041 0.00038
V1 0.00066 -0.00107 -0.00055
V2 -0.01489 -0.00163 -0.01219
Nb1 -0.00366 -0.00110 -0.00097
Nb2 -0.04687 0.01513 0.01868
Ta1 -0.00043 0.00091 -0.00036
Ta2 0.00225 0.00153 0.00057

S24 moved by 0.00502 0.01413 -0.00019; energy -94052.814908
P1 -0.00059 0.00021 0.00372
P2 0.05415 0.10700 -0.01805
S1 0.00063 0.00053 -0.00094
S2 -0.00124 -0.00014 0.00109
S3 -0.00055 0.00045 -0.00114
S4 0.00110 0.00043 0.00005
S5 -0.00111 -0.00076 -0.00001
S6 0.00203 0.00126 0.00013
S7 -0.00066 0.00057 0.00001
S8 0.00077 0.00091 -0.00181
S9 -0.00107 -0.00054 -0.00095
S10 -0.00044 -0.00042 0.00207
S11 -0.00023 -0.00028 -0.00035
S12 0.00058 -0.00013 0.00017
S13 0.00114 0.00026 -0.00011
S14 0.00018 0.00016 -0.00129
S15 0.00040 -0.00360 0.00062
S16 -0.00160 0.00021 -0.00692
S17 -0.00195 -0.00047 0.00038
S18 -0.00174 0.00076 0.00390
S19 -0.00326 -0.00168 -0.00125
S20 0.01730 0.00220 -0.00942
S21 0.00072 -0.00042 -0.00072
S22 -0.00180 -0.00202 0.00111
S23 0.00176 0.00301 -0.00175
S24 -0.06123 -0.16054 0.02526
S25 0.00054 -0.00024 -0.00053
S26 -0.00633 0.00770 0.00225
S27 0.00119 0.00063 -0.00106
S28 -0.00344 -0.00161 0.00014
S29 -0.00013 -0.00087 0.00032
S30 -0.00232 0.00295 -0.00029
S31 0.00011 0.00041 -0.00059
S32 -0.00190 0.00301 -0.01535
Cl1 -0.00083 0.00009 -0.00074
Cl2 -0.00059 0.00029 0.00042
Cl3 -0.00052 -0.00053 0.00296
Cl4 0.00012 -0.00212 0.00019
Cl5 0.00091 0.00011 0.00074
Cl6 0.00060 0.00132 0.00378
Cl7 -0.00054 0.00009 0.00129
Cl8 0.00111 0.00693 0.00004
Ti1 -0.00115 -0.00044 0.00076
Ti2 0.00116 -0.00070 0.00003
Ti3 0.00152 0.00156 -0.00375
Ti4 0.00357 -0.00039 0.00052
Ti5 -0.00346 0.00217 -0.00110
Ti6 -0.00285 -0.00168 -0.00014
Ti7 -0.00150 0.00379 0.00210
Ti8 -0.00006 0.00169 0.00062
V1 0.00060 -0.00299 0.00087
V2 0.00457 0.01011 0.00771
Nb1 -0.00096 -0.00237 0.00034
Nb2 0.00653 0.02385 0.00222
Ta1 -0.00092 -0.00018 0.00054
Ta2 0.00173 0.00042 0.00183

S24 moved by -0.00502 -0.01413 0.00019; energy -94052.814873
P1 -0.00187 0.00036 -0.00051
P2 -0.05463 -0.11478 0.01964
S1 0.00062 0.00034 -0.00071
S2 -0.00055 -0.00089 0.00178
S3 -0.00040 -0.00027 -0.00084
S4 0.00129 -0.00013 0.00059
S5 -0.00102 -0.00093 0.00023
S6 0.00119 0.00044 0.00046
S7 -0.00031 0.00097 0.00010
S8 0.00071 -0.00179 0.00071
S9 -0.00040 -0.00055 -0.00071
S10 -0.00064 0.00056 0.00016
S11 0.00004 -0.00059 -0.00020
S12 -0.00079 -0.00010 0.00108
S13 0.00134 -0.00004 -0.00014
S14 -0.00069 -0.00002 0.00019
S15 -0.00024 -0.00180 0.00068
S16 0.00189 -0.00193 0.00275
S17 0.00037 -0.00065 -0.00075
S18 0.00193 0.00129 -0.00073
S19 0.00393 0.00100 -0.00053
S20 -0.01876 -0.00302 0.00942
S21 0.00048 0.00049 -0.00094
S22 0.00031 0.00302 -0.00367
S23 -0.00171 -0.00201 -0.00167
S24 0.06404 0.16829 -0.02714
S25 -0.00071 0.00030 -0.00063
S26 0.00575 -0.00596 -0.00005
S27 -0.00092 0.00108 0.00057
S28 0.00356 0.00193 0.00034
S29 0.00054 -0.00080 0.00040
S30 0.00201 -0.00113 -0.00074
S31 0.00211 -0.00195 -0.00062
S32 0.00203 -0.00148 0.01582
Cl1 -0.00051 -0.00037 -0.00111
Cl2 -0.00032 -0.00098 0.00085
Cl3 0.00113 -0.00078 0.00065
Cl4 0.00066 0.00082 0.00045
Cl5 -0.00047 0.00046 -0.00106
Cl6 -0.00057 0.00015 -0.00157
Cl7 -0.00035 0.00003 0.00144
Cl8 -0.00069 -0.00630 0.00013
Ti1 -0.00175 0.00068 0.00018
Ti2 0.00039 0.00073 -0.00131
Ti3 0.00017 0.00132 -0.00188
Ti4 -0.00127 0.00538 0.00219
Ti5 0.00333 -0.00169 0.00175
Ti6 -0.00280 0.00126 0.00112
Ti7 0.00538 -0.00463 -0.00348
Ti8 0.00072 -0.00044 0.00055
V1 0.00122 0.00227 -0.00102
V2 -0.00772 -0.01152 -0.00807
Nb1 -0.00307 0.00012 -0.00322
Nb2 -0.00414 -0.02597 -0.00134
Ta1 -0.00032 0.00141 -0.00037
Ta2 0.00056 -0.00127 0.00070

S24 moved by 0.00506 0.00205 0.01397; energy -94052.815523
P1 -0.00092 0.00100 0.00136
P2 0.01319 0.01785 0.01739
S1 0.00058 0.00039 -0.00081
S2 -0.00108 -0.00045 0.00122
S3 -0.00064 0.00023 -0.00071
S4 0.00116 0.00064 0.00024
S5 -0.00110 -0.00079 0.00022
S6 0.00174 0.00076 0.00032
S7 -0.00058 0.00106 0.00038
S8 0.00035 -0.00124 -0.00030
S9 -0.00071 -0.00056 -0.00084
S10 -0.00048 -0.00028 0.00117
S11 -0.00003 -0.00072 -0.00027
S12 -0.00085 0.00017 0.00042
S13 0.00099 0.00015 -0.00013
S14 -0.00019 0.00011 -0.00073
S15 -0.00093 -0.00151 0.00276
S16 0.00020 -0.00224 -0.00130
S17 -0.00021 -0.00077 -0.00032
S18 -0.00889 0.00817 0.00658
S19 -0.00295 -0.00053 -0.00223
S20 -0.00573 -0.00113 -0.00299
S21 -0.00016 0.00016 -0.00103
S22 -0.00339 0.00032 0.00198
S23 -0.00058 0.00049 -0.00216
S24 -0.02202 -0.01420 -0.08878
S25 -0.00050 0.00016 -0.00062
S26 -0.00016 0.00246 -0.00067
S27 0.00028 0.00086 -0.00014
S28 0.00942 -0.00281 -0.00061
S29 0.00018 -0.00083 0.00053
S30 -0.00008 0.00101 -0.00077
S31 0.00109 -0.00078 -0.00116
S32 -0.00430 -0.01767 0.00584
Cl1 -0.00072 0.00007 -0.00090
Cl2 -0.00066 -0.00059 0.00045
Cl3 0.00033 -0.00097 0.00183
Cl4 0.00026 -0.00058 0.00270
Cl5 0.00229 0.00056 0.00223
Cl6 0.00098 0.00333 0.00226
Cl7 -0.00107 0.00013 0.00147
Cl8 0.00075 0.00249 -0.00018
Ti1 -0.00131 0.00009 0.00026
Ti2 0.00099 -0.00004 -0.00097
Ti3 0.00157 0.00033 -0.00347
Ti4 0.00180 0.00205 0.00171
Ti5 0.00072 0.00044 0.00034
Ti6 -0.00264 -0.00099 0.00071
Ti7 0.00297 -0.00031 -0.00109
Ti8 0.00063 0.00048 -0.00183
V1 0.00208 0.00126 0.00195
V2 0.01367 0.00334 0.02683
Nb1 -0.00142 -0.00210 -0.00117
Nb2 0.00573 0.00238 0.03058
Ta1 -0.00027 0.00049 -0.00032
Ta2 0.00068 -0.00135 0.00265

S24 moved by -0.00506 -0.00205 -0.01397; energy -94052.815492
P1 -0.00156 -0.00047 0.00183
P2 -0.01023 -0.01677 -0.01920
S1 0.00067 0.00049 -0.00085
S2 -0.00072 -0.00058 0.00164
S3 -0.00030 -0.00005 -0.00127
S4 0.00123 -0.00033 0.00039
S5 -0.00103 -0.00089 -0.00001
S6 0.00149 0.00094 0.00026
S7 -0.00039 0.00047 -0.00027
S8 0.00113 0.00037 -0.00078
S9 -0.00075 -0.00054 -0.00081
S10 -0.00059 0.00041 0.00107
S11 -0.00016 -0.00014 -0.00027
S12 0.00065 -0.00039 0.00083
S13 0.00149 0.00007 -0.00013
S14 -0.00032 0.00002 -0.00039
S15 0.00112 -0.00392 -0.00148
S16 0.00013 0.00051 -0.00278
S17 -0.00142 -0.00033 -0.00009
S18 0.00891 -0.00587 -0.00326
S19 0.00364 -0.00011 0.00046
S20 0.00485 0.00078 0.00269
S21 0.00138 -0.00010 -0.00062
S22 0.00181 0.00065 -0.00440
S23 0.00057 0.00048 -0.00124
S24 0.02212 0.01336 0.09282
S25 0.00034 -0.00010 -0.00054
S26 -0.00021 -0.00091 0.00275
S27 0.00003 0.00085 -0.00037
S28 -0.00950 0.00327 0.00095
S29 0.00022 -0.00086 0.00018
S30 -0.00013 0.00071 -0.00030
S31 0.00113 -0.00074 -0.00005
S32 0.00458 0.01915 -0.00541
Cl1 -0.00062 -0.00035 -0.00094
Cl2 -0.00025 -0.00009 0.00083
Cl3 0.00028 -0.00029 0.00181
Cl4 0.00051 -0.00071 -0.00211
Cl5 -0.00174 0.00002 -0.00247
Cl6 -0.00095 -0.00186 -0.00008
Cl7 0.00018 0.00000 0.00126
Cl8 -0.00031 -0.00181 0.00037
Ti1 -0.00160 0.00014 0.00068
Ti2 0.00056 0.00006 -0.00029
Ti3 0.00010 0.00256 -0.00216
Ti4 0.00050 0.00292 0.00100
Ti5 -0.00094 0.00007 0.00026
Ti6 -0.00300 0.00055 0.00027
Ti7 0.00083 -0.00046 -0.00024
Ti8 0.00001 0.00080 0.00300
V1 -0.00027 -0.00199 -0.00212
V2 -0.01788 -0.00492 -0.02959
Nb1 -0.00264 -0.00019 -0.00168
Nb2 -0.00350 -0.00516 -0.02961
Ta1 -0.00098 0.00073 0.00049
Ta2 0.00158 0.00052 -0.00013

S25 moved by 0.01500 -0.00025 -0.00019; energy -94052.814076
P1 -0.00109 0.00060 0.00171
P2 0.00102 0.00029 0.00291
S1 -0.00371 0.00147 -0.00320
S2 -0.00009 -0.00109 0.00170
S3 -0.00350 0.00193 0.00407
S4 0.00106 0.00019 0.00052
S5 0.00061 -0.00165 -0.00313
S6 0.00095 0.00141 0.00108
S7 -0.00375 -0.00003 -0.00750
S8 0.00074 -0.00075 -0.00036
S9 -0.00072 -0.00025 -0.00105
S10 -0.00066 -0.00012 0.00098
S11 -0.00037 -0.00039 -0.00062
S12 0.00022 -0.00010 0.00319
S13 0.00124 0.00056 -0.00040
S14 -0.00040 -0.00023 -0.00044
S15 -0.00006 -0.00316 0.00034
S16 0.00014 -0.00089 -0.00205
S17 -0.00508 -0.00194 -0.00092
S18 0.00009 0.00104 0.00162
S19 0.00003 0.00185 -0.00142
S20 0.00005 0.00171 -0.00088
S21 0.00289 -0.00053 -0.00205
S22 -0.00080 0.00075 -0.00142
S23 0.00014 0.00088 -0.00139
S24 -0.00041 0.00048 0.00026
S25 -0.28625 0.04030 0.02938
S26 0.00024 0.00096 0.00078
S27 0.00475 0.00057 -0.00026
S28 -0.00011 0.00058 -0.00006
S29 0.19758 -0.06091 -0.05861
S30 -0.00020 0.00099 -0.00084
S31 0.00306 0.00158 -0.00037
S32 0.00054 0.00119 -0.00173
Cl1 -0.00062 -0.00012 -0.00091
Cl2 -0.00035 -0.00078 0.00053
Cl3 0.00093 -0.00028 0.00289
Cl4 0.00056 -0.00074 0.00009
Cl5 -0.00043 -0.00393 -0.00065
Cl6 0.00029 0.00048 0.00067
Cl7 -0.00068 0.00004 0.00128
Cl8 0.00080 -0.00025 -0.00049
Ti1 -0.00083 0.00101 0.00119
Ti2 0.00004 0.00094 -0.00288
Ti3 0.00212 0.00095 -0.00285
Ti4 0.00027 0.00233 0.00111
Ti5 0.03365 0.02559 -0.00622
Ti6 -0.00196 -0.00024 -0.00021
Ti7 0.00339 -0.00171 -0.00192
Ti8 0.00010 0.00106 0.00110
V1 0.00091 0.00093 0.00008
V2 -0.00156 -0.00060 0.00017
Nb1 -0.00180 -0.00192 -0.00161
Nb2 0.00065 -0.00343 0.00141
Ta1 0.05493 -0.00557 0.04425
Ta2 0.00148 -0.00108 0.00303

S25 moved by -0.01500 0.00025 0.00019; energy -94052.814153
P1 -0.00138 -0.00008 0.00149
P2 0.00170 0.00021 -0.00472
S1 0.00496 -0.00051 0.00147
S2 -0.00170 0.00006 0.00116
S3 0.00253 -0.00172 -0.00595
S4 0.00133 0.00012 0.00012
S5 -0.00273 -0.00004 0.00326
S6 0.00227 0.00031 -0.00049
S7 0.00283 0.00157 0.00750
S8 0.00073 -0.00011 -0.00072
S9 -0.00074 -0.00083 -0.00061
S10 -0.00042 0.00023 0.00127
S11 0.00018 -0.00045 0.00006
S12 -0.00043 -0.00012 -0.00192
S13 0.00125 -0.00034 0.00014
S14 -0.00013 0.00036 -0.00070
S15 0.00025 -0.00225 0.00092
S16 0.00017 -0.00082 -0.00207
S17 0.00347 0.00084 0.00052
S18 0.00014 0.00110 0.00160
S19 0.00065 -0.00247 -0.00033
S20 -0.00097 -0.00219 0.00068
S21 -0.00165 0.00056 0.00036
S22 -0.00065 0.00020 -0.00117
S23 -0.00016 0.00008 -0.00203
S24 -0.00048 -0.00082 0.00139
S25 0.27128 -0.03601 -0.02783
S26 -0.00057 0.00063 0.00132
S27 -0.00434 0.00113 -0.00028
S28 0.00008 -0.00020 0.00047
S29 -0.18459 0.05447 0.05530
S30 -0.00004 0.00074 -0.00025
S31 -0.00087 -0.00317 -0.00084
S32 -0.00015 0.00038 0.00215
Cl1 -0.00071 -0.00018 -0.00095
Cl2 -0.00056 0.00011 0.00075
Cl3 -0.00033 -0.00101 0.00069
Cl4 0.00022 -0.00056 0.00054
Cl5 0.00090 0.00448 0.00035
Cl6 -0.00023 0.00103 0.00156
Cl7 -0.00019 0.00008 0.00145
Cl8 -0.00033 0.00088 0.00069
Ti1 -0.00206 -0.00075 -0.00022
Ti2 0.00151 -0.00088 0.00162
Ti3 -0.00043 0.00195 -0.00275
Ti4 0.00203 0.00267 0.00161
Ti5 -0.03329 -0.02413 0.00644
Ti6 -0.00368 -0.00020 0.00118
Ti7 0.00037 0.00099 0.00069
Ti8 0.00052 0.00021 0.00010
V1 0.00090 -0.00166 -0.00028
V2 -0.00164 -0.00082 -0.00042
Nb1 -0.00226 -0.00036 -0.00126
Nb2 0.00153 0.00069 -0.00050
Ta1 -0.05482 0.00634 -0.04215
Ta2 0.00080 0.00023 -0.00050

S25 moved by 0.00502 0.01413 -0.00019; energy -94052.815549
P1 -0.00117 0.00027 0.00170
P2 0.00079 0.00070 -0.00057
S1 -0.00274 0.00898 -0.01465
S2 -0.00087 -0.00042 0.00147
S3 -0.00094 0.00149 -0.00125
S4 0.00101 0.00016 0.00035
S5 0.00157 -0.00366 0.00175
S6 0.00153 0.00081 0.00025
S7 -0.00143 0.00060 0.00315
S8 0.00075 -0.00059 -0.00057
S9 -0.00045 0.00016 -0.00136
S10 -0.00066 -0.00011 0.00128
S11 -0.00032 0.00026 -0.00131
S12 -0.00042 -0.00036 0.00151
S13 0.00100 0.00147 -0.00077
S14 -0.00017 -0.00004 -0.00066
S15 -0.00033 -0.00275 0.00035
S16 0.00020 -0.00088 -0.00215
S17 -0.00310 -0.00002 -0.00243
S18 0.00015 0.00118 0.00157
S19 0.00010 0.00210 -0.00123
S20 -0.00037 0.00079 -0.00031
S21 0.00266 0.00158 -0.00084
S22 -0.00067 0.00051 -0.00136
S23 0.00004 0.00083 -0.00143
S24 -0.00036 -0.00024 0.00078
S25 -0.05908 -0.07335 0.01054
S26 0.00002 0.00100 0.00090
S27 0.00803 0.00378 0.00134
S28 0.00008 0.00034 0.00001
S29 -0.00263 -0.00139 -0.00030
S30 -0.00033 0.00029 -0.00081
S31 0.00350 0.00261 -0.00045
S32 -0.00058 0.00136 0.00050
Cl1 -0.00058 -0.00040 -0.00136
Cl2 -0.00049 -0.00038 0.00059
Cl3 0.00049 -0.00070 0.00212
Cl4 0.00039 -0.00072 0.00015
Cl5 -0.00076 0.00474 0.00064
Cl6 0.00023 0.00059 0.00099
Cl7 -0.00059 0.00003 0.00126
Cl8 -0.00104 0.00067 0.00047
Ti1 0.00053 0.00032 0.00154
Ti2 0.00132 -0.00003 -0.00050
Ti3 0.00119 0.00226 -0.00206
Ti4 0.00147 0.00211 0.00152
Ti5 0.04308 0.04598 -0.01359
Ti6 -0.00222 -0.00035 0.00004
Ti7 0.00114 0.00054 -0.00055
Ti8 0.00126 0.00104 0.00139
V1 0.00163 -0.00028 0.00000
V2 -0.00154 -0.00076 0.00002
Nb1 -0.00216 -0.00138 -0.00112
Nb2 0.00061 -0.00208 0.00101
Ta1 0.01035 0.00488 0.00876
Ta2 0.00092 -0.00355 0.00363

S25 moved by -0.00502 -0.01413 0.00019; energy -94052.815564
P1 -0.00130 0.00027 0.00152
P2 0.00193 -0.00023 -0.00104
S1 0.00409 -0.00818 0.01316
S2 -0.00092 -0.00062 0.00138
S3 0.00004 -0.00133 -0.00082
S4 0.00139 0.00015 0.00028
S5 -0.00379 0.00200 -0.00156
S6 0.00168 0.00089 0.00031
S7 0.00051 0.00088 -0.00308
S8 0.00072 -0.00028 -0.00052
S9 -0.00101 -0.00127 -0.00029
S10 -0.00044 0.00022 0.00094
S11 0.00012 -0.00110 0.00076
S12 0.00018 0.00015 -0.00022
S13 0.00147 -0.00125 0.00049
S14 -0.00034 0.00017 -0.00046
S15 0.00051 -0.00268 0.00091
S16 0.00012 -0.00084 -0.00198
S17 0.00141 -0.00111 0.00193
S18 0.00009 0.00093 0.00164
S19 0.00057 -0.00264 -0.00053
S20 -0.00061 -0.00126 0.00006
S21 -0.00144 -0.00152 -0.00093
S22 -0.00080 0.00046 -0.00122
S23 -0.00006 0.00014 -0.00197
S24 -0.00053 -0.00008 0.00086
S25 0.05842 0.07007 -0.01077
S26 -0.00036 0.00058 0.00121
S27 -0.00755 -0.00194 -0.00171
S28 -0.00010 0.00005 0.00040
S29 0.00126 0.00019 0.00153
S30 0.00011 0.00141 -0.00028
S31 -0.00139 -0.00427 -0.00076
S32 0.00078 0.00034 -0.00010
Cl1 -0.00076 0.00013 -0.00049
Cl2 -0.00042 -0.00030 0.00069
Cl3 0.00013 -0.00058 0.00147
Cl4 0.00038 -0.00058 0.00046
Cl5 0.00112 -0.00416 -0.00092
Cl6 -0.00016 0.00090 0.00122
Cl7 -0.00030 0.00009 0.00146
Cl8 0.00147 -0.00003 -0.00027
Ti1 -0.00343 -0.00011 -0.00053
Ti2 0.00025 0.00008 -0.00074
Ti3 0.00048 0.00067 -0.00351
Ti4 0.00082 0.00287 0.00117
Ti5 -0.04055 -0.04249 0.01290
Ti6 -0.00338 -0.00005 0.00090
Ti7 0.00270 -0.00135 -0.00078
Ti8 -0.00057 0.00026 -0.00014
V1 0.00017 -0.00042 -0.00019
V2 -0.00165 -0.00065 -0.00026
Nb1 -0.00190 -0.00087 -0.00175
Nb2 0.00156 -0.00068 -0.00006
Ta1 -0.01203 -0.00371 -0.00884
Ta2 0.00138 0.00270 -0.00105

S25 moved by 0.00506 0.00205 0.01397; energy -94052.815530
P1 -0.00118 0.00057 0.00165
P2 0.00164 0.00027 -0.00022
S1 0.00003 -0.00720 0.00774
S2 -0.00019 -0.00081 0.00189
S3 -0.00222 0.00254 0.01120
S4 0.00137 0.00004 0.00052
S5 -0.00169 -0.00104 -0.00174
S6 0.00116 0.00044 -0.00008
S7 -0.00629 0.00502 0.00679
S8 0.00088 -0.00074 -0.00048
S9 -0.00085 -0.00082 -0.00026
S10 -0.00034 -0.00004 0.00121
S11 -0.00037 -0.00090 0.00026
S12 0.00253 -0.00002 0.00196
S13 0.00142 -0.00051 0.00029
S14 -0.00010 -0.00030 -0.00064
S15 -0.00045 -0.00273 0.00056
S16 0.00018 -0.00091 -0.00195
S17 -0.00354 -0.00493 0.00114
S18 0.00024 0.00118 0.00139
S19 -0.00035 -0.00133 -0.00176
S20 -0.00061 0.00021 0.00011
S21 0.00086 -0.00086 0.00145
S22 -0.00076 0.00051 -0.00159
S23 0.00007 0.00056 -0.00155
S24 -0.00038 0.00005 0.00059
S25 -0.06398 0.00079 -0.07455
S26 -0.00033 0.00090 0.00119
S27 0.00809 0.00716 -0.00091
S28 -0.00023 0.00008 0.00011
S29 0.00198 -0.00308 -0.00996
S30 -0.00004 0.00042 -0.00073
S31 0.00238 0.00061 -0.00069
S32 -0.00179 0.00159 0.00037
Cl1 -0.00066 0.00002 -0.00061
Cl2 -0.00015 -0.00072 0.00039
Cl3 0.00154 -0.00003 0.00477
Cl4 0.00051 -0.00080 0.00008
Cl5 0.00006 0.00054 -0.00116
Cl6 -0.00018 0.00084 0.00120
Cl7 -0.00073 -0.00004 0.00113
Cl8 -0.00101 0.00078 0.00027
Ti1 -0.00181 0.00108 -0.00038
Ti2 -0.00117 0.00098 -0.00213
Ti3 0.00302 0.00008 -0.00337
Ti4 0.00119 0.00223 0.00043
Ti5 0.01070 0.00796 0.00704
Ti6 -0.00279 0.00059 0.00065
Ti7 0.00078 -0.00095 0.00051
Ti8 0.00151 0.00069 0.00138
V1 0.00059 0.00039 0.00063
V2 -0.00143 -0.00068 -0.00016
Nb1 -0.00204 -0.00069 -0.00176
Nb2 0.00137 -0.00188 0.00120
Ta1 0.05220 -0.00914 0.04582
Ta2 0.00139 0.00199 0.00073

S25 moved by -0.00506 -0.00205 -0.01397; energy -94052.815568
P1 -0.00128 -0.00004 0.00154
P2 0.00106 0.00018 -0.00136
S1 0.00122 0.00790 -0.00920
S2 -0.00162 -0.00022 0.00095
S3 0.00131 -0.00234 -0.01287
S4 0.00100 0.00028 0.00011
S5 -0.00047 -0.00068 0.00197
S6 0.00207 0.00125 0.00061
S7 0.00513 -0.00353 -0.00690
S8 0.00055 -0.00013 -0.00058
S9 -0.00063 -0.00024 -0.00140
S10 -0.00076 0.00011 0.00099
S11 0.00018 0.00009 -0.00084
S12 -0.00270 -0.00019 -0.00072
S13 0.00108 0.00073 -0.00053
S14 -0.00045 0.00038 -0.00052
S15 0.00060 -0.00272 0.00070
S16 0.00013 -0.00080 -0.00216
S17 0.00204 0.00404 -0.00158
S18 -0.00002 0.00093 0.00182
S19 0.00099 0.00062 0.00005
S20 -0.00044 -0.00065 -0.00034
S21 0.00030 0.00077 -0.00301
S22 -0.00069 0.00045 -0.00100
S23 -0.00009 0.00039 -0.00186
S24 -0.00052 -0.00036 0.00105
S25 0.06208 -0.00022 0.06962
S26 -0.00003 0.00070 0.00092
S27 -0.00757 -0.00510 0.00038
S28 0.00019 0.00030 0.00029
S29 -0.00312 0.00185 0.01086
S30 -0.00018 0.00129 -0.00036
S31 -0.00015 -0.00214 -0.00051
S32 0.00199 0.00011 -0.00007
Cl1 -0.00067 -0.00032 -0.00127
Cl2 -0.00074 0.00002 0.00088
Cl3 -0.00102 -0.00125 -0.00131
Cl4 0.00028 -0.00051 0.00053
Cl5 0.00038 -0.00004 0.00082
Cl6 0.00027 0.00064 0.00100
Cl7 -0.00017 0.00015 0.00160
Cl8 0.00147 -0.00015 -0.00009
Ti1 -0.00108 -0.00083 0.00135
Ti2 0.00275 -0.00083 0.00083
Ti3 -0.00122 0.00278 -0.00209
Ti4 0.00111 0.00276 0.00230
Ti5 -0.01093 -0.00757 -0.00642
Ti6 -0.00284 -0.00099 0.00032
Ti7 0.00305 0.00014 -0.00174
Ti8 -0.00077 0.00067 -0.00019
V1 0.00122 -0.00106 -0.00080
V2 -0.00176 -0.00072 -0.00006
Nb1 -0.00203 -0.00156 -0.00109
Nb2 0.00082 -0.00089 -0.00025
Ta1 -0.05015 0.00935 -0.04222
Ta2 0.00084 -0.00281 0.00176

S26 moved by 0.01500 -0.00025 -0.00019; energy -94052.814133
P1 -0.00183 0.00010 0.00076
P2 0.00070 -0.00071 -0.00096
S1 0.00104 0.00012 -0.00069
S2 -0.00480 0.00096 -0.00097
S3 -0.00074 0.00009 -0.00049
S4 -0.00061 0.00094 0.00179
S5 -0.00172 -0.00042 0.00072
S6 0.00389 -0.00079 -0.00187
S7 -0.00048 0.00089 0.00025
S8 0.00142 -0.00087 -0.00089
S9 -0.00078 -0.00072 -0.00055
S10 -0.00068 0.00006 0.00109
S11 0.00035 0.00030 0.00217
S12 -0.00003 -0.00040 0.00040
S13 0.00097 -0.00008 0.00045
S14 -0.00018 0.00003 -0.00058
S15 0.00026 -0.00268 0.00058
S16 -0.00403 0.00054 -0.00743
S17 -0.00086 -0.00032 -0.00036
S18 -0.00376 -0.00101 0.00348
S19 0.00086 0.00224 -0.00054
S20 -0.00225 0.00118 0.00055
S21 0.00035 0.00059 -0.00111
S22 0.00157 -0.00195 -0.00266
S23 -0.00282 0.00127 -0.00103
S24 -0.00463 -0.00517 0.00309
S25 0.00032 0.00008 -0.00090
S26 -0.27402 0.02217 0.02040
S27 -0.00016 0.00136 -0.00034
S28 0.00491 -0.00031 -0.00025
S29 -0.00042 -0.00021 0.00065
S30 0.16743 -0.05350 -0.04705
S31 0.00485 -0.00247 -0.00198
S32 0.00079 0.00041 -0.00011
Cl1 -0.00062 -0.00059 0.00002
Cl2 0.00251 -0.00039 0.00208
Cl3 -0.00001 -0.00097 0.00245
Cl4 0.00050 -0.00073 0.00006
Cl5 0.00025 0.00109 -0.00076
Cl6 0.00013 0.00056 0.00106
Cl7 -0.00090 0.00065 0.00102
Cl8 0.00314 0.00170 -0.00017
Ti1 -0.00140 0.00085 -0.00127
Ti2 0.00133 0.00032 -0.00011
Ti3 0.00071 0.00182 -0.00348
Ti4 0.00111 0.00603 -0.00067
Ti5 -0.00005 -0.00135 0.00131
Ti6 -0.00289 -0.00156 0.00426
Ti7 0.00252 0.00009 -0.00047
Ti8 0.00033 0.00011 0.00120
V1 0.00029 0.00114 0.00117
V2 -0.00221 -0.00078 -0.00017
Nb1 0.05193 -0.00784 0.04197
Nb2 0.05532 0.04138 -0.01344
Ta1 -0.00024 0.00020 -0.00027
Ta2 0.00338 -0.00353 -0.00150

S26 moved by -0.01500 0.00025 0.00019; energy -94052.814066
P1 -0.00061 0.00040 0.00245
P2 0.00206 0.00118 -0.00073
S1 0.00020 0.00076 -0.00096
S2 0.00297 -0.00204 0.00383
S3 -0.00022 0.00008 -0.00149
S4 0.00302 -0.00069 -0.00120
S5 -0.00040 -0.00127 -0.00052
S6 -0.00067 0.00252 0.00249
S7 -0.00049 0.00064 -0.00014
S8 0.00005 -0.00001 -0.00018
S9 -0.00070 -0.00038 -0.00113
S10 -0.00040 0.00006 0.00115
S11 -0.00061 -0.00121 -0.00272
S12 -0.00020 0.00016 0.00086
S13 0.00152 0.00030 -0.00067
S14 -0.00033 0.00011 -0.00054
S15 -0.00007 -0.00275 0.00068
S16 0.00432 -0.00224 0.00335
S17 -0.00075 -0.00082 -0.00001
S18 0.00396 0.00312 -0.00033
S19 -0.00026 -0.00289 -0.00128
S20 0.00126 -0.00166 -0.00082
S21 0.00088 -0.00050 -0.00055
S22 -0.00302 0.00298 0.00011
S23 0.00259 -0.00021 -0.00230
S24 0.00371 0.00489 -0.00144
S25 -0.00049 -0.00002 -0.00026
S26 0.28818 -0.02412 -0.02133
S27 0.00045 0.00035 -0.00017
S28 -0.00507 0.00070 0.00067
S29 0.00083 -0.00149 0.00006
S30 -0.17983 0.05971 0.04980
S31 -0.00270 0.00093 0.00076
S32 -0.00052 0.00127 0.00049
Cl1 -0.00072 0.00028 -0.00184
Cl2 -0.00334 -0.00029 -0.00074
Cl3 0.00064 -0.00034 0.00117
Cl4 0.00028 -0.00057 0.00055
Cl5 0.00020 -0.00050 0.00042
Cl6 -0.00006 0.00094 0.00116
Cl7 0.00002 -0.00053 0.00168
Cl8 -0.00263 -0.00099 0.00037
Ti1 -0.00149 -0.00060 0.00220
Ti2 0.00022 -0.00028 -0.00113
Ti3 0.00095 0.00109 -0.00214
Ti4 0.00120 -0.00089 0.00336
Ti5 -0.00014 0.00182 -0.00068
Ti6 -0.00274 0.00113 -0.00313
Ti7 0.00132 -0.00088 -0.00085
Ti8 0.00031 0.00115 0.00001
V1 0.00151 -0.00182 -0.00134
V2 -0.00096 -0.00062 -0.00006
Nb1 -0.05702 0.00607 -0.04647
Nb2 -0.05415 -0.04568 0.01512
Ta1 -0.00100 0.00102 0.00045
Ta2 -0.00099 0.00260 0.00392

S26 moved by 0.00502 0.01413 -0.00019; energy -94052.815549
P1 -0.00180 0.00224 0.00611
P2 0.00078 0.00344 0.00037
S1 0.00056 0.00056 -0.00085
S2 -0.00462 0.00777 -0.00828
S3 -0.00063 -0.00009 -0.00054
S4 0.00225 0.00229 -0.00162
S5 -0.00123 -0.00081 0.00002
S6 0.00489 -0.00117 0.00141
S7 -0.00050 0.00083 -0.00003
S8 0.00021 -0.00143 -0.00233
S9 -0.00070 -0.00076 -0.00071
S10 -0.00040 0.00047 0.00064
S11 -0.00127 -0.00006 0.00038
S12 -0.00019 0.00102 -0.00094
S13 0.00129 -0.00016 -0.00022
S14 -0.00044 0.00019 -0.00054
S15 0.00015 -0.00274 0.00046
S16 0.00038 -0.00262 -0.00210
S17 -0.00055 -0.00028 -0.00016
S18 -0.00025 0.00547 -0.00386
S19 0.00179 0.00039 -0.00101
S20 -0.00191 0.00936 -0.00062
S21 0.00092 -0.00020 -0.00100
S22 -0.00103 -0.00108 -0.00208
S23 -0.00186 0.00101 -0.00091
S24 -0.00471 0.00616 0.00312
S25 0.00022 0.00020 -0.00066
S26 -0.07305 -0.06783 0.01045
S27 0.00022 0.00131 -0.00052
S28 0.00835 0.00196 0.00651
S29 -0.00015 -0.00142 0.00008
S30 0.00830 -0.00823 -0.00136
S31 -0.00180 -0.00076 0.00003
S32 0.00103 0.00009 -0.00053
Cl1 -0.00092 -0.00009 -0.00091
Cl2 0.00106 -0.00023 0.00274
Cl3 -0.00033 0.00025 0.00250
Cl4 0.00045 -0.00044 0.00012
Cl5 0.00028 0.00019 -0.00016
Cl6 -0.00004 0.00076 0.00116
Cl7 -0.00101 0.00062 0.00202
Cl8 0.00331 0.00449 -0.00014
Ti1 -0.00102 0.00031 0.00071
Ti2 0.00412 -0.00168 0.00171
Ti3 0.00086 0.00134 -0.00298
Ti4 0.00306 0.00176 0.00169
Ti5 -0.00093 0.00016 0.00084
Ti6 -0.00266 0.00129 0.00038
Ti7 0.00195 -0.00143 0.00091
Ti8 0.00029 0.00042 0.00077
V1 0.00130 -0.00077 0.00007
V2 -0.00137 -0.00035 0.00037
Nb1 0.00681 0.00362 0.00248
Nb2 0.04998 0.03294 -0.01402
Ta1 -0.00030 0.00001 0.00036
Ta2 0.00091 0.00169 0.00059

S26 moved by -0.00502 -0.01413 0.00019; energy -94052.815511
P1 -0.00076 -0.00146 -0.00284
P2 0.00182 -0.00296 -0.00176
S1 0.00070 0.00032 -0.00081
S2 0.00269 -0.00867 0.01092
S3 -0.00031 0.00027 -0.00142
S4 0.00015 -0.00196 0.00224
S5 -0.00091 -0.00086 0.00020
S6 -0.00153 0.00282 -0.00084
S7 -0.00048 0.00071 0.00014
S8 0.00132 0.00042 0.00127
S9 -0.00077 -0.00034 -0.00095
S10 -0.00069 -0.00035 0.00159
S11 0.00108 -0.00080 -0.00091
S12 -0.00001 -0.00124 0.00221
S13 0.00118 0.00039 -0.00003
S14 -0.00005 -0.00006 -0.00059
S15 0.00004 -0.00269 0.00082
S16 -0.00010 0.00090 -0.00188
S17 -0.00106 -0.00084 -0.00021
S18 0.00044 -0.00343 0.00723
S19 -0.00118 -0.00096 -0.00074
S20 0.00094 -0.01017 0.00039
S21 0.00028 0.00027 -0.00066
S22 -0.00033 0.00203 -0.00044
S23 0.00190 -0.00001 -0.00250
S24 0.00402 -0.00634 -0.00167
S25 -0.00038 -0.00015 -0.00049
S26 0.07410 0.07268 -0.00951
S27 0.00007 0.00040 0.00002
S28 -0.00856 -0.00174 -0.00638
S29 0.00054 -0.00023 0.00064
S30 -0.00719 0.00972 -0.00014
S31 0.00403 -0.00075 -0.00123
S32 -0.00075 0.00157 0.00080
Cl1 -0.00043 -0.00019 -0.00092
Cl2 -0.00195 -0.00046 -0.00144
Cl3 0.00096 -0.00152 0.00112
Cl4 0.00035 -0.00084 0.00049
Cl5 0.00016 0.00039 -0.00015
Cl6 0.00011 0.00075 0.00107
Cl7 0.00009 -0.00045 0.00075
Cl8 -0.00270 -0.00363 0.00033
Ti1 -0.00191 -0.00008 0.00024
Ti2 -0.00264 0.00173 -0.00302
Ti3 0.00082 0.00156 -0.00266
Ti4 -0.00072 0.00319 0.00099
Ti5 0.00073 0.00033 -0.00024
Ti6 -0.00298 -0.00176 0.00053
Ti7 0.00182 0.00063 -0.00227
Ti8 0.00036 0.00082 0.00042
V1 0.00050 0.00007 -0.00025
V2 -0.00187 -0.00108 -0.00064
Nb1 -0.01044 -0.00607 -0.00496
Nb2 -0.05095 -0.03855 0.01635
Ta1 -0.00095 0.00120 -0.00020
Ta2 0.00144 -0.00253 0.00192

S26 moved by 0.00506 0.00205 0.01397; energy -94052.815561
P1 -0.00170 0.00223 0.00482
P2 0.00080 0.00442 -0.00006
S1 0.00094 0.00040 -0.00059
S2 -0.00134 -0.00532 0.00659
S3 -0.00030 -0.00016 -0.00053
S4 -0.00012 0.00090 0.01013
S5 -0.00145 -0.00124 -0.00044
S6 0.00133 0.00005 -0.00108
S7 -0.00048 0.00072 0.00008
S8 0.00162 -0.00149 -0.00124
S9 -0.00047 -0.00050 -0.00057
S10 -0.00039 -0.00038 0.00162
S11 0.00127 -0.00052 0.00044
S12 -0.00018 -0.00148 0.00192
S13 0.00152 -0.00008 -0.00034
S14 -0.00046 0.00012 -0.00047
S15 0.00016 -0.00284 0.00060
S16 -0.00423 0.00230 0.00372
S17 -0.00079 -0.00047 -0.00040
S18 -0.00352 -0.00709 0.01112
S19 -0.00088 0.00045 -0.00058
S20 0.00040 -0.00162 0.00216
S21 0.00069 -0.00008 -0.00107
S22 0.00248 0.00120 -0.00363
S23 -0.00191 0.00134 -0.00123
S24 -0.00017 -0.00025 -0.00073
S25 -0.00016 0.00001 -0.00045
S26 -0.07257 -0.00117 -0.06728
S27 -0.00009 0.00134 -0.00047
S28 0.00830 0.00642 0.00137
S29 0.00004 -0.00092 0.00039
S30 0.00823 -0.00179 -0.00923
S31 -0.00170 -0.00021 -0.00065
S32 -0.00040 -0.00087 -0.00012
Cl1 -0.00060 -0.00019 -0.00105
Cl2 0.00273 0.00012 0.00494
Cl3 0.00003 -0.00022 0.00217
Cl4 0.00040 -0.00048 0.00025
Cl5 -0.00002 0.00033 -0.00010
Cl6 0.00002 0.00065 0.00118
Cl7 -0.00140 0.00108 0.00241
Cl8 0.00162 0.00218 -0.00010
Ti1 -0.00232 0.00065 0.00034
Ti2 0.00077 0.00155 -0.00177
Ti3 0.00071 0.00161 -0.00286
Ti4 0.00128 0.00287 0.00275
Ti5 0.00039 0.00046 0.00044
Ti6 -0.00095 -0.00005 -0.00047
Ti7 0.00533 0.00149 -0.00260
Ti8 0.00039 0.00028 0.00051
V1 0.00130 -0.00014 -0.00064
V2 -0.00136 -0.00026 0.00023
Nb1 0.04674 -0.00912 0.03283
Nb2 0.00987 0.00358 0.00494
Ta1 -0.00032 0.00083 -0.00059
Ta2 0.00093 -0.00070 0.00333

S26 moved by -0.00506 -0.00205 -0.01397; energy -94052.815512
P1 -0.00090 -0.00143 -0.00165
P2 0.00183 -0.00387 -0.00137
S1 0.00031 0.00048 -0.00106
S2 -0.00049 0.00442 -0.00384
S3 -0.00065 0.00035 -0.00145
S4 0.00255 -0.00066 -0.00986
S5 -0.00069 -0.00043 0.00068
S6 0.00198 0.00170 0.00163
S7 -0.00049 0.00082 0.00003
S8 -0.00013 0.00050 0.00016
S9 -0.00101 -0.00060 -0.00109
S10 -0.00070 0.00051 0.00063
S11 -0.00152 -0.00031 -0.00092
S12 -0.00001 0.00125 -0.00065
S13 0.00094 0.00031 0.00010
S14 -0.00002 0.00001 -0.00065
S15 0.00003 -0.00258 0.00067
S16 0.00475 -0.00417 -0.00766
S17 -0.00081 -0.00065 0.00003
S18 0.00361 0.00903 -0.00775
S19 0.00156 -0.00109 -0.00119
S20 -0.00141 0.00117 -0.00236
S21 0.00051 0.00014 -0.00059
S22 -0.00380 -0.00023 0.00100
S23 0.00195 -0.00038 -0.00215
S24 -0.00076 0.00007 0.00235
S25 0.00001 0.00005 -0.00071
S26 0.07360 0.00212 0.07274
S27 0.00038 0.00038 -0.00004
S28 -0.00851 -0.00633 -0.00109
S29 0.00035 -0.00074 0.00033
S30 -0.00712 0.00307 0.00798
S31 0.00392 -0.00132 -0.00053
S32 0.00072 0.00254 0.00038
Cl1 -0.00075 -0.00009 -0.00079
Cl2 -0.00346 -0.00079 -0.00344
Cl3 0.00058 -0.00102 0.00148
Cl4 0.00038 -0.00081 0.00036
Cl5 0.00045 0.00025 -0.00021
Cl6 0.00005 0.00085 0.00106
Cl7 0.00052 -0.00095 0.00032
Cl8 -0.00118 -0.00151 0.00030
Ti1 -0.00058 -0.00042 0.00060
Ti2 0.00070 -0.00155 0.00052
Ti3 0.00096 0.00127 -0.00278
Ti4 0.00102 0.00206 -0.00006
Ti5 -0.00062 0.00003 0.00016
Ti6 -0.00464 -0.00042 0.00140
Ti7 -0.00156 -0.00235 0.00127
Ti8 0.00026 0.00097 0.00067
V1 0.00051 -0.00055 0.00045
V2 -0.00188 -0.00119 -0.00047
Nb1 -0.05394 0.00779 -0.03868
Nb2 -0.00725 -0.00597 -0.00426
Ta1 -0.00093 0.00038 0.00076
Ta2 0.00141 -0.00014 -0.00083

S27 moved by 0.01500 -0.00025 -0.00019; energy -94052.815031
P1 -0.00085 0.00108 0.00153
P2 0.00195 0.00013 -0.00145
S1 -0.00241 -0.00056 -0.00007
S2 -0.00113 -0.00143 0.00157
S3 -0.00177 -0.00088 -0.00151
S4 0.00084 -0.00001 0.00041
S5 -0.00136 0.00707 -0.00036
S6 0.00129 0.00057 0.00018
S7 0.01439 0.00791 -0.01057
S8 0.00085 -0.00068 -0.00041
S9 -0.00094 -0.00066 -0.00108
S10 -0.00008 -0.00340 -0.00024
S11 -0.00057 -0.00043 -0.00042
S12 0.00864 -0.01437 0.00221
S13 0.00098 0.00020 0.00008
S14 0.00358 -0.00098 0.00082
S15 -0.00261 -0.00213 -0.00280
S16 0.00031 -0.00107 -0.00213
S17 -0.00092 -0.00100 -0.00017
S18 0.00082 0.00062 0.00024
S19 -0.00092 -0.00025 -0.00158
S20 0.00710 -0.00140 -0.00723
S21 -0.00006 -0.00031 0.00110
S22 0.00320 0.00481 -0.00295
S23 -0.00006 0.00035 -0.00135
S24 0.00034 0.00070 0.00054
S25 0.00455 0.00660 0.00499
S26 -0.00048 0.00099 0.00088
S27 -0.15785 -0.00074 0.01269
S28 -0.00010 0.00034 -0.00048
S29 0.00110 -0.00288 -0.00031
S30 -0.00002 0.00097 -0.00108
S31 0.00136 -0.00109 -0.00062
S32 -0.00015 -0.00024 -0.00229
Cl1 -0.00078 0.00014 -0.00144
Cl2 -0.00023 -0.00107 0.00045
Cl3 0.00014 -0.00058 0.00119
Cl4 0.00423 -0.00398 -0.00168
Cl5 0.01216 -0.00780 0.00558
Cl6 0.00094 0.00065 0.00071
Cl7 -0.00185 -0.00046 0.00189
Cl8 0.00030 0.00010 -0.00012
Ti1 -0.00100 0.00032 0.00156
Ti2 0.00323 0.00462 -0.00247
Ti3 0.00215 0.00048 -0.00006
Ti4 0.00098 0.00254 0.00167
Ti5 0.01142 0.00243 0.01051
Ti6 -0.00160 0.00243 -0.00065
Ti7 0.02717 -0.00114 0.00846
Ti8 0.03384 -0.01243 -0.01307
V1 0.00089 -0.00014 0.00032
V2 -0.00167 -0.00041 0.00115
Nb1 -0.00164 -0.00021 -0.00096
Nb2 0.00203 -0.00311 0.00256
Ta1 0.02815 0.01900 -0.00552
Ta2 0.00210 0.00072 0.00169

S27 moved by -0.01500 0.00025 0.00019; energy -94052.815037
P1 -0.00165 -0.00054 0.00166
P2 0.00086 0.00030 -0.00020
S1 0.00371 0.00162 -0.00158
S2 -0.00066 0.00040 0.00135
S3 0.00076 0.00111 -0.00047
S4 0.00148 0.00028 0.00023
S5 -0.00068 -0.00894 0.00062
S6 0.00194 0.00115 0.00043
S7 -0.01566 -0.00642 0.01066
S8 0.00066 -0.00021 -0.00072
S9 -0.00057 -0.00038 -0.00054
S10 -0.00087 0.00355 0.00268
S11 0.00035 -0.00038 -0.00020
S12 -0.00882 0.01402 -0.00096
S13 0.00153 0.00007 -0.00039
S14 -0.00391 0.00122 -0.00170
S15 0.00271 -0.00312 0.00393
S16 0.00000 -0.00064 -0.00198
S17 -0.00069 -0.00015 -0.00013
S18 -0.00055 0.00159 0.00293
S19 0.00156 -0.00045 -0.00010
S20 -0.00818 0.00095 0.00688
S21 0.00131 0.00037 -0.00271
S22 -0.00462 -0.00369 0.00034
S23 0.00003 0.00061 -0.00210
S24 -0.00124 -0.00100 0.00110
S25 -0.00492 -0.00657 -0.00627
S26 0.00013 0.00062 0.00124
S27 0.15613 0.00165 -0.01439
S28 0.00005 0.00004 0.00088
S29 -0.00060 0.00134 0.00110
S30 -0.00018 0.00074 -0.00002
S31 0.00074 -0.00043 -0.00063
S32 0.00048 0.00186 0.00257
Cl1 -0.00053 -0.00046 -0.00048
Cl2 -0.00066 0.00041 0.00084
Cl3 0.00047 -0.00068 0.00234
Cl4 -0.00356 0.00267 0.00244
Cl5 -0.01192 0.00844 -0.00610
Cl6 -0.00084 0.00082 0.00150
Cl7 0.00102 0.00044 0.00078
Cl8 0.00012 0.00057 0.00035
Ti1 -0.00179 -0.00010 -0.00061
Ti2 -0.00168 -0.00473 0.00127
Ti3 -0.00048 0.00238 -0.00537
Ti4 0.00142 0.00243 0.00110
Ti5 -0.01144 -0.00188 -0.01021
Ti6 -0.00400 -0.00284 0.00164
Ti7 -0.02034 0.00001 -0.01006
Ti8 -0.03439 0.01495 0.01570
V1 0.00092 -0.00054 -0.00048
V2 -0.00156 -0.00096 -0.00133
Nb1 -0.00242 -0.00207 -0.00192
Nb2 0.00017 0.00037 -0.00163
Ta1 -0.02932 -0.01824 0.00586
Ta2 0.00019 -0.00158 0.00078

S27 moved by 0.00502 0.01413 -0.00019; energy -94052.814869
P1 -0.00064 -0.00103 0.00105
P2 0.00143 0.00036 -0.00116
S1 0.00457 0.00989 -0.00383
S2 -0.00104 -0.00079 0.00143
S3 -0.00155 0.00607 -0.00953
S4 0.00054 0.00048 0.00051
S5 0.00109 0.00517 -0.00161
S6 0.00139 0.00113 0.00065
S7 0.01002 -0.00092 -0.00559
S8 0.00074 -0.00018 -0.00098
S9 -0.00074 0.00017 -0.00151
S10 -0.00048 -0.00086 0.00136
S11 -0.00034 0.00031 -0.00161
S12 -0.01137 0.01175 0.00032
S13 0.00110 0.00077 -0.00067
S14 0.00298 -0.00106 0.00032
S15 -0.00159 -0.00385 0.00501
S16 0.00011 -0.00061 -0.00228
S17 -0.00115 -0.00162 0.00016
S18 0.00321 0.00063 0.00151
S19 -0.00091 0.00203 -0.00660
S20 0.00077 -0.00106 -0.00089
S21 0.00048 -0.00070 -0.00035
S22 0.00818 0.00643 -0.00450
S23 -0.00001 0.00072 -0.00187
S24 -0.00049 0.00001 0.00084
S25 0.00132 0.00520 0.00707
S26 0.00021 0.00113 0.00127
S27 -0.05557 -0.16999 -0.00821
S28 -0.00016 0.00067 -0.00021
S29 0.00608 0.00542 0.00913
S30 -0.00025 0.00132 -0.00123
S31 0.00111 -0.00021 -0.00079
S32 0.00067 -0.00057 -0.00105
Cl1 -0.00051 -0.00065 -0.00132
Cl2 -0.00079 0.00009 0.00081
Cl3 0.00042 -0.00108 0.00173
Cl4 -0.00125 -0.00090 0.00047
Cl5 -0.00110 0.00024 -0.00124
Cl6 0.00010 0.00042 0.00084
Cl7 -0.00293 0.00775 0.00211
Cl8 0.00004 0.00033 0.00017
Ti1 -0.00108 -0.00112 0.00209
Ti2 0.00247 0.00154 -0.00027
Ti3 0.00123 0.00377 -0.00219
Ti4 0.00139 0.00236 0.00165
Ti5 0.00611 0.01217 0.00742
Ti6 -0.00185 -0.00142 0.00120
Ti7 0.00765 0.01310 0.00392
Ti8 -0.00199 0.01427 0.00542
V1 0.00135 -0.00024 -0.00101
V2 -0.00094 -0.00124 -0.00045
Nb1 -0.00212 -0.00178 -0.00096
Nb2 0.00018 -0.00237 0.00303
Ta1 0.02141 0.07932 -0.00428
Ta2 0.00250 -0.00079 0.00466

S27 moved by -0.00502 -0.01413 0.00019; energy -94052.814805
P1 -0.00188 0.00158 0.00212
P2 0.00129 0.00008 -0.00044
S1 -0.00349 -0.00912 0.00231
S2 -0.00070 -0.00022 0.00154
S3 0.00050 -0.00598 0.00782
S4 0.00175 -0.00026 0.00014
S5 -0.00321 -0.00717 0.00196
S6 0.00186 0.00059 0.00000
S7 -0.01128 0.00255 0.00563
S8 0.00086 -0.00074 -0.00019
S9 -0.00078 -0.00117 -0.00004
S10 -0.00055 0.00129 0.00122
S11 0.00013 -0.00114 0.00093
S12 0.01130 -0.01230 0.00093
S13 0.00143 -0.00048 0.00026
S14 -0.00318 0.00137 -0.00119
S15 0.00147 -0.00134 -0.00396
S16 0.00020 -0.00110 -0.00182
S17 -0.00046 0.00055 -0.00042
S18 -0.00281 0.00164 0.00168
S19 0.00154 -0.00270 0.00484
S20 -0.00202 0.00064 0.00064
S21 0.00077 0.00068 -0.00123
S22 -0.00934 -0.00514 0.00185
S23 -0.00004 0.00023 -0.00162
S24 -0.00042 -0.00034 0.00081
S25 -0.00163 -0.00517 -0.00840
S26 -0.00057 0.00049 0.00086
S27 0.05777 0.17932 0.00648
S28 0.00012 -0.00029 0.00063
S29 -0.00576 -0.00720 -0.00875
S30 0.00006 0.00037 0.00012
S31 0.00081 -0.00130 -0.00052
S32 -0.00025 0.00212 0.00138
Cl1 -0.00080 0.00031 -0.00059
Cl2 -0.00011 -0.00072 0.00050
Cl3 0.00015 -0.00019 0.00176
Cl4 0.00190 -0.00039 0.00038
Cl5 0.00173 0.00016 0.00086
Cl6 -0.00001 0.00103 0.00141
Cl7 0.00201 -0.00760 0.00051
Cl8 0.00032 0.00039 0.00015
Ti1 -0.00161 0.00137 -0.00120
Ti2 -0.00118 -0.00205 -0.00085
Ti3 0.00046 -0.00104 -0.00321
Ti4 0.00117 0.00258 0.00115
Ti5 -0.00617 -0.01181 -0.00676
Ti6 -0.00367 0.00100 -0.00017
Ti7 -0.00368 -0.01383 -0.00588
Ti8 0.00305 -0.01327 -0.00403
V1 0.00040 -0.00039 0.00089
V2 -0.00231 -0.00009 0.00032
Nb1 -0.00198 -0.00049 -0.00195
Nb2 0.00197 -0.00036 -0.00209
Ta1 -0.02487 -0.08493 0.00531
Ta2 -0.00022 -0.00006 -0.00219

S27 moved by 0.00506 0.00205 0.01397; energy -94052.815343
P1 -0.00126 -0.00002 0.00154
P2 0.00272 -0.00216 0.00102
S1 0.00133 0.00189 -0.00006
S2 -0.00056 -0.00089 0.00165
S3 -0.00170 -0.01142 0.00675
S4 0.00133 0.00012 0.00048
S5 -0.00052 0.00044 0.00030
S6 0.00123 0.00104 0.00045
S7 -0.00141 -0.00008 -0.00197
S8 0.00074 -0.00047 -0.00063
S9 -0.00116 -0.00154 -0.00005
S10 0.00125 -0.00085 0.00244
S11 -0.00046 -0.00155 0.00060
S12 0.00156 -0.00215 -0.00209
S13 0.00139 -0.00066 0.00014
S14 0.00916 -0.00031 0.00295
S15 -0.00206 -0.00098 0.00773
S16 0.00021 -0.00076 -0.00184
S17 0.00110 -0.00267 0.00190
S18 0.00082 0.00124 0.00054
S19 0.00019 -0.00299 0.00195
S20 -0.00988 0.00325 0.00508
S21 -0.00073 0.00000 0.00111
S22 0.00098 0.00309 -0.00319
S23 -0.00004 0.00023 -0.00180
S24 -0.00089 -0.00046 0.00118
S25 0.00144 0.00419 0.00133
S26 -0.00029 0.00066 0.00089
S27 -0.04205 -0.03877 -0.10280
S28 -0.00030 0.00027 0.00036
S29 0.00247 0.00525 0.00432
S30 -0.00016 0.00086 -0.00038
S31 0.00130 -0.00078 -0.00077
S32 0.00156 -0.00036 -0.00220
Cl1 -0.00071 -0.00051 -0.00059
Cl2 -0.00026 -0.00059 0.00046
Cl3 0.00021 -0.00060 0.00255
Cl4 -0.00131 0.00024 0.00069
Cl5 0.00736 -0.00398 0.00108
Cl6 -0.00056 0.00079 0.00123
Cl7 -0.00123 0.00251 0.00085
Cl8 0.00000 0.00035 0.00011
Ti1 0.00008 0.00232 0.00240
Ti2 -0.00041 0.00134 -0.00092
Ti3 0.00210 0.00229 -0.00376
Ti4 0.00118 0.00271 0.00084
Ti5 0.01529 0.00316 0.04387
Ti6 -0.00228 0.00078 0.00132
Ti7 0.00793 0.00276 0.01316
Ti8 -0.00486 0.00883 0.00972
V1 0.00073 -0.00011 0.00023
V2 -0.00068 -0.00144 -0.00084
Nb1 -0.00169 -0.00092 -0.00249
Nb2 0.00102 -0.00043 0.00264
Ta1 0.00860 0.02378 0.00192
Ta2 0.00221 0.00402 -0.00150

S27 moved by -0.00506 -0.00205 -0.01397; energy -94052.815331
P1 -0.00126 0.00053 0.00164
P2 0.00001 0.00266 -0.00267
S1 -0.00009 -0.00089 -0.00157
S2 -0.00122 -0.00012 0.00127
S3 0.00067 0.01138 -0.00851
S4 0.00098 0.00016 0.00014
S5 -0.00155 -0.00216 -0.00003
S6 0.00202 0.00069 0.00015
S7 0.00048 0.00173 0.00174
S8 0.00079 -0.00040 -0.00051
S9 -0.00035 0.00052 -0.00157
S10 -0.00226 0.00113 0.00005
S11 0.00025 0.00075 -0.00123
S12 -0.00191 0.00200 0.00332
S13 0.00114 0.00094 -0.00048
S14 -0.00918 0.00058 -0.00381
S15 0.00183 -0.00403 -0.00654
S16 0.00010 -0.00095 -0.00226
S17 -0.00278 0.00163 -0.00232
S18 -0.00055 0.00095 0.00266
S19 0.00047 0.00234 -0.00364
S20 0.00888 -0.00374 -0.00544
S21 0.00199 0.00003 -0.00282
S22 -0.00245 -0.00207 0.00061
S23 0.00000 0.00074 -0.00165
S24 -0.00001 0.00015 0.00047
S25 -0.00178 -0.00414 -0.00247
S26 -0.00007 0.00095 0.00123
S27 0.04275 0.03996 0.10554
S28 0.00025 0.00012 0.00005
S29 -0.00199 -0.00705 -0.00371
S30 -0.00004 0.00085 -0.00072
S31 0.00078 -0.00074 -0.00049
S32 -0.00123 0.00196 0.00254
Cl1 -0.00062 0.00022 -0.00136
Cl2 -0.00063 -0.00006 0.00084
Cl3 0.00038 -0.00065 0.00095
Cl4 0.00190 -0.00151 0.00024
Cl5 -0.00699 0.00452 -0.00148
Cl6 0.00067 0.00064 0.00100
Cl7 0.00041 -0.00253 0.00172
Cl8 0.00042 0.00032 0.00013
Ti1 -0.00284 -0.00208 -0.00145
Ti2 0.00184 -0.00168 -0.00023
Ti3 -0.00045 0.00041 -0.00156
Ti4 0.00124 0.00224 0.00195
Ti5 -0.01659 -0.00275 -0.04681
Ti6 -0.00331 -0.00120 -0.00030
Ti7 -0.00393 -0.00349 -0.01483
Ti8 0.00615 -0.00766 -0.00860
V1 0.00106 -0.00054 -0.00039
V2 -0.00257 0.00011 0.00072
Nb1 -0.00239 -0.00138 -0.00038
Nb2 0.00115 -0.00235 -0.00171
Ta1 -0.00959 -0.02214 -0.00150
Ta2 0.00003 -0.00498 0.00400

S28 moved by 0.01500 -0.00025 -0.00019; energy -94052.814912
P1 0.00071 -0.00023 0.00389
P2 0.00339 0.00242 -0.00168
S1 0.00053 0.00028 -0.00067
S2 -0.00261 -0.00156 0.00222
S3 -0.00051 -0.00012 -0.00107
S4 0.00048 -0.00151 0.00091
S5 -0.00116 -0.00090 0.00009
S6 0.00144 0.00617 -0.00037
S7 -0.00042 0.00059 0.00001
S8 0.00035 0.00032 -0.00146
S9 -0.00058 -0.00103 0.00180
S10 -0.00059 0.00016 0.00122
S11 0.00692 -0.01401 0.00123
S12 -0.00031 -0.00027 0.00049
S13 0.00549 0.00004 0.00638
S14 -0.00031 0.00003 -0.00059
S15 0.00054 -0.00438 -0.00127
S16 0.01153 0.00499 -0.01075
S17 -0.00071 0.00190 -0.00104
S18 -0.00155 0.00166 0.00047
S19 0.00724 -0.00105 -0.01457
S20 -0.00131 0.00006 -0.00184
S21 0.00485 0.00648 -0.00192
S22 -0.00093 0.00056 0.00411
S23 0.00148 -0.00375 -0.00533
S24 0.01120 -0.00791 0.00805
S25 -0.00018 0.00015 -0.00079
S26 0.00509 0.00800 0.00712
S27 0.00007 0.00071 -0.00051
S28 -0.17247 0.00372 0.00332
S29 0.00010 -0.00088 0.00033
S30 0.00151 -0.00099 -0.00207
S31 0.00106 -0.00099 -0.00078
S32 -0.00028 0.00006 0.00109
Cl1 -0.00045 -0.00034 -0.00075
Cl2 0.00004 -0.00062 0.00043
Cl3 0.00027 -0.00107 0.00204
Cl4 -0.00053 -0.00040 -0.00003
Cl5 0.00045 0.00041 -0.00042
Cl6 -0.00062 0.00056 0.00133
Cl7 -0.00050 0.00023 0.00094
Cl8 0.00073 0.00008 -0.00014
Ti1 -0.00127 0.00100 0.00043
Ti2 0.00086 0.00074 -0.00013
Ti3 0.00067 0.00189 -0.00283
Ti4 0.00105 0.00254 0.00142
Ti5 0.00014 0.00033 0.00118
Ti6 -0.00291 -0.00011 0.00065
Ti7 0.00198 0.00024 -0.00007
Ti8 0.00044 0.00080 0.00204
V1 0.00089 -0.00004 0.00016
V2 0.02932 -0.01493 -0.01285
Nb1 0.01663 0.01358 -0.00402
Nb2 0.01997 -0.00121 0.01579
Ta1 -0.00048 0.00102 0.00033
Ta2 0.05328 -0.00349 -0.00162

S28 moved by -0.01500 0.00025 0.00019; energy -94052.814892
P1 -0.00320 0.00079 -0.00075
P2 -0.00068 -0.00200 0.00006
S1 0.00071 0.00060 -0.00098
S2 0.00073 0.00043 0.00068
S3 -0.00044 0.00029 -0.00090
S4 0.00192 0.00188 -0.00031
S5 -0.00096 -0.00080 0.00014
S6 0.00175 -0.00434 0.00094
S7 -0.00055 0.00096 0.00010
S8 0.00112 -0.00121 0.00039
S9 -0.00091 -0.00002 -0.00356
S10 -0.00049 -0.00004 0.00101
S11 -0.00725 0.01328 -0.00184
S12 0.00010 0.00005 0.00078
S13 -0.00308 0.00013 -0.00680
S14 -0.00021 0.00009 -0.00054
S15 -0.00039 -0.00105 0.00252
S16 -0.01104 -0.00658 0.00650
S17 -0.00091 -0.00311 0.00073
S18 0.00170 0.00049 0.00263
S19 -0.00671 0.00036 0.01294
S20 0.00032 -0.00052 0.00167
S21 -0.00369 -0.00660 0.00023
S22 -0.00056 0.00043 -0.00656
S23 -0.00157 0.00476 0.00196
S24 -0.01192 0.00746 -0.00627
S25 0.00001 -0.00008 -0.00037
S26 -0.00530 -0.00619 -0.00483
S27 0.00022 0.00100 -0.00001
S28 0.17666 -0.00272 -0.00240
S29 0.00030 -0.00079 0.00038
S30 -0.00169 0.00261 0.00091
S31 0.00116 -0.00054 -0.00043
S32 0.00054 0.00163 -0.00073
Cl1 -0.00088 0.00004 -0.00111
Cl2 -0.00093 -0.00007 0.00085
Cl3 0.00036 -0.00022 0.00157
Cl4 0.00128 -0.00087 0.00071
Cl5 0.00000 0.00016 0.00010
Cl6 0.00067 0.00100 0.00091
Cl7 -0.00038 -0.00012 0.00178
Cl8 -0.00028 0.00057 0.00034
Ti1 -0.00164 -0.00075 0.00049
Ti2 0.00066 -0.00070 -0.00114
Ti3 0.00101 0.00099 -0.00279
Ti4 0.00122 0.00245 0.00132
Ti5 -0.00034 0.00013 -0.00055
Ti6 -0.00276 -0.00030 0.00033
Ti7 0.00181 -0.00106 -0.00125
Ti8 0.00024 0.00045 -0.00085
V1 0.00092 -0.00065 -0.00034
V2 -0.03110 0.01242 0.01166
Nb1 -0.02075 -0.01600 0.00116
Nb2 -0.01785 -0.00157 -0.01500
Ta1 -0.00077 0.00020 -0.00015
Ta2 -0.05615 0.00322 0.00461

S28 moved by 0.00502 0.01413 -0.00019; energy -94052.815122
P1 -0.00056 0.00040 0.00238
P2 0.00228 0.00095 -0.00008
S1 0.00039 0.00034 -0.00089
S2 0.00172 0.00842 -0.00274
S3 -0.00123 0.00037 -0.00112
S4 0.00014 0.00657 -0.00810
S5 -0.00105 -0.00044 0.00064
S6 0.00445 0.00522 -0.00269
S7 -0.00053 0.00117 0.00002
S8 0.00080 0.00025 -0.00049
S9 -0.00075 -0.00064 0.00022
S10 -0.00089 0.00129 -0.00007
S11 -0.01217 0.01117 0.00125
S12 -0.00023 0.00115 -0.00102
S13 0.00420 -0.00134 0.00228
S14 0.00004 0.00054 -0.00114
S15 -0.00123 -0.00299 0.00128
S16 0.00983 -0.00219 -0.00691
S17 0.00095 0.00033 -0.00055
S18 0.00066 0.00336 0.00149
S19 0.00409 -0.00396 -0.00360
S20 -0.00131 0.00659 -0.01300
S21 0.01010 0.00456 -0.00162
S22 -0.00039 0.00168 -0.00106
S23 0.00097 -0.00289 -0.00328
S24 -0.00150 -0.00278 0.00190
S25 0.00025 0.00008 -0.00090
S26 0.00123 0.00527 0.00947
S27 0.00027 0.00125 -0.00038
S28 -0.05855 -0.13490 -0.02601
S29 -0.00011 -0.00045 0.00046
S30 0.00499 0.00766 0.00661
S31 0.00078 -0.00118 -0.00048
S32 -0.00016 -0.00012 -0.00042
Cl1 -0.00074 0.00024 -0.00094
Cl2 -0.00009 -0.00078 -0.00003
Cl3 -0.00049 0.00028 0.00239
Cl4 -0.00044 -0.00008 0.00218
Cl5 0.00013 0.00024 -0.00017
Cl6 -0.00180 0.00498 0.00253
Cl7 -0.00006 -0.00070 0.00067
Cl8 0.00028 0.00087 0.00018
Ti1 -0.00020 0.00118 0.00035
Ti2 0.00120 -0.00340 0.00278
Ti3 0.00176 0.00028 -0.00353
Ti4 0.00247 0.00252 -0.00049
Ti5 -0.00132 -0.00075 0.00174
Ti6 -0.00362 0.00126 0.00118
Ti7 0.00349 -0.00093 0.00431
Ti8 0.00069 0.00063 0.00028
V1 0.00091 -0.00082 0.00056
V2 -0.00450 0.00855 0.00591
Nb1 0.00796 0.05305 0.00359
Nb2 0.01221 0.00223 0.02209
Ta1 -0.00034 -0.00041 0.00083
Ta2 0.01509 0.01675 0.00205

S28 moved by -0.00502 -0.01413 0.00019; energy -94052.815144
P1 -0.00190 0.00018 0.00086
P2 0.00039 -0.00048 -0.00151
S1 0.00085 0.00053 -0.00077
S2 -0.00342 -0.00923 0.00553
S3 0.00027 -0.00019 -0.00086
S4 0.00222 -0.00620 0.00856
S5 -0.00109 -0.00124 -0.00041
S6 -0.00116 -0.00338 0.00321
S7 -0.00044 0.00037 0.00009
S8 0.00068 -0.00115 -0.00060
S9 -0.00074 -0.00046 -0.00186
S10 -0.00018 -0.00117 0.00230
S11 0.01182 -0.01180 -0.00183
S12 0.00002 -0.00136 0.00228
S13 -0.00169 0.00157 -0.00249
S14 -0.00056 -0.00039 0.00002
S15 0.00140 -0.00241 0.00002
S16 -0.00935 0.00048 0.00266
S17 -0.00262 -0.00145 0.00021
S18 -0.00047 -0.00118 0.00159
S19 -0.00331 0.00332 0.00169
S20 0.00036 -0.00719 0.01312
S21 -0.00913 -0.00467 -0.00009
S22 -0.00110 -0.00068 -0.00155
S23 -0.00098 0.00384 -0.00015
S24 0.00046 0.00252 -0.00025
S25 -0.00041 -0.00003 -0.00027
S26 -0.00152 -0.00352 -0.00714
S27 0.00002 0.00047 -0.00013
S28 0.05728 0.13000 0.02732
S29 0.00050 -0.00121 0.00025
S30 -0.00506 -0.00576 -0.00746
S31 0.00144 -0.00036 -0.00072
S32 0.00045 0.00179 0.00075
Cl1 -0.00060 -0.00053 -0.00091
Cl2 -0.00080 0.00009 0.00130
Cl3 0.00112 -0.00154 0.00122
Cl4 0.00122 -0.00121 -0.00154
Cl5 0.00031 0.00033 -0.00015
Cl6 0.00191 -0.00357 -0.00033
Cl7 -0.00082 0.00082 0.00205
Cl8 0.00016 -0.00021 0.00002
Ti1 -0.00268 -0.00089 0.00059
Ti2 0.00036 0.00341 -0.00401
Ti3 -0.00009 0.00259 -0.00209
Ti4 -0.00017 0.00247 0.00318
Ti5 0.00112 0.00122 -0.00107
Ti6 -0.00205 -0.00165 -0.00021
Ti7 0.00029 0.00003 -0.00570
Ti8 -0.00003 0.00062 0.00090
V1 0.00090 0.00012 -0.00074
V2 0.00140 -0.00986 -0.00623
Nb1 -0.01058 -0.05057 -0.00685
Nb2 -0.01006 -0.00532 -0.02171
Ta1 -0.00089 0.00162 -0.00064
Ta2 -0.01304 -0.01757 0.00045

S28 moved by 0.00506 0.00205 0.01397; energy -94052.815117
P1 -0.00033 0.00124 0.00241
P2 0.00199 0.00118 -0.00074
S1 0.00097 0.00012 -0.00072
S2 -0.00050 -0.00024 0.00377
S3 -0.00033 -0.00005 -0.00062
S4 0.00060 -0.01097 0.00863
S5 -0.00137 -0.00066 0.00051
S6 0.00206 0.00124 0.00128
S7 -0.00053 0.00082 0.00047
S8 0.00044 -0.00136 -0.00143
S9 0.00100 -0.00077 0.00008
S10 -0.00088 -0.00099 0.00249
S11 0.00377 -0.00380 -0.00340
S12 -0.00020 -0.00147 0.00217
S13 0.01077 0.00006 0.00453
S14 -0.00004 -0.00051 -0.00010
S15 -0.00138 -0.00219 0.00026
S16 -0.00102 -0.00014 -0.00499
S17 -0.00084 0.00043 -0.00045
S18 0.00253 -0.00175 0.01114
S19 -0.01159 0.00298 0.01035
S20 -0.00148 -0.00776 0.00783
S21 0.00355 0.00221 -0.00260
S22 0.00226 -0.00198 0.00358
S23 0.00095 -0.00161 -0.00475
S24 0.00930 -0.00527 0.00027
S25 -0.00031 -0.00003 -0.00068
S26 0.00123 0.01014 0.00447
S27 -0.00047 0.00071 0.00006
S28 -0.05875 -0.04718 -0.12975
S29 0.00021 -0.00025 0.00069
S30 0.00528 0.00905 0.00498
S31 0.00073 -0.00072 -0.00102
S32 0.00019 0.00092 0.00076
Cl1 -0.00077 -0.00019 -0.00096
Cl2 -0.00033 -0.00018 0.00123
Cl3 0.00048 -0.00124 0.00127
Cl4 -0.00145 0.00151 0.00436
Cl5 0.00007 0.00035 0.00033
Cl6 -0.00069 0.00261 0.00142
Cl7 -0.00150 0.00093 0.00237
Cl8 0.00064 -0.00032 -0.00022
Ti1 -0.00265 0.00135 -0.00073
Ti2 0.00226 0.00478 -0.00200
Ti3 0.00126 0.00138 -0.00273
Ti4 0.00029 0.00332 0.00268
Ti5 0.00122 0.00026 0.00134
Ti6 -0.00151 -0.00199 0.00069
Ti7 0.00231 0.00238 -0.00453
Ti8 0.00128 -0.00033 -0.00061
V1 0.00089 0.00023 -0.00066
V2 -0.00486 0.00678 0.00822
Nb1 0.00877 0.01976 -0.00112
Nb2 0.01145 0.01285 0.05315
Ta1 -0.00022 0.00112 -0.00104
Ta2 0.01524 0.00322 0.01796

S28 moved by -0.00506 -0.00205 -0.01397; energy -94052.815138
P1 -0.00220 -0.00065 0.00078
P2 0.00074 -0.00067 -0.00088
S1 0.00029 0.00074 -0.00093
S2 -0.00134 -0.00091 -0.00084
S3 -0.00062 0.00022 -0.00135
S4 0.00186 0.01160 -0.00821
S5 -0.00076 -0.00102 -0.00028
S6 0.00113 0.00043 -0.00067
S7 -0.00044 0.00071 -0.00035
S8 0.00105 0.00044 0.00036
S9 -0.00253 -0.00031 -0.00176
S10 -0.00019 0.00111 -0.00024
S11 -0.00385 0.00280 0.00289
S12 0.00000 0.00125 -0.00089
S13 -0.00855 0.00009 -0.00495
S14 -0.00049 0.00064 -0.00101
S15 0.00155 -0.00320 0.00105
S16 0.00119 -0.00154 0.00093
S17 -0.00078 -0.00153 0.00008
S18 -0.00221 0.00384 -0.00770
S19 0.01210 -0.00361 -0.01188
S20 0.00044 0.00717 -0.00797
S21 -0.00230 -0.00211 0.00093
S22 -0.00365 0.00292 -0.00601
S23 -0.00096 0.00255 0.00133
S24 -0.01003 0.00482 0.00139
S25 0.00014 0.00009 -0.00049
S26 -0.00153 -0.00831 -0.00223
S27 0.00076 0.00100 -0.00057
S28 0.05745 0.04763 0.12474
S29 0.00018 -0.00142 0.00003
S30 -0.00535 -0.00706 -0.00593
S31 0.00149 -0.00081 -0.00020
S32 0.00008 0.00074 -0.00041
Cl1 -0.00057 -0.00010 -0.00088
Cl2 -0.00057 -0.00050 0.00006
Cl3 0.00016 -0.00004 0.00234
Cl4 0.00227 -0.00286 -0.00383
Cl5 0.00037 0.00022 -0.00064
Cl6 0.00075 -0.00108 0.00081
Cl7 0.00061 -0.00080 0.00037
Cl8 -0.00019 0.00096 0.00042
Ti1 -0.00026 -0.00105 0.00164
Ti2 -0.00078 -0.00483 0.00066
Ti3 0.00042 0.00151 -0.00290
Ti4 0.00198 0.00168 0.00007
Ti5 -0.00141 0.00022 -0.00068
Ti6 -0.00414 0.00153 0.00029
Ti7 0.00153 -0.00316 0.00316
Ti8 -0.00064 0.00159 0.00177
V1 0.00091 -0.00093 0.00047
V2 0.00177 -0.00828 -0.00834
Nb1 -0.01285 -0.02262 -0.00195
Nb2 -0.00778 -0.01522 -0.04743
Ta1 -0.00101 0.00012 0.00120
Ta2 -0.01319 -0.00405 -0.01545

S29 moved by 0.01500 -0.00025 -0.00019; energy -94052.814541
P1 -0.00119 0.00031 0.00160
P2 0.00190 0.00088 -0.00270
S1 0.00230 -0.00083 0.00172
S2 -0.00128 -0.00057 0.00142
S3 -0.00113 0.00080 0.00121
S4 0.00104 0.00008 0.00025
S5 -0.00326 0.00007 0.00145
S6 0.00216 0.00071 0.00109
S7 -0.00140 0.00057 -0.00146
S8 0.00066 -0.00052 -0.00073
S9 -0.00073 -0.00081 -0.00056
S10 -0.00052 0.00010 0.00146
S11 -0.00020 -0.00047 -0.00004
S12 0.00527 0.00081 0.01013
S13 0.00125 -0.00001 0.00008
S14 0.00019 0.00012 -0.00088
S15 -0.00015 -0.00266 0.00091
S16 0.00018 -0.00090 -0.00212
S17 0.00148 -0.00122 0.00136
S18 -0.00003 0.00134 0.00158
S19 -0.00026 -0.00118 -0.00067
S20 0.00353 0.00518 0.00056
S21 -0.00086 0.00064 0.00093
S22 -0.00043 0.00016 -0.00110
S23 -0.00015 0.00036 -0.00176
S24 -0.00027 -0.00058 0.00079
S25 0.18457 -0.06796 -0.05414
S26 -0.00081 0.00068 0.00114
S27 0.00113 0.00650 0.00077
S28 -0.00011 -0.00010 0.00028
S29 -0.21920 0.06834 0.06414
S30 0.00038 0.00221 -0.00018
S31 -0.00005 -0.00154 -0.00071
S32 0.00349 -0.00094 -0.00013
Cl1 -0.00076 -0.00007 -0.00073
Cl2 -0.00055 -0.00025 0.00051
Cl3 -0.00045 -0.00068 0.00132
Cl4 0.00036 -0.00073 0.00018
Cl5 0.00033 -0.00107 -0.00103
Cl6 -0.00013 0.00073 0.00123
Cl7 -0.00056 -0.00001 0.00130
Cl8 0.00287 -0.00041 -0.00051
Ti1 -0.00191 0.00006 -0.00009
Ti2 0.00177 0.00038 -0.00051
Ti3 0.00197 0.00094 -0.00223
Ti4 0.00310 0.00223 0.00102
Ti5 0.00676 -0.00384 -0.00114
Ti6 -0.00249 0.00103 0.00050
Ti7 -0.00015 0.00079 0.00085
Ti8 0.00176 0.00062 0.00085
V1 0.00148 -0.00110 0.00049
V2 -0.00148 -0.00066 -0.00024
Nb1 -0.00171 0.00009 -0.00132
Nb2 0.00213 -0.00125 0.00030
Ta1 0.00890 -0.00691 -0.02668
Ta2 0.00126 0.00053 0.00016

S29 moved by -0.01500 0.00025 0.00019; energy -94052.814474
P1 -0.00128 0.00023 0.00161
P2 0.00082 -0.00035 0.00105
S1 -0.00109 0.00176 -0.00348
S2 -0.00052 -0.00045 0.00147
S3 0.00015 -0.00064 -0.00332
S4 0.00136 0.00022 0.00038
S5 0.00114 -0.00173 -0.00129
S6 0.00107 0.00097 -0.00053
S7 0.00042 0.00095 0.00153
S8 0.00082 -0.00036 -0.00037
S9 -0.00074 -0.00028 -0.00110
S10 -0.00057 0.00003 0.00079
S11 -0.00001 -0.00037 -0.00051
S12 -0.00539 -0.00102 -0.00877
S13 0.00123 0.00024 -0.00034
S14 -0.00069 0.00002 -0.00023
S15 0.00034 -0.00278 0.00035
S16 0.00014 -0.00082 -0.00200
S17 -0.00315 0.00011 -0.00180
S18 0.00026 0.00079 0.00164
S19 0.00093 0.00058 -0.00109
S20 -0.00440 -0.00551 -0.00081
S21 0.00212 -0.00059 -0.00270
S22 -0.00103 0.00081 -0.00148
S23 0.00013 0.00063 -0.00164
S24 -0.00062 0.00025 0.00085
S25 -0.19721 0.07319 0.05748
S26 0.00047 0.00093 0.00097
S27 -0.00088 -0.00495 -0.00129
S28 0.00008 0.00049 0.00012
S29 0.23139 -0.07510 -0.06756
S30 -0.00058 -0.00049 -0.00093
S31 0.00231 0.00007 -0.00050
S32 -0.00319 0.00258 0.00052
Cl1 -0.00059 -0.00020 -0.00110
Cl2 -0.00036 -0.00043 0.00076
Cl3 0.00110 -0.00059 0.00230
Cl4 0.00042 -0.00057 0.00043
Cl5 0.00009 0.00167 0.00075
Cl6 0.00020 0.00076 0.00099
Cl7 -0.00032 0.00014 0.00143
Cl8 -0.00235 0.00101 0.00068
Ti1 -0.00098 0.00017 0.00106
Ti2 -0.00019 -0.00036 -0.00074
Ti3 -0.00032 0.00197 -0.00337
Ti4 -0.00077 0.00271 0.00165
Ti5 -0.00688 0.00415 0.00180
Ti6 -0.00317 -0.00152 0.00047
Ti7 0.00400 -0.00156 -0.00219
Ti8 -0.00114 0.00067 0.00033
V1 0.00035 0.00040 -0.00064
V2 -0.00172 -0.00075 0.00000
Nb1 -0.00236 -0.00235 -0.00153
Nb2 0.00006 -0.00151 0.00063
Ta1 -0.00992 0.00815 0.02680
Ta2 0.00104 -0.00141 0.00241

S29 moved by 0.00502 0.01413 -0.00019; energy -94052.815617
P1 -0.00100 -0.00012 0.00141
P2 0.00191 0.00060 -0.00167
S1 -0.00199 -0.00079 0.00251
S2 -0.00122 -0.00062 0.00108
S3 0.00012 0.00042 -0.00158
S4 0.00076 0.00027 0.00041
S5 -0.00048 0.00585 -0.01449
S6 0.00209 0.00130 0.00176
S7 -0.00023 -0.00018 0.00058
S8 0.00069 -0.00032 -0.00063
S9 -0.00029 0.00065 -0.00182
S10 -0.00074 0.00014 0.00141
S11 -0.00001 0.00003 -0.00102
S12 0.00154 -0.00078 0.00322
S13 0.00117 0.00085 -0.00047
S14 0.00028 0.00018 -0.00088
S15 -0.00010 -0.00286 0.00102
S16 0.00010 -0.00072 -0.00220
S17 -0.00105 0.00209 0.00035
S18 0.00025 0.00113 0.00149
S19 0.00155 0.00058 -0.00144
S20 0.00406 0.00416 0.00018
S21 0.00173 -0.00066 -0.00437
S22 -0.00085 0.00020 -0.00119
S23 -0.00004 0.00066 -0.00178
S24 -0.00053 -0.00028 0.00087
S25 0.01091 -0.00541 -0.00515
S26 0.00020 -0.00005 0.00090
S27 -0.00131 0.00986 0.00602
S28 -0.00006 0.00049 0.00077
S29 -0.01032 -0.08037 -0.00594
S30 0.00084 0.00555 0.00091
S31 0.00066 -0.00092 -0.00056
S32 0.00118 0.00000 0.00013
Cl1 -0.00053 -0.00036 -0.00099
Cl2 -0.00052 -0.00017 0.00077
Cl3 0.00019 -0.00059 0.00161
Cl4 0.00009 -0.00049 0.00050
Cl5 0.00035 0.00138 0.00003
Cl6 0.00009 0.00067 0.00111
Cl7 -0.00047 0.00033 0.00149
Cl8 0.00080 -0.00006 -0.00013
Ti1 -0.00238 0.00082 0.00191
Ti2 0.00137 0.00048 -0.00030
Ti3 0.00069 0.00173 -0.00234
Ti4 0.00114 0.00282 0.00162
Ti5 -0.00918 0.04970 0.00479
Ti6 -0.00282 -0.00079 0.00057
Ti7 0.00043 0.00053 0.00007
Ti8 0.00194 0.00040 -0.00059
V1 0.00069 -0.00087 -0.00035
V2 -0.00144 -0.00081 -0.00015
Nb1 -0.00152 -0.00084 -0.00210
Nb2 0.00130 -0.00180 -0.00005
Ta1 -0.00022 0.01065 0.00928
Ta2 0.00025 -0.00366 0.00328

S29 moved by -0.00502 -0.01413 0.00019; energy -94052.815652
P1 -0.00147 0.00066 0.00180
P2 0.00085 -0.00015 0.00001
S1 0.00330 0.00165 -0.00421
S2 -0.00057 -0.00041 0.00178
S3 -0.00112 -0.00023 -0.00041
S4 0.00163 0.00004 0.00022
S5 -0.00168 -0.00758 0.01490
S6 0.00114 0.00040 -0.00121
S7 -0.00071 0.00168 -0.00049
S8 0.00079 -0.00055 -0.00046
S9 -0.00118 -0.00175 0.00015
S10 -0.00035 0.00000 0.00085
S11 -0.00018 -0.00087 0.00047
S12 -0.00179 0.00055 -0.00195
S13 0.00131 -0.00063 0.00022
S14 -0.00077 -0.00004 -0.00024
S15 0.00028 -0.00257 0.00025
S16 0.00022 -0.00099 -0.00192
S17 -0.00057 -0.00319 -0.00078
S18 0.00000 0.00099 0.00172
S19 -0.00086 -0.00117 -0.00032
S20 -0.00499 -0.00463 -0.00043
S21 -0.00051 0.00066 0.00259
S22 -0.00063 0.00077 -0.00139
S23 0.00002 0.00030 -0.00163
S24 -0.00038 -0.00004 0.00077
S25 -0.00944 0.00485 0.00355
S26 -0.00055 0.00165 0.00121
S27 0.00164 -0.00793 -0.00636
S28 0.00004 -0.00012 -0.00036
S29 0.00969 0.07614 0.00759
S30 -0.00113 -0.00404 -0.00206
S31 0.00159 -0.00060 -0.00064
S32 -0.00090 0.00166 0.00024
Cl1 -0.00081 0.00008 -0.00086
Cl2 -0.00039 -0.00052 0.00051
Cl3 0.00044 -0.00068 0.00199
Cl4 0.00069 -0.00082 0.00012
Cl5 0.00008 -0.00083 -0.00034
Cl6 -0.00002 0.00083 0.00110
Cl7 -0.00041 -0.00021 0.00124
Cl8 -0.00032 0.00067 0.00031
Ti1 -0.00051 -0.00059 -0.00091
Ti2 0.00017 -0.00048 -0.00094
Ti3 0.00099 0.00117 -0.00324
Ti4 0.00112 0.00218 0.00111
Ti5 0.00824 -0.04573 -0.00435
Ti6 -0.00281 0.00035 0.00039
Ti7 0.00338 -0.00131 -0.00137
Ti8 -0.00125 0.00088 0.00178
V1 0.00112 0.00016 0.00014
V2 -0.00176 -0.00060 -0.00009
Nb1 -0.00256 -0.00146 -0.00075
Nb2 0.00089 -0.00086 0.00096
Ta1 -0.00100 -0.00965 -0.00959
Ta2 0.00204 0.00283 -0.00072

S29 moved by 0.00506 0.00205 0.01397; energy -94052.815521
P1 -0.00133 0.00022 0.00175
P2 0.00198 -0.00050 -0.00188
S1 0.00048 -0.00001 -0.00260
S2 -0.00067 -0.00098 0.00032
S3 0.00668 -0.00099 0.00403
S4 0.00137 0.00028 0.00086
S5 -0.00100 -0.00870 0.00831
S6 0.00254 0.00277 0.00504
S7 -0.00164 0.00299 0.00335
S8 0.00058 -0.00038 -0.00067
S9 -0.00089 -0.00103 -0.00022
S10 -0.00022 -0.00002 0.00126
S11 0.00000 -0.00086 -0.00018
S12 0.00732 -0.00029 0.00489
S13 0.00144 -0.00017 0.00010
S14 -0.00016 -0.00011 -0.00100
S15 0.00010 -0.00201 0.00156
S16 0.00015 -0.00083 -0.00204
S17 -0.00065 -0.00143 0.00204
S18 0.00000 0.00113 0.00130
S19 0.00007 -0.00030 -0.00141
S20 -0.00073 0.00078 -0.00043
S21 0.00065 -0.00478 -0.00041
S22 -0.00066 0.00034 -0.00128
S23 0.00004 0.00025 -0.00191
S24 -0.00068 -0.00024 0.00109
S25 0.00392 -0.00326 -0.01137
S26 -0.00003 0.00026 0.00104
S27 -0.00021 0.01314 0.00389
S28 -0.00008 0.00026 0.00064
S29 -0.00632 -0.02150 -0.09438
S30 0.00001 0.00266 0.00039
S31 0.00074 -0.00123 -0.00062
S32 0.00222 0.00001 -0.00083
Cl1 -0.00076 -0.00041 -0.00058
Cl2 -0.00054 -0.00018 0.00069
Cl3 0.00026 -0.00073 0.00227
Cl4 -0.00004 -0.00030 0.00051
Cl5 0.00012 0.00086 -0.00082
Cl6 -0.00036 0.00111 0.00152
Cl7 -0.00050 0.00048 0.00120
Cl8 0.00105 -0.00013 -0.00037
Ti1 -0.00113 0.00065 -0.00036
Ti2 0.00113 0.00024 0.00020
Ti3 0.00090 0.00135 -0.00481
Ti4 0.00122 0.00296 0.00126
Ti5 0.00023 0.00798 0.01049
Ti6 -0.00278 -0.00023 0.00109
Ti7 0.00008 0.00059 0.00074
Ti8 0.00180 -0.00093 0.00053
V1 0.00118 -0.00064 -0.00015
V2 -0.00134 -0.00109 -0.00055
Nb1 -0.00152 -0.00162 -0.00271
Nb2 0.00133 -0.00080 0.00063
Ta1 -0.01745 0.01394 0.06783
Ta2 0.00213 0.00142 0.00069

S29 moved by -0.00506 -0.00205 -0.01397; energy -94052.815534
P1 -0.00113 0.00029 0.00145
P2 0.00075 0.00094 0.00022
S1 0.00079 0.00083 0.00097
S2 -0.00114 -0.00002 0.00254
S3 -0.00749 0.00114 -0.00579
S4 0.00101 0.00005 -0.00025
S5 -0.00116 0.00687 -0.00794
S6 0.00065 -0.00117 -0.00470
S7 0.00062 -0.00143 -0.00328
S8 0.00085 -0.00048 -0.00039
S9 -0.00058 -0.00006 -0.00143
S10 -0.00085 0.00008 0.00093
S11 -0.00018 0.00003 -0.00039
S12 -0.00751 0.00001 -0.00375
S13 0.00105 0.00040 -0.00035
S14 -0.00041 0.00019 -0.00016
S15 0.00007 -0.00340 -0.00028
S16 0.00016 -0.00087 -0.00208
S17 -0.00090 0.00029 -0.00236
S18 0.00021 0.00097 0.00191
S19 0.00059 -0.00040 -0.00030
S20 -0.00033 -0.00128 0.00019
S21 0.00056 0.00495 -0.00125
S22 -0.00079 0.00061 -0.00131
S23 -0.00006 0.00071 -0.00150
S24 -0.00024 -0.00008 0.00056
S25 -0.00267 0.00279 0.00986
S26 -0.00031 0.00134 0.00107
S27 0.00059 -0.01100 -0.00433
S28 0.00004 0.00012 -0.00022
S29 0.00623 0.01980 0.09074
S30 -0.00024 -0.00094 -0.00147
S31 0.00149 -0.00031 -0.00058
S32 -0.00198 0.00168 0.00121
Cl1 -0.00058 0.00010 -0.00128
Cl2 -0.00036 -0.00051 0.00059
Cl3 0.00038 -0.00054 0.00135
Cl4 0.00082 -0.00100 0.00010
Cl5 0.00033 -0.00031 0.00049
Cl6 0.00043 0.00039 0.00071
Cl7 -0.00038 -0.00036 0.00152
Cl8 -0.00056 0.00074 0.00053
Ti1 -0.00177 -0.00039 0.00133
Ti2 0.00044 -0.00012 -0.00132
Ti3 0.00078 0.00155 -0.00082
Ti4 0.00105 0.00205 0.00147
Ti5 -0.00033 -0.00756 -0.00995
Ti6 -0.00287 -0.00018 -0.00011
Ti7 0.00378 -0.00132 -0.00197
Ti8 -0.00111 0.00219 0.00069
V1 0.00064 -0.00008 -0.00006
V2 -0.00184 -0.00032 0.00031
Nb1 -0.00257 -0.00064 -0.00017
Nb2 0.00085 -0.00193 0.00030
Ta1 0.01508 -0.01223 -0.06308
Ta2 0.00014 -0.00223 0.00177

S30 moved by 0.01500 -0.00025 -0.00019; energy -94052.814599
P1 -0.00130 -0.00029 0.00220
P2 0.00132 0.00052 -0.00158
S1 0.00053 0.00053 -0.00109
S2 0.00096 -0.00131 0.00301
S3 -0.00039 -0.00005 -0.00117
S4 0.00132 0.00022 0.00261
S5 -0.00055 -0.00089 0.00099
S6 -0.00057 0.00160 0.00193
S7 -0.00046 0.00063 -0.00018
S8 0.00042 -0.00007 -0.00063
S9 -0.00062 -0.00038 -0.00067
S10 -0.00027 0.00006 0.00118
S11 0.00655 0.00048 0.00770
S12 -0.00054 0.00004 0.00073
S13 0.00207 0.00030 -0.00056
S14 -0.00058 0.00032 -0.00037
S15 -0.00002 -0.00271 0.00070
S16 -0.00111 -0.00047 -0.00425
S17 -0.00069 -0.00036 -0.00004
S18 0.00203 0.00246 0.00051
S19 0.00695 0.00783 -0.00124
S20 -0.00050 0.00208 -0.00043
S21 0.00146 -0.00036 -0.00058
S22 -0.00300 0.00217 -0.00079
S23 0.00245 -0.00158 -0.00341
S24 -0.00168 -0.00206 0.00157
S25 -0.00016 -0.00017 -0.00044
S26 0.17968 -0.05574 -0.04773
S27 0.00022 0.00068 -0.00031
S28 0.00176 0.00480 0.00444
S29 0.00066 -0.00005 0.00018
S30 -0.21502 0.07434 0.06211
S31 -0.00142 -0.00084 -0.00064
S32 -0.00015 0.00092 0.00068
Cl1 -0.00087 -0.00003 -0.00208
Cl2 -0.00278 -0.00031 0.00111
Cl3 0.00021 0.00013 0.00105
Cl4 0.00025 -0.00054 0.00060
Cl5 0.00002 -0.00078 0.00017
Cl6 -0.00014 0.00102 0.00110
Cl7 -0.00057 -0.00043 0.00245
Cl8 -0.00212 0.00074 0.00005
Ti1 -0.00129 0.00054 0.00123
Ti2 0.00156 0.00004 -0.00038
Ti3 0.00106 0.00120 -0.00193
Ti4 0.00399 0.00080 0.00676
Ti5 0.00008 0.00099 0.00061
Ti6 0.00000 0.00478 -0.00226
Ti7 0.00264 -0.00016 -0.00066
Ti8 0.00041 0.00119 0.00006
V1 0.00317 -0.00249 -0.00198
V2 -0.00091 -0.00056 0.00004
Nb1 0.00717 -0.00611 -0.03493
Nb2 0.01013 -0.03565 0.00086
Ta1 -0.00055 0.00095 0.00033
Ta2 -0.00080 0.00195 0.00329

S30 moved by -0.01500 0.00025 0.00019; energy -94052.814662
P1 -0.00119 0.00087 0.00110
P2 0.00138 0.00004 -0.00005
S1 0.00072 0.00033 -0.00058
S2 -0.00276 0.00029 -0.00007
S3 -0.00056 0.00023 -0.00080
S4 0.00111 0.00011 -0.00197
S5 -0.00158 -0.00077 -0.00074
S6 0.00382 0.00011 -0.00142
S7 -0.00051 0.00090 0.00029
S8 0.00106 -0.00084 -0.00051
S9 -0.00085 -0.00072 -0.00099
S10 -0.00081 0.00007 0.00107
S11 -0.00693 -0.00137 -0.00837
S12 0.00033 -0.00028 0.00052
S13 0.00041 -0.00009 0.00030
S14 0.00007 -0.00019 -0.00075
S15 0.00020 -0.00271 0.00058
S16 0.00142 -0.00124 0.00009
S17 -0.00091 -0.00076 -0.00032
S18 -0.00181 -0.00026 0.00270
S19 -0.00648 -0.00859 -0.00054
S20 -0.00048 -0.00250 0.00022
S21 -0.00024 0.00041 -0.00109
S22 0.00156 -0.00126 -0.00177
S23 -0.00243 0.00259 0.00004
S24 0.00079 0.00171 0.00007
S25 0.00000 0.00021 -0.00073
S26 -0.16772 0.05212 0.04537
S27 0.00007 0.00103 -0.00020
S28 -0.00179 -0.00430 -0.00393
S29 -0.00026 -0.00160 0.00055
S30 0.20301 -0.06768 -0.05899
S31 0.00389 -0.00071 -0.00058
S32 0.00042 0.00069 -0.00032
Cl1 -0.00046 -0.00025 0.00027
Cl2 0.00191 -0.00036 0.00014
Cl3 0.00042 -0.00142 0.00259
Cl4 0.00053 -0.00076 0.00001
Cl5 0.00043 0.00139 -0.00049
Cl6 0.00021 0.00048 0.00112
Cl7 -0.00032 0.00058 0.00026
Cl8 0.00259 -0.00012 0.00017
Ti1 -0.00162 -0.00030 -0.00028
Ti2 -0.00002 -0.00001 -0.00084
Ti3 0.00061 0.00170 -0.00371
Ti4 -0.00181 0.00415 -0.00433
Ti5 -0.00028 -0.00050 0.00000
Ti6 -0.00576 -0.00549 0.00324
Ti7 0.00118 -0.00061 -0.00068
Ti8 0.00023 0.00005 0.00113
V1 -0.00144 0.00193 0.00191
V2 -0.00228 -0.00083 -0.00026
Nb1 -0.01135 0.00377 0.03249
Nb2 -0.00807 0.03327 -0.00008
Ta1 -0.00068 0.00025 -0.00018
Ta2 0.00309 -0.00278 -0.00078

S30 moved by 0.00502 0.01413 -0.00019; energy -94052.815531
P1 -0.00150 -0.00064 0.00165
P2 0.00350 -0.00132 -0.00064
S1 0.00033 0.00030 -0.00120
S2 -0.00249 -0.00236 0.00369
S3 -0.00098 0.00038 -0.00144
S4 0.00066 0.00024 -0.00144
S5 -0.00026 0.00020 0.00247
S6 0.00195 0.00659 -0.01111
S7 -0.00054 0.00086 -0.00007
S8 0.00109 0.00001 0.00011
S9 -0.00107 -0.00061 -0.00094
S10 -0.00040 0.00029 0.00127
S11 0.00130 -0.00236 0.00227
S12 -0.00029 0.00016 -0.00026
S13 0.00178 0.00027 -0.00023
S14 -0.00013 0.00063 -0.00109
S15 -0.00018 -0.00270 0.00102
S16 0.00062 -0.00113 -0.00251
S17 -0.00065 -0.00083 -0.00018
S18 0.00006 -0.00004 0.00045
S19 0.00888 0.00302 -0.00186
S20 0.00408 0.00703 -0.00238
S21 0.00074 -0.00031 -0.00057
S22 -0.00099 0.00444 -0.00739
S23 0.00163 -0.00024 -0.00203
S24 -0.00109 0.00137 0.00098
S25 0.00000 -0.00065 -0.00092
S26 0.00443 -0.00705 0.00094
S27 0.00029 0.00123 -0.00038
S28 -0.00093 0.00892 0.00906
S29 0.00173 0.00386 0.00102
S30 -0.00539 -0.09481 -0.00961
S31 0.00282 -0.00040 -0.00120
S32 -0.00012 0.00093 -0.00071
Cl1 -0.00078 0.00008 -0.00096
Cl2 -0.00066 -0.00035 0.00001
Cl3 0.00029 -0.00033 0.00199
Cl4 0.00025 -0.00069 0.00058
Cl5 -0.00004 0.00002 0.00001
Cl6 -0.00028 0.00113 0.00141
Cl7 -0.00015 -0.00046 0.00114
Cl8 -0.00041 0.00112 0.00038
Ti1 -0.00113 0.00049 0.00084
Ti2 -0.00013 0.00035 0.00216
Ti3 0.00126 0.00089 -0.00310
Ti4 0.00116 0.00115 0.00092
Ti5 -0.00044 0.00154 0.00024
Ti6 -0.00278 -0.00081 0.00036
Ti7 0.00195 -0.00073 0.00147
Ti8 0.00036 0.00103 0.00021
V1 0.00097 -0.00046 0.00021
V2 -0.00043 -0.00012 -0.00069
Nb1 0.00059 0.01149 0.00531
Nb2 -0.01862 0.05820 0.00756
Ta1 -0.00019 -0.00058 0.00097
Ta2 0.00037 0.00173 0.00214

S30 moved by -0.00502 -0.01413 0.00019; energy -94052.815490
P1 -0.00095 0.00118 0.00149
P2 -0.00078 0.00185 -0.00096
S1 0.00091 0.00058 -0.00046
S2 0.00060 0.00132 -0.00076
S3 0.00003 -0.00021 -0.00054
S4 0.00177 0.00011 0.00207
S5 -0.00187 -0.00189 -0.00224
S6 0.00133 -0.00482 0.01143
S7 -0.00042 0.00067 0.00017
S8 0.00040 -0.00091 -0.00116
S9 -0.00041 -0.00049 -0.00071
S10 -0.00069 -0.00016 0.00097
S11 -0.00138 0.00151 -0.00278
S12 0.00007 -0.00037 0.00153
S13 0.00070 -0.00004 0.00000
S14 -0.00037 -0.00050 -0.00003
S15 0.00037 -0.00273 0.00025
S16 -0.00033 -0.00056 -0.00158
S17 -0.00096 -0.00027 -0.00018
S18 0.00015 0.00219 0.00283
S19 -0.00822 -0.00351 0.00015
S20 -0.00520 -0.00768 0.00220
S21 0.00050 0.00038 -0.00108
S22 -0.00042 -0.00354 0.00492
S23 -0.00163 0.00120 -0.00138
S24 0.00027 -0.00165 0.00060
S25 -0.00016 0.00069 -0.00025
S26 -0.00606 0.00912 0.00153
S27 0.00000 0.00048 -0.00013
S28 0.00084 -0.00875 -0.00895
S29 -0.00128 -0.00533 -0.00025
S30 0.00557 0.10013 0.00751
S31 -0.00069 -0.00107 0.00000
S32 0.00040 0.00073 0.00107
Cl1 -0.00056 -0.00037 -0.00088
Cl2 -0.00024 -0.00034 0.00126
Cl3 0.00034 -0.00095 0.00163
Cl4 0.00053 -0.00062 0.00003
Cl5 0.00050 0.00055 -0.00034
Cl6 0.00035 0.00036 0.00081
Cl7 -0.00073 0.00058 0.00158
Cl8 0.00083 -0.00048 -0.00019
Ti1 -0.00178 -0.00024 0.00007
Ti2 0.00162 -0.00031 -0.00348
Ti3 0.00041 0.00201 -0.00252
Ti4 0.00114 0.00388 0.00186
Ti5 0.00026 -0.00115 0.00040
Ti6 -0.00290 0.00049 0.00067
Ti7 0.00187 -0.00012 -0.00284
Ti8 0.00028 0.00024 0.00100
V1 0.00084 -0.00025 -0.00041
V2 -0.00279 -0.00130 0.00045
Nb1 -0.00478 -0.01367 -0.00754
Nb2 0.02194 -0.06522 -0.00635
Ta1 -0.00104 0.00180 -0.00077
Ta2 0.00189 -0.00260 0.00018

S30 moved by 0.00506 0.00205 0.01397; energy -94052.815513
P1 0.00085 0.00030 0.00016
P2 0.00110 0.00026 -0.00157
S1 0.00072 -0.00003 -0.00147
S2 -0.00097 -0.00168 0.00055
S3 -0.00033 -0.00004 -0.00062
S4 0.00588 -0.00086 0.00765
S5 0.00057 0.00066 0.00496
S6 0.00146 -0.00463 0.00511
S7 -0.00055 0.00070 0.00011
S8 0.00046 -0.00142 -0.00039
S9 -0.00060 -0.00059 -0.00111
S10 -0.00038 0.00017 0.00130
S11 0.00848 -0.00073 0.00329
S12 -0.00029 -0.00091 0.00106
S13 0.00137 0.00036 -0.00048
S14 -0.00018 -0.00042 0.00001
S15 -0.00021 -0.00245 0.00072
S16 -0.00048 -0.00046 -0.00064
S17 -0.00113 -0.00068 -0.00024
S18 -0.00149 0.00296 -0.00054
S19 0.00161 0.00187 -0.00320
S20 -0.00110 -0.00201 0.00037
S21 0.00116 -0.00004 -0.00066
S22 -0.00030 -0.00987 0.00622
S23 0.00165 0.00003 -0.00237
S24 0.00006 -0.00059 0.00050
S25 -0.00038 -0.00030 -0.00065
S26 0.00475 -0.00021 -0.00677
S27 -0.00030 0.00038 0.00013
S28 -0.00088 0.01015 0.00750
S29 0.00094 0.00143 0.00099
S30 -0.00579 -0.02313 -0.09343
S31 0.00270 -0.00130 -0.00014
S32 0.00050 0.00152 0.00043
Cl1 -0.00094 -0.00003 -0.00123
Cl2 -0.00108 0.00008 0.00149
Cl3 0.00044 -0.00080 0.00136
Cl4 0.00014 -0.00026 0.00065
Cl5 0.00010 0.00028 0.00011
Cl6 -0.00006 0.00096 0.00106
Cl7 -0.00056 0.00035 0.00177
Cl8 0.00002 -0.00021 0.00018
Ti1 -0.00174 0.00023 0.00183
Ti2 0.00083 0.00210 -0.00123
Ti3 0.00100 0.00134 -0.00229
Ti4 0.00113 0.00216 0.00091
Ti5 0.00024 0.00070 0.00058
Ti6 -0.00276 -0.00076 -0.00090
Ti7 0.00091 0.00254 -0.00075
Ti8 0.00065 0.00023 -0.00012
V1 0.00099 -0.00011 -0.00029
V2 -0.00045 -0.00118 0.00053
Nb1 -0.02170 0.01487 0.05607
Nb2 0.00366 0.00696 0.01137
Ta1 -0.00010 0.00130 -0.00123
Ta2 0.00040 0.00074 0.00330

S30 moved by -0.00506 -0.00205 -0.01397; energy -94052.815508
P1 -0.00334 0.00030 0.00310
P2 0.00164 0.00015 -0.00005
S1 0.00053 0.00089 -0.00020
S2 -0.00085 0.00073 0.00233
S3 -0.00062 0.00021 -0.00135
S4 -0.00360 0.00119 -0.00724
S5 -0.00265 -0.00226 -0.00454
S6 0.00181 0.00643 -0.00462
S7 -0.00042 0.00083 0.00000
S8 0.00102 0.00052 -0.00071
S9 -0.00088 -0.00050 -0.00052
S10 -0.00071 -0.00004 0.00095
S11 -0.00868 -0.00006 -0.00369
S12 0.00008 0.00069 0.00021
S13 0.00112 -0.00013 0.00025
S14 -0.00032 0.00056 -0.00112
S15 0.00041 -0.00298 0.00055
S16 0.00087 -0.00130 -0.00343
S17 -0.00048 -0.00042 -0.00013
S18 0.00164 -0.00076 0.00373
S19 -0.00084 -0.00248 0.00143
S20 0.00013 0.00158 -0.00056
S21 0.00006 0.00012 -0.00100
S22 -0.00110 0.01060 -0.00869
S23 -0.00165 0.00093 -0.00104
S24 -0.00098 0.00030 0.00115
S25 0.00020 0.00035 -0.00051
S26 -0.00638 0.00224 0.00928
S27 0.00059 0.00133 -0.00064
S28 0.00080 -0.01010 -0.00726
S29 -0.00054 -0.00309 -0.00029
S30 0.00599 0.02440 0.09604
S31 -0.00058 -0.00022 -0.00102
S32 -0.00022 0.00018 -0.00008
Cl1 -0.00038 -0.00027 -0.00061
Cl2 0.00016 -0.00078 -0.00022
Cl3 0.00020 -0.00049 0.00225
Cl4 0.00065 -0.00105 -0.00005
Cl5 0.00035 0.00029 -0.00044
Cl6 0.00013 0.00053 0.00115
Cl7 -0.00032 -0.00023 0.00095
Cl8 0.00042 0.00085 0.00002
Ti1 -0.00115 0.00002 -0.00096
Ti2 0.00070 -0.00213 -0.00005
Ti3 0.00067 0.00157 -0.00333
Ti4 0.00112 0.00290 0.00190
Ti5 -0.00044 -0.00025 0.00005
Ti6 -0.00289 0.00040 0.00191
Ti7 0.00286 -0.00340 -0.00058
Ti8 -0.00001 0.00103 0.00132
V1 0.00082 -0.00060 0.00009
V2 -0.00277 -0.00023 -0.00077
Nb1 0.01876 -0.01754 -0.06316
Nb2 -0.00161 -0.00906 -0.01046
Ta1 -0.00113 -0.00005 0.00140
Ta2 0.00186 -0.00176 -0.00081

S31 moved by 0.01500 -0.00025 -0.00019; energy -94052.815386
P1 -0.00059 -0.00029 0.00313
P2 0.00181 0.00164 -0.00149
S1 0.00268 0.00111 0.00106
S2 -0.00093 -0.00022 0.00131
S3 -0.00013 0.00021 -0.00091
S4 0.00109 0.00028 0.00024
S5 -0.00223 -0.00082 0.00005
S6 0.00152 0.00074 0.00023
S7 -0.00073 0.00066 -0.00022
S8 0.00054 -0.00004 -0.00171
S9 -0.00085 -0.00093 -0.00127
S10 -0.00041 0.00017 0.00122
S11 -0.00187 -0.00210 -0.00249
S12 0.00022 -0.00168 -0.00069
S13 0.00102 0.00000 0.00012
S14 -0.00023 -0.00016 -0.00076
S15 -0.00024 -0.00258 0.00054
S16 0.00011 -0.00086 -0.00319
S17 -0.00094 -0.00100 -0.00051
S18 0.00010 0.00102 0.00191
S19 -0.00150 -0.00271 -0.00263
S20 -0.00051 -0.00034 -0.00002
S21 0.00044 0.00029 -0.00100
S22 -0.00086 0.00041 -0.00137
S23 0.00344 0.00605 0.00271
S24 -0.00050 -0.00125 0.00099
S25 0.00198 0.00198 -0.00022
S26 0.00364 -0.00381 -0.00276
S27 0.00046 0.00084 -0.00018
S28 0.00012 -0.00025 -0.00025
S29 -0.00101 -0.00092 0.00036
S30 -0.00282 0.00386 0.00192
S31 -0.11179 -0.02974 -0.02535
S32 -0.00007 -0.00027 0.00075
Cl1 -0.00063 -0.00059 0.00179
Cl2 0.00846 0.00031 -0.00559
Cl3 -0.00023 -0.00004 0.00213
Cl4 0.00008 -0.00048 0.00036
Cl5 0.00016 0.00249 -0.00120
Cl6 -0.00015 0.00063 0.00123
Cl7 -0.00072 0.00088 0.00233
Cl8 0.00933 -0.00528 0.00203
Ti1 -0.00088 0.00025 0.00050
Ti2 0.00052 -0.00005 0.00014
Ti3 0.00175 0.00107 -0.00219
Ti4 0.03146 0.00318 0.04139
Ti5 0.00045 0.00029 0.00057
Ti6 0.02548 0.03900 -0.00504
Ti7 0.00166 0.00033 -0.00086
Ti8 0.00171 0.00128 0.00019
V1 0.03320 -0.01206 -0.00983
V2 -0.00162 -0.00058 -0.00002
Nb1 -0.00234 -0.00127 0.00153
Nb2 0.00091 0.00149 -0.00016
Ta1 -0.00233 0.00005 -0.00038
Ta2 0.00282 -0.00022 0.00146

S31 moved by -0.01500 0.00025 0.00019; energy -94052.815354
P1 -0.00194 0.00089 0.00006
P2 0.00091 -0.00117 -0.00012
S1 -0.00146 -0.00025 -0.00264
S2 -0.00088 -0.00082 0.00154
S3 -0.00083 -0.00005 -0.00102
S4 0.00128 0.00001 0.00035
S5 0.00013 -0.00086 0.00017
S6 0.00172 0.00096 0.00032
S7 -0.00021 0.00093 0.00014
S8 0.00092 -0.00085 0.00063
S9 -0.00069 -0.00013 -0.00043
S10 -0.00069 -0.00004 0.00104
S11 0.00165 0.00142 0.00185
S12 -0.00048 0.00147 0.00198
S13 0.00150 0.00023 -0.00035
S14 -0.00027 0.00029 -0.00036
S15 0.00012 -0.00258 0.00043
S16 0.00018 -0.00086 -0.00092
S17 -0.00071 -0.00016 0.00016
S18 0.00012 0.00110 0.00130
S19 0.00215 0.00206 0.00127
S20 -0.00054 -0.00012 -0.00022
S21 0.00080 -0.00022 -0.00065
S22 -0.00056 0.00054 -0.00120
S23 -0.00344 -0.00501 -0.00610
S24 -0.00042 0.00093 0.00065
S25 -0.00219 -0.00187 -0.00096
S26 -0.00374 0.00521 0.00471
S27 -0.00019 0.00080 -0.00044
S28 -0.00027 0.00064 0.00067
S29 0.00144 -0.00076 0.00036
S30 0.00239 -0.00206 -0.00296
S31 0.11408 0.02827 0.02376
S32 0.00032 0.00195 -0.00040
Cl1 -0.00073 0.00036 -0.00367
Cl2 -0.00919 -0.00089 0.00709
Cl3 0.00063 -0.00146 0.00125
Cl4 0.00052 -0.00073 0.00053
Cl5 0.00036 -0.00201 0.00101
Cl6 0.00029 0.00081 0.00104
Cl7 -0.00043 -0.00119 -0.00025
Cl8 -0.00898 0.00613 -0.00177
Ti1 -0.00200 -0.00004 0.00045
Ti2 0.00104 0.00010 -0.00141
Ti3 -0.00020 0.00169 -0.00329
Ti4 -0.02824 0.00198 -0.04004
Ti5 -0.00064 0.00021 0.00001
Ti6 -0.03020 -0.04114 0.00647
Ti7 0.00219 -0.00114 -0.00048
Ti8 -0.00064 -0.00024 0.00121
V1 -0.03282 0.01280 0.01077
V2 -0.00164 -0.00077 -0.00014
Nb1 -0.00170 -0.00094 -0.00423
Nb2 0.00129 -0.00408 0.00111
Ta1 0.00118 0.00115 0.00051
Ta2 -0.00024 -0.00053 0.00111

S31 moved by 0.00502 0.01413 -0.00019; energy -94052.815167
P1 -0.00052 0.00287 0.00263
P2 0.00210 -0.00187 -0.00034
S1 0.00193 0.00064 0.00033
S2 -0.00077 -0.00075 0.00143
S3 -0.00044 -0.00009 -0.00093
S4 0.00137 -0.00047 0.00018
S5 -0.00168 -0.00095 0.00025
S6 0.00084 0.00068 0.00072
S7 -0.00080 0.00152 -0.00114
S8 -0.00013 -0.00107 0.00081
S9 -0.00127 -0.00060 -0.00069
S10 -0.00048 0.00010 0.00087
S11 0.00056 -0.00305 0.00031
S12 -0.00172 -0.00035 0.00124
S13 0.00118 -0.00019 0.00064
S14 -0.00035 0.00007 -0.00038
S15 -0.00030 -0.00138 -0.00088
S16 0.00001 -0.00139 -0.00218
S17 -0.00106 -0.00069 -0.00045
S18 -0.00037 0.00140 0.00163
S19 -0.00281 0.00694 0.00285
S20 -0.00123 0.00048 0.00022
S21 0.00081 0.00089 -0.00080
S22 -0.00028 0.00075 -0.00130
S23 0.00546 0.00593 0.00551
S24 -0.00054 0.00074 0.00074
S25 0.00297 0.00348 -0.00023
S26 -0.00053 -0.00017 0.00087
S27 -0.00007 0.00152 -0.00028
S28 -0.00012 -0.00038 0.00028
S29 -0.00096 -0.00075 0.00007
S30 -0.00105 0.00230 -0.00039
S31 -0.06474 -0.12351 -0.00576
S32 -0.00221 0.00385 0.00087
Cl1 -0.00123 -0.00130 -0.00243
Cl2 0.00874 -0.00659 -0.00462
Cl3 -0.00096 0.00386 -0.00620
Cl4 0.00014 -0.00060 0.00004
Cl5 0.00136 0.00863 -0.00220
Cl6 -0.00012 0.00114 0.00104
Cl7 -0.00094 0.00530 -0.00539
Cl8 -0.00456 -0.00002 0.00071
Ti1 -0.00112 0.00154 0.00001
Ti2 0.00093 0.00007 -0.00048
Ti3 0.00253 0.00039 0.00147
Ti4 0.01575 0.01759 0.02280
Ti5 0.00068 -0.00236 0.00158
Ti6 0.03760 0.07460 -0.01039
Ti7 0.00311 -0.00141 -0.00103
Ti8 0.00125 -0.00221 0.00310
V1 0.00322 0.00843 -0.00190
V2 -0.00158 -0.00106 0.00022
Nb1 -0.00211 -0.00019 -0.00104
Nb2 0.00359 -0.00152 0.00000
Ta1 -0.00146 0.00044 -0.00009
Ta2 0.00241 -0.00129 -0.00192

S31 moved by -0.00502 -0.01413 0.00019; energy -94052.815143
P1 -0.00198 -0.00234 0.00058
P2 0.00060 0.00233 -0.00130
S1 -0.00069 0.00033 -0.00193
S2 -0.00099 -0.00028 0.00146
S3 -0.00055 0.00022 -0.00096
S4 0.00096 0.00073 0.00046
S5 -0.00044 -0.00088 0.00007
S6 0.00236 0.00102 -0.00011
S7 -0.00019 0.00004 0.00110
S8 0.00165 0.00018 -0.00192
S9 -0.00024 -0.00043 -0.00086
S10 -0.00061 0.00015 0.00150
S11 -0.00075 0.00218 -0.00098
S12 0.00149 0.00009 0.00002
S13 0.00133 0.00046 -0.00103
S14 -0.00001 0.00011 -0.00067
S15 0.00011 -0.00385 0.00187
S16 0.00030 -0.00032 -0.00195
S17 -0.00057 -0.00035 0.00015
S18 0.00064 0.00076 0.00157
S19 0.00345 -0.00768 -0.00448
S20 0.00013 -0.00093 -0.00050
S21 0.00046 -0.00091 -0.00081
S22 -0.00119 0.00025 -0.00128
S23 -0.00567 -0.00476 -0.00961
S24 -0.00036 -0.00106 0.00091
S25 -0.00306 -0.00321 -0.00086
S26 0.00016 0.00178 0.00126
S27 0.00032 0.00018 -0.00037
S28 0.00008 0.00075 0.00014
S29 0.00137 -0.00089 0.00053
S30 0.00083 -0.00060 -0.00073
S31 0.06972 0.12816 0.00253
S32 0.00248 -0.00218 -0.00048
Cl1 -0.00008 0.00099 0.00052
Cl2 -0.00948 0.00574 0.00585
Cl3 0.00149 -0.00518 0.00946
Cl4 0.00044 -0.00058 0.00086
Cl5 -0.00090 -0.00840 0.00190
Cl6 0.00024 0.00032 0.00123
Cl7 0.00014 -0.00521 0.00790
Cl8 0.00494 0.00073 -0.00013
Ti1 -0.00161 -0.00129 0.00091
Ti2 0.00054 -0.00023 -0.00071
Ti3 -0.00094 0.00233 -0.00688
Ti4 -0.01259 -0.01291 -0.01945
Ti5 -0.00078 0.00283 -0.00091
Ti6 -0.04670 -0.08082 0.01324
Ti7 0.00064 0.00065 -0.00054
Ti8 -0.00004 0.00342 -0.00188
V1 -0.00144 -0.00907 0.00190
V2 -0.00169 -0.00031 -0.00038
Nb1 -0.00196 -0.00205 -0.00184
Nb2 -0.00138 -0.00125 0.00096
Ta1 0.00018 0.00076 0.00021
Ta2 -0.00012 0.00039 0.00440

S31 moved by 0.00506 0.00205 0.01397; energy -94052.815166
P1 -0.00032 0.00007 -0.00063
P2 0.00211 0.00151 0.00143
S1 0.00363 0.00123 0.00255
S2 -0.00142 -0.00040 0.00169
S3 -0.00058 0.00020 -0.00031
S4 0.00035 0.00078 0.00105
S5 -0.00212 -0.00102 0.00024
S6 0.00206 0.00094 0.00056
S7 -0.00062 -0.00003 0.00106
S8 -0.00164 0.00078 0.00232
S9 -0.00098 -0.00087 -0.00103
S10 -0.00049 -0.00029 0.00113
S11 -0.00336 0.00472 0.00654
S12 -0.00166 0.00043 0.00028
S13 0.00142 0.00034 0.00076
S14 -0.00048 0.00019 -0.00063
S15 0.00002 -0.00375 0.00215
S16 0.00010 -0.00079 -0.00120
S17 -0.00134 -0.00048 -0.00026
S18 0.00025 0.00100 0.00138
S19 0.00082 -0.00093 -0.00432
S20 -0.00029 -0.00042 -0.00062
S21 0.00057 0.00085 -0.00133
S22 -0.00157 0.00089 -0.00146
S23 0.00530 0.00818 0.00167
S24 -0.00060 -0.00034 0.00032
S25 0.00119 0.00116 -0.00063
S26 -0.00044 0.00048 0.00019
S27 0.00021 0.00078 -0.00039
S28 -0.00005 0.00018 -0.00044
S29 -0.00043 -0.00074 0.00032
S30 -0.00099 0.00127 0.00087
S31 -0.06447 -0.02528 -0.12122
S32 -0.00073 0.00197 -0.00058
Cl1 0.00046 -0.00074 0.00810
Cl2 -0.00570 0.00009 -0.00006
Cl3 0.00022 -0.00603 0.00839
Cl4 0.00025 -0.00065 0.00071
Cl5 -0.00060 -0.00177 -0.00140
Cl6 -0.00002 0.00033 0.00120
Cl7 -0.00080 -0.00634 0.00824
Cl8 0.00932 -0.00576 -0.00494
Ti1 -0.00061 0.00087 -0.00227
Ti2 0.00206 -0.00040 -0.00160
Ti3 0.00087 0.00328 -0.00636
Ti4 0.04301 0.00481 0.07713
Ti5 0.00028 0.00011 0.00181
Ti6 0.00982 0.02307 0.01236
Ti7 0.00212 -0.00027 -0.00052
Ti8 0.00179 0.00451 -0.00120
V1 0.00311 -0.00100 0.00891
V2 -0.00151 -0.00045 -0.00053
Nb1 0.00046 -0.00175 -0.00162
Nb2 0.00101 -0.00096 0.00125
Ta1 -0.00138 0.00037 -0.00018
Ta2 0.00238 -0.00396 0.00102

S31 moved by -0.00506 -0.00205 -0.01397; energy -94052.815144
P1 -0.00223 0.00049 0.00379
P2 0.00065 -0.00101 -0.00303
S1 -0.00230 -0.00036 -0.00403
S2 -0.00036 -0.00064 0.00115
S3 -0.00036 -0.00004 -0.00164
S4 0.00200 -0.00046 -0.00043
S5 0.00002 -0.00067 -0.00002
S6 0.00114 0.00076 0.00000
S7 -0.00031 0.00164 -0.00118
S8 0.00304 -0.00161 -0.00334
S9 -0.00055 -0.00019 -0.00067
S10 -0.00061 0.00039 0.00111
S11 0.00316 -0.00555 -0.00717
S12 0.00141 -0.00064 0.00100
S13 0.00112 -0.00011 -0.00096
S14 -0.00003 -0.00008 -0.00051
S15 -0.00010 -0.00141 -0.00116
S16 0.00019 -0.00092 -0.00288
S17 -0.00031 -0.00068 -0.00009
S18 -0.00002 0.00111 0.00182
S19 -0.00012 0.00015 0.00271
S20 -0.00074 -0.00002 0.00039
S21 0.00067 -0.00075 -0.00032
S22 0.00012 0.00006 -0.00112
S23 -0.00548 -0.00785 -0.00458
S24 -0.00031 0.00002 0.00132
S25 -0.00139 -0.00109 -0.00057
S26 0.00007 0.00113 0.00192
S27 0.00008 0.00085 -0.00023
S28 -0.00004 0.00020 0.00085
S29 0.00086 -0.00091 0.00040
S30 0.00074 0.00042 -0.00196
S31 0.06937 0.02311 0.12623
S32 0.00096 -0.00027 0.00094
Cl1 -0.00195 0.00045 -0.01021
Cl2 0.00484 -0.00023 0.00138
Cl3 0.00042 0.00478 -0.00472
Cl4 0.00037 -0.00058 0.00018
Cl5 0.00113 0.00221 0.00117
Cl6 0.00015 0.00112 0.00108
Cl7 -0.00022 0.00590 -0.00591
Cl8 -0.00875 0.00630 0.00491
Ti1 -0.00235 -0.00056 0.00323
Ti2 -0.00049 0.00046 0.00031
Ti3 0.00071 -0.00067 0.00096
Ti4 -0.04428 0.00108 -0.08037
Ti5 -0.00046 0.00040 -0.00120
Ti6 -0.01428 -0.02321 -0.01187
Ti7 0.00175 -0.00053 -0.00081
Ti8 -0.00080 -0.00336 0.00258
V1 -0.00132 0.00057 -0.00910
V2 -0.00175 -0.00091 0.00035
Nb1 -0.00448 -0.00051 -0.00123
Nb2 0.00114 -0.00176 -0.00029
Ta1 0.00020 0.00081 0.00033
Ta2 0.00011 0.00314 0.00144

S32 moved by 0.01500 -0.00025 -0.00019; energy -94052.815473
P1 -0.00068 0.00123 0.00191
P2 0.04146 -0.00808 0.04604
S1 0.00061 0.00060 -0.00088
S2 -0.00086 -0.00003 0.00161
S3 -0.00034 0.00007 -0.00109
S4 0.00115 0.00000 0.00046
S5 -0.00112 -0.00094 0.00011
S6 0.00202 0.00138 0.00054
S7 0.00005 0.00070 0.00091
S8 -0.00003 -0.00185 -0.00028
S9 -0.00085 -0.00043 -0.00082
S10 -0.00281 0.00258 0.00306
S11 0.00013 -0.00058 -0.00031
S12 0.01190 0.00320 -0.00551
S13 0.00136 0.00005 -0.00025
S14 0.00212 0.00152 0.00217
S15 0.00042 -0.00282 0.00070
S16 -0.00014 -0.00116 -0.00188
S17 -0.00097 -0.00040 -0.00008
S18 -0.00013 -0.00109 0.00094
S19 0.00095 -0.00067 -0.00156
S20 0.01357 -0.00553 0.01259
S21 0.00070 -0.00037 -0.00128
S22 -0.00067 0.00046 -0.00094
S23 -0.00008 0.00031 -0.00206
S24 -0.00181 -0.00172 -0.00299
S25 0.00023 -0.00086 -0.00266
S26 0.00049 0.00150 0.00015
S27 -0.00014 0.00151 0.00131
S28 -0.00043 0.00003 0.00043
S29 0.00367 -0.00092 0.00144
S30 -0.00040 0.00070 -0.00005
S31 0.00087 -0.00325 -0.00108
S32 -0.09882 0.00899 -0.04536
Cl1 -0.00069 -0.00015 -0.00114
Cl2 -0.00178 0.00028 0.00063
Cl3 -0.00107 0.00108 0.00269
Cl4 0.00021 -0.00074 0.00029
Cl5 0.00204 0.00196 0.00000
Cl6 -0.00051 0.00050 0.00084
Cl7 -0.00032 0.00003 0.00164
Cl8 0.00084 0.00091 0.00043
Ti1 -0.00141 0.00002 0.00052
Ti2 0.00091 -0.00375 -0.00022
Ti3 0.00086 0.00141 -0.00278
Ti4 0.00130 0.00264 0.00262
Ti5 -0.00227 -0.00097 0.00184
Ti6 -0.00259 -0.00014 0.00047
Ti7 0.02064 -0.00770 -0.01029
Ti8 -0.00010 0.00073 -0.00029
V1 0.01461 0.01301 -0.00060
V2 -0.00138 0.00003 0.00041
Nb1 -0.00180 -0.00181 -0.00164
Nb2 0.00165 -0.00264 0.00043
Ta1 -0.00136 0.00115 -0.00267
Ta2 0.00084 0.00000 0.00142

S32 moved by -0.01500 0.00025 0.00019; energy -94052.815464
P1 -0.00178 -0.00070 0.00129
P2 -0.03818 0.00889 -0.04845
S1 0.00064 0.00029 -0.00076
S2 -0.00096 -0.00100 0.00122
S3 -0.00055 0.00008 -0.00087
S4 0.00122 0.00035 0.00016
S5 -0.00100 -0.00076 0.00011
S6 0.00119 0.00032 -0.00001
S7 -0.00099 0.00083 -0.00079
S8 0.00142 0.00098 -0.00077
S9 -0.00062 -0.00066 -0.00084
S10 0.00178 -0.00268 -0.00097
S11 -0.00032 -0.00025 -0.00025
S12 -0.01227 -0.00357 0.00703
S13 0.00113 0.00019 -0.00002
S14 -0.00271 -0.00154 -0.00316
S15 -0.00025 -0.00260 0.00058
S16 0.00046 -0.00056 -0.00223
S17 -0.00062 -0.00072 -0.00027
S18 0.00045 0.00312 0.00223
S19 -0.00028 0.00002 -0.00017
S20 -0.01489 0.00538 -0.01315
S21 0.00054 0.00043 -0.00037
S22 -0.00079 0.00052 -0.00169
S23 0.00007 0.00065 -0.00136
S24 0.00084 0.00129 0.00465
S25 -0.00040 0.00092 0.00144
S26 -0.00084 0.00007 0.00197
S27 0.00043 0.00022 -0.00184
S28 0.00040 0.00035 -0.00003
S29 -0.00310 -0.00077 -0.00073
S30 0.00019 0.00101 -0.00106
S31 0.00136 0.00173 -0.00013
S32 0.10014 -0.00825 0.04597
Cl1 -0.00064 -0.00015 -0.00072
Cl2 0.00088 -0.00095 0.00064
Cl3 0.00169 -0.00237 0.00088
Cl4 0.00058 -0.00057 0.00034
Cl5 -0.00154 -0.00134 -0.00033
Cl6 0.00060 0.00101 0.00148
Cl7 -0.00057 0.00010 0.00109
Cl8 -0.00041 -0.00028 -0.00024
Ti1 -0.00149 0.00022 0.00043
Ti2 0.00071 0.00401 -0.00108
Ti3 0.00086 0.00148 -0.00286
Ti4 0.00102 0.00234 0.00009
Ti5 0.00204 0.00145 -0.00119
Ti6 -0.00305 -0.00031 0.00051
Ti7 -0.01824 0.00786 0.00968
Ti8 0.00076 0.00054 0.00147
V1 -0.01268 -0.01400 0.00050
V2 -0.00183 -0.00143 -0.00069
Nb1 -0.00226 -0.00046 -0.00121
Nb2 0.00043 0.00000 0.00053
Ta1 0.00005 0.00006 0.00280
Ta2 0.00144 -0.00085 0.00108

S32 moved by 0.00502 0.01413 -0.00019; energy -94052.815534
P1 -0.00089 0.00002 0.00246
P2 0.01325 0.02138 0.01011
S1 0.00074 0.00047 -0.00090
S2 -0.00111 -0.00051 0.00113
S3 -0.00042 0.00000 -0.00145
S4 0.00109 0.00029 0.00044
S5 -0.00128 -0.00092 0.00011
S6 0.00169 0.00067 0.00023
S7 -0.00066 0.00037 0.00000
S8 0.00053 0.00019 -0.00217
S9 -0.00074 -0.00055 -0.00090
S10 -0.00052 -0.00096 0.00148
S11 -0.00032 -0.00007 -0.00016
S12 0.00918 0.00116 -0.00409
S13 0.00114 0.00023 -0.00010
S14 -0.00153 -0.00072 -0.00172
S15 0.00002 -0.00318 0.00049
S16 -0.00018 -0.00077 -0.00303
S17 -0.00114 -0.00059 -0.00005
S18 -0.00629 0.00662 0.00427
S19 0.00027 0.00012 -0.00058
S20 -0.00634 -0.00158 -0.00075
S21 0.00056 0.00029 -0.00069
S22 -0.00412 0.00295 -0.00162
S23 -0.00011 0.00089 -0.00148
S24 -0.00555 0.00316 -0.01822
S25 0.00042 0.00010 -0.00070
S26 -0.00038 0.00044 -0.00074
S27 -0.00093 0.00006 -0.00040
S28 -0.00090 -0.00054 0.00073
S29 -0.00034 -0.00109 0.00050
S30 -0.00008 0.00089 0.00025
S31 0.00014 0.00182 0.00028
S32 -0.02529 -0.08713 0.00816
Cl1 -0.00073 -0.00007 -0.00063
Cl2 -0.00058 0.00204 0.00024
Cl3 0.00044 -0.00068 0.00161
Cl4 0.00025 -0.00088 0.00007
Cl5 0.00239 0.00269 -0.00025
Cl6 0.00063 0.00084 0.00330
Cl7 -0.00097 0.00022 0.00135
Cl8 0.00111 0.00171 0.00269
Ti1 -0.00135 -0.00015 0.00055
Ti2 0.00229 0.00156 -0.00031
Ti3 0.00129 0.00179 -0.00316
Ti4 0.00193 0.00159 -0.00016
Ti5 0.00035 0.00055 0.00002
Ti6 -0.00248 -0.00284 0.00072
Ti7 0.00659 0.01664 -0.00039
Ti8 0.00038 0.00089 0.00020
V1 0.01718 0.02997 0.00034
V2 -0.00050 0.00146 0.00105
Nb1 -0.00149 -0.00123 -0.00114
Nb2 0.00334 -0.00044 0.00248
Ta1 -0.00144 0.00167 -0.00074
Ta2 0.00152 -0.00089 0.00116

S32 moved by -0.00502 -0.01413 0.00019; energy -94052.815496
P1 -0.00160 0.00050 0.00075
P2 -0.01030 -0.02101 -0.01097
S1 0.00051 0.00042 -0.00076
S2 -0.00068 -0.00051 0.00174
S3 -0.00053 0.00019 -0.00053
S4 0.00131 0.00002 0.00019
S5 -0.00085 -0.00076 0.00010
S6 0.00154 0.00104 0.00035
S7 -0.00031 0.00118 0.00012
S8 0.00097 -0.00103 0.00106
S9 -0.00072 -0.00055 -0.00075
S10 -0.00056 0.00107 0.00081
S11 0.00013 -0.00078 -0.00038
S12 -0.00946 -0.00148 0.00540
S13 0.00134 -0.00001 -0.00016
S14 0.00108 0.00086 0.00071
S15 0.00016 -0.00225 0.00080
S16 0.00050 -0.00094 -0.00109
S17 -0.00045 -0.00052 -0.00033
S18 0.00638 -0.00433 -0.00103
S19 0.00040 -0.00077 -0.00119
S20 0.00549 0.00106 0.00053
S21 0.00066 -0.00024 -0.00099
S22 0.00253 -0.00181 -0.00096
S23 0.00009 0.00007 -0.00193
S24 0.00466 -0.00346 0.01964
S25 -0.00062 -0.00007 -0.00044
S26 0.00004 0.00117 0.00283
S27 0.00117 0.00163 -0.00009
S28 0.00088 0.00092 -0.00033
S29 0.00074 -0.00058 0.00020
S30 -0.00013 0.00084 -0.00133
S31 0.00209 -0.00335 -0.00150
S32 0.02662 0.09127 -0.00879
Cl1 -0.00061 -0.00021 -0.00122
Cl2 -0.00032 -0.00276 0.00105
Cl3 0.00018 -0.00058 0.00201
Cl4 0.00052 -0.00042 0.00055
Cl5 -0.00184 -0.00203 -0.00007
Cl6 -0.00058 0.00066 -0.00103
Cl7 0.00008 -0.00010 0.00138
Cl8 -0.00071 -0.00111 -0.00252
Ti1 -0.00155 0.00039 0.00039
Ti2 -0.00075 -0.00158 -0.00095
Ti3 0.00039 0.00110 -0.00249
Ti4 0.00037 0.00338 0.00287
Ti5 -0.00057 -0.00007 0.00062
Ti6 -0.00317 0.00239 0.00027
Ti7 -0.00280 -0.01733 -0.00111
Ti8 0.00028 0.00037 0.00097
V1 -0.01647 -0.03334 -0.00026
V2 -0.00269 -0.00285 -0.00131
Nb1 -0.00258 -0.00106 -0.00172
Nb2 -0.00114 -0.00231 -0.00149
Ta1 0.00017 -0.00044 0.00091
Ta2 0.00078 0.00007 0.00136

S32 moved by 0.00506 0.00205 0.01397; energy -94052.814840
P1 -0.00053 0.00241 0.00120
P2 0.05643 -0.00275 0.12493
S1 0.00033 0.00030 -0.00085
S2 -0.00090 -0.00072 0.00179
S3 -0.00069 0.00012 -0.00057
S4 0.00107 -0.00029 0.00092
S5 -0.00117 -0.00076 0.00023
S6 0.00171 0.00038 0.00092
S7 0.00084 0.00120 0.00278
S8 -0.00090 -0.00521 0.00124
S9 -0.00067 -0.00069 -0.00068
S10 -0.00612 0.00326 0.00749
S11 -0.00021 -0.00057 0.00015
S12 -0.00485 -0.00054 -0.00008
S13 0.00114 -0.00002 0.00003
S14 -0.00141 -0.00027 0.00267
S15 -0.00070 -0.00232 0.00183
S16 0.00026 -0.00182 -0.00060
S17 -0.00001 -0.00052 -0.00049
S18 -0.00071 0.00388 -0.00109
S19 0.00208 -0.00164 -0.00073
S20 0.01850 -0.01053 0.00256
S21 0.00022 0.00003 -0.00075
S22 -0.00344 0.00261 -0.00369
S23 -0.00026 0.00029 -0.00197
S24 -0.00184 -0.01536 0.00480
S25 -0.00170 0.00073 -0.00043
S26 -0.00030 0.00041 0.00046
S27 -0.00240 0.00051 -0.00133
S28 0.00058 -0.00083 0.00075
S29 0.00075 -0.00086 -0.00024
S30 0.00027 -0.00022 -0.00005
S31 0.00140 -0.00066 -0.00160
S32 -0.07458 0.01057 -0.16950
Cl1 -0.00076 0.00001 -0.00061
Cl2 -0.00064 -0.00065 -0.00086
Cl3 -0.00019 0.00053 0.00254
Cl4 0.00030 -0.00077 0.00104
Cl5 0.00108 0.00140 -0.00055
Cl6 0.00059 0.00201 0.00815
Cl7 -0.00061 0.00009 0.00135
Cl8 0.00086 0.00323 0.00047
Ti1 -0.00112 0.00034 -0.00018
Ti2 0.00114 0.00187 -0.00231
Ti3 0.00315 -0.00015 -0.00645
Ti4 0.00213 0.00156 0.00162
Ti5 -0.00438 -0.00111 0.00256
Ti6 -0.00348 -0.00033 0.00197
Ti7 0.01411 -0.00583 0.01129
Ti8 0.00037 -0.00024 -0.00088
V1 0.00768 0.01043 0.00979
V2 -0.00181 -0.00009 -0.00286
Nb1 -0.00174 0.00000 -0.00298
Nb2 0.00068 0.00653 0.00579
Ta1 -0.00026 0.00115 0.00097
Ta2 0.00077 -0.00014 -0.00005

S32 moved by -0.00506 -0.00205 -0.01397; energy -94052.814779
P1 -0.00194 -0.00187 0.00204
P2 -0.05755 0.00551 -0.13668
S1 0.00092 0.00058 -0.00080
S2 -0.00089 -0.00029 0.00108
S3 -0.00026 0.00005 -0.00143
S4 0.00133 0.00059 -0.00029
S5 -0.00096 -0.00092 -0.00001
S6 0.00151 0.00134 -0.00034
S7 -0.00176 0.00033 -0.00263
S8 0.00238 0.00428 -0.00234
S9 -0.00080 -0.00040 -0.00098
S10 0.00497 -0.00299 -0.00496
S11 0.00001 -0.00027 -0.00070
S12 0.00484 0.00029 0.00121
S13 0.00135 0.00025 -0.00029
S14 0.00092 0.00044 -0.00360
S15 0.00089 -0.00310 -0.00056
S16 0.00005 0.00010 -0.00352
S17 -0.00160 -0.00059 0.00012
S18 0.00097 -0.00173 0.00424
S19 -0.00146 0.00104 -0.00104
S20 -0.02002 0.01030 -0.00307
S21 0.00101 0.00003 -0.00093
S22 0.00197 -0.00156 0.00111
S23 0.00024 0.00068 -0.00144
S24 0.00086 0.01514 -0.00329
S25 0.00155 -0.00067 -0.00070
S26 -0.00004 0.00122 0.00165
S27 0.00262 0.00119 0.00082
S28 -0.00061 0.00123 -0.00036
S29 -0.00039 -0.00083 0.00095
S30 -0.00048 0.00195 -0.00106
S31 0.00081 -0.00082 0.00043
S32 0.07931 -0.01166 0.17967
Cl1 -0.00058 -0.00029 -0.00123
Cl2 -0.00027 -0.00001 0.00215
Cl3 0.00080 -0.00181 0.00104
Cl4 0.00047 -0.00054 -0.00043
Cl5 -0.00064 -0.00083 0.00023
Cl6 -0.00054 -0.00055 -0.00596
Cl7 -0.00027 0.00003 0.00137
Cl8 -0.00045 -0.00260 -0.00030
Ti1 -0.00178 -0.00010 0.00113
Ti2 0.00038 -0.00195 0.00112
Ti3 -0.00147 0.00304 0.00085
Ti4 0.00017 0.00341 0.00106
Ti5 0.00429 0.00166 -0.00194
Ti6 -0.00216 -0.00014 -0.00102
Ti7 -0.01045 0.00524 -0.01228
Ti8 0.00029 0.00150 0.00206
V1 -0.00584 -0.01128 -0.00989
V2 -0.00138 -0.00130 0.00262
Nb1 -0.00233 -0.00232 0.00013
Nb2 0.00152 -0.00945 -0.00489
Ta1 -0.00099 0.00010 -0.00082
Ta2 0.00154 -0.00069 0.00260

Cl1 moved by 0.01500 -0.00025 -0.00019; energy -94052.815682
P1 -0.00197 0.00001 0.00137
P2 0.00166 0.00038 -0.00078
S1 -0.00004 0.00056 -0.00181
S2 0.00158 -0.00325 -0.00088
S3 0.01034 0.00389 -0.00556
S4 0.00121 0.00020 0.00042
S5 -0.00078 -0.00093 0.00026
S6 0.00259 0.00210 0.00114
S7 -0.00260 -0.00014 0.00129
S8 0.00258 -0.00021 0.00106
S9 -0.00128 -0.00175 -0.00076
S10 -0.00058 0.00026 0.00102
S11 0.01150 -0.00517 0.00311
S12 0.00029 -0.00035 0.00033
S13 0.00137 0.00015 -0.00044
S14 -0.00021 -0.00025 -0.00054
S15 -0.00155 -0.00116 0.00100
S16 0.00248 0.00109 -0.00226
S17 -0.00079 -0.00061 -0.00005
S18 0.00009 0.00108 0.00163
S19 0.00025 -0.00053 -0.00056
S20 -0.00057 -0.00019 -0.00008
S21 0.00053 -0.00009 -0.00061
S22 -0.00067 0.00044 -0.00131
S23 -0.00125 0.00149 -0.00350
S24 -0.00048 -0.00032 0.00080
S25 -0.00006 0.00018 -0.00055
S26 -0.00014 0.00053 0.00117
S27 -0.00002 0.00107 -0.00032
S28 0.00017 0.00004 0.00005
S29 0.00016 -0.00062 0.00019
S30 -0.00029 0.00079 -0.00078
S31 0.00110 -0.00130 0.00058
S32 0.00014 0.00075 0.00010
Cl1 -0.07059 -0.01487 -0.01603
Cl2 -0.00038 -0.00031 0.00063
Cl3 0.00438 0.00356 0.00463
Cl4 0.00043 -0.00055 0.00040
Cl5 0.00018 0.00036 -0.00022
Cl6 -0.00078 -0.00208 0.00066
Cl7 -0.00060 -0.00003 0.00113
Cl8 -0.00043 -0.00032 -0.00357
Ti1 0.00756 -0.00247 -0.00053
Ti2 -0.00166 0.00084 -0.00164
Ti3 0.01878 0.01821 -0.00824
Ti4 0.01743 0.00235 0.02408
Ti5 -0.00005 0.00013 0.00022
Ti6 -0.00225 0.00020 0.00104
Ti7 0.00183 -0.00034 -0.00074
Ti8 0.00116 0.00074 0.00101
V1 0.00155 -0.00033 0.00011
V2 -0.00110 -0.00032 0.00008
Nb1 -0.00369 -0.00233 0.00027
Nb2 0.00100 -0.00113 0.00043
Ta1 0.00008 -0.00023 0.00114
Ta2 0.00241 0.00076 0.00032

Cl1 moved by -0.01500 0.00025 0.00019; energy -94052.815705
P1 -0.00054 0.00054 0.00182
P2 0.00104 0.00008 -0.00084
S1 0.00124 0.00044 0.00028
S2 -0.00343 0.00232 0.00390
S3 -0.01117 -0.00361 0.00353
S4 0.00110 0.00003 0.00023
S5 -0.00132 -0.00087 0.00006
S6 0.00054 -0.00041 -0.00052
S7 0.00155 0.00171 -0.00126
S8 -0.00106 -0.00071 -0.00228
S9 -0.00026 0.00081 -0.00079
S10 -0.00049 0.00014 0.00148
S11 -0.01147 0.00420 -0.00364
S12 -0.00053 0.00007 0.00089
S13 0.00114 0.00013 0.00006
S14 0.00000 0.00054 -0.00043
S15 0.00147 -0.00419 0.00012
S16 -0.00224 -0.00286 -0.00185
S17 -0.00085 -0.00044 -0.00024
S18 0.00019 0.00113 0.00156
S19 0.00039 -0.00019 -0.00110
S20 -0.00053 -0.00025 -0.00025
S21 0.00073 0.00007 -0.00098
S22 -0.00079 0.00062 -0.00126
S23 0.00121 -0.00050 -0.00002
S24 -0.00042 0.00000 0.00084
S25 -0.00015 -0.00002 -0.00056
S26 -0.00022 0.00107 0.00095
S27 0.00019 0.00067 -0.00029
S28 -0.00020 0.00033 0.00037
S29 0.00029 -0.00099 0.00043
S30 0.00009 0.00091 -0.00032
S31 0.00085 -0.00020 -0.00194
S32 0.00024 0.00083 0.00025
Cl1 0.06859 0.01446 0.01400
Cl2 -0.00052 -0.00033 0.00067
Cl3 -0.00378 -0.00477 -0.00104
Cl4 0.00021 -0.00068 0.00040
Cl5 0.00035 0.00013 -0.00016
Cl6 0.00088 0.00352 0.00156
Cl7 -0.00027 0.00005 0.00143
Cl8 0.00083 0.00103 0.00387
Ti1 -0.00960 0.00221 0.00101
Ti2 0.00305 -0.00126 0.00053
Ti3 -0.01717 -0.01499 0.00258
Ti4 -0.01501 0.00258 -0.02069
Ti5 0.00001 0.00031 0.00038
Ti6 -0.00326 -0.00065 0.00000
Ti7 0.00182 -0.00041 -0.00108
Ti8 -0.00008 0.00046 0.00027
V1 0.00021 -0.00031 -0.00023
V2 -0.00215 -0.00101 -0.00025
Nb1 -0.00034 0.00012 -0.00318
Nb2 0.00118 -0.00165 0.00054
Ta1 -0.00135 0.00140 -0.00105
Ta2 -0.00013 -0.00164 0.00216

Cl1 moved by 0.00502 0.01413 -0.00019; energy -94052.815560
P1 -0.00131 0.00010 0.00084
P2 0.00171 -0.00048 -0.00162
S1 -0.00059 -0.00006 0.00094
S2 -0.00114 -0.00118 0.00142
S3 0.00665 0.00082 -0.00448
S4 0.00075 -0.00002 0.00047
S5 -0.00194 -0.00118 0.00096
S6 0.00133 0.00100 0.00065
S7 -0.00115 0.00367 -0.00626
S8 0.00172 -0.00077 0.00015
S9 -0.00521 0.00601 0.00011
S10 -0.00001 0.00006 0.00103
S11 -0.00280 0.00031 -0.00062
S12 0.00021 -0.00031 0.00043
S13 -0.00011 0.00170 0.00059
S14 -0.00073 0.00006 -0.00030
S15 0.00132 0.00404 -0.00248
S16 0.00291 0.00176 -0.00202
S17 -0.00077 -0.00019 -0.00070
S18 0.00024 0.00117 0.00145
S19 -0.00009 -0.00002 -0.00117
S20 -0.00072 0.00022 -0.00010
S21 0.00076 0.00027 -0.00090
S22 -0.00092 0.00069 -0.00121
S23 -0.00159 0.00479 -0.00847
S24 -0.00059 0.00005 0.00104
S25 -0.00008 -0.00016 -0.00035
S26 -0.00059 0.00091 0.00115
S27 0.00030 0.00035 -0.00076
S28 -0.00018 0.00063 0.00012
S29 0.00025 -0.00100 0.00003
S30 -0.00005 0.00099 -0.00056
S31 0.00064 -0.00190 -0.00063
S32 0.00017 0.00086 0.00027
Cl1 -0.03953 -0.07841 0.00280
Cl2 -0.00032 -0.00059 0.00061
Cl3 0.00725 0.00424 0.00809
Cl4 -0.00061 0.00001 0.00092
Cl5 0.00031 0.00055 -0.00097
Cl6 -0.00146 0.00446 0.00194
Cl7 -0.00054 0.00082 -0.00006
Cl8 0.00062 0.00016 0.00088
Ti1 0.00691 0.00396 -0.00383
Ti2 -0.00111 0.00068 -0.00102
Ti3 0.01935 0.03676 -0.00723
Ti4 0.00731 0.00961 0.00846
Ti5 0.00010 0.00010 0.00084
Ti6 -0.00236 0.00013 0.00282
Ti7 0.00182 -0.00063 -0.00079
Ti8 0.00244 -0.00139 0.00398
V1 0.00086 -0.00003 -0.00021
V2 -0.00150 -0.00210 -0.00007
Nb1 -0.00212 -0.00040 -0.00157
Nb2 0.00144 -0.00222 0.00070
Ta1 0.00005 0.00346 0.00129
Ta2 0.00274 -0.00236 0.00333

Cl1 moved by -0.00502 -0.01413 0.00019; energy -94052.815587
P1 -0.00122 0.00041 0.00234
P2 0.00100 0.00095 -0.00001
S1 0.00180 0.00105 -0.00252
S2 -0.00059 0.00015 0.00151
S3 -0.00766 -0.00068 0.00261
S4 0.00157 0.00025 0.00017
S5 -0.00015 -0.00064 -0.00064
S6 0.00191 0.00072 -0.00001
S7 0.00011 -0.00203 0.00613
S8 -0.00015 -0.00012 -0.00130
S9 0.00384 -0.00724 -0.00172
S10 -0.00105 0.00030 0.00144
S11 0.00248 -0.00104 -0.00007
S12 -0.00046 0.00002 0.00080
S13 0.00266 -0.00147 -0.00100
S14 0.00047 0.00021 -0.00068
S15 -0.00143 -0.00915 0.00341
S16 -0.00273 -0.00355 -0.00209
S17 -0.00087 -0.00086 0.00042
S18 0.00004 0.00104 0.00174
S19 0.00073 -0.00070 -0.00049
S20 -0.00039 -0.00066 -0.00023
S21 0.00050 -0.00030 -0.00069
S22 -0.00054 0.00036 -0.00136
S23 0.00158 -0.00388 0.00514
S24 -0.00032 -0.00037 0.00061
S25 -0.00013 0.00033 -0.00076
S26 0.00023 0.00069 0.00096
S27 -0.00013 0.00137 0.00011
S28 0.00013 -0.00024 0.00031
S29 0.00020 -0.00061 0.00058
S30 -0.00014 0.00071 -0.00054
S31 0.00122 0.00038 -0.00073
S32 0.00020 0.00073 0.00007
Cl1 0.03672 0.07521 -0.00380
Cl2 -0.00058 -0.00003 0.00070
Cl3 -0.00653 -0.00546 -0.00445
Cl4 0.00121 -0.00121 -0.00006
Cl5 0.00024 -0.00007 0.00058
Cl6 0.00153 -0.00295 0.00032
Cl7 -0.00033 -0.00081 0.00258
Cl8 -0.00023 0.00054 -0.00060
Ti1 -0.00961 -0.00389 0.00471
Ti2 0.00249 -0.00103 -0.00014
Ti3 -0.01625 -0.03085 0.00102
Ti4 -0.00482 -0.00475 -0.00580
Ti5 -0.00012 0.00034 -0.00024
Ti6 -0.00313 -0.00060 -0.00177
Ti7 0.00185 -0.00012 -0.00096
Ti8 -0.00123 0.00257 -0.00258
V1 0.00090 -0.00060 0.00011
V2 -0.00175 0.00075 -0.00010
Nb1 -0.00194 -0.00186 -0.00135
Nb2 0.00073 -0.00056 0.00027
Ta1 -0.00133 -0.00229 -0.00119
Ta2 -0.00049 0.00146 -0.00087

Cl1 moved by 0.00506 0.00205 0.01397; energy -94052.815514
P1 -0.00153 -0.00050 0.00116
P2 0.00152 -0.00091 -0.00145
S1 -0.00373 0.00213 0.00499
S2 -0.00155 -0.00081 0.00109
S3 -0.00392 -0.00042 -0.00029
S4 0.00074 0.00022 -0.00001
S5 -0.00236 0.00007 0.00165
S6 0.00137 0.00143 0.00035
S7 -0.00221 -0.00485 0.00504
S8 0.00300 0.00011 0.00185
S9 -0.00237 0.00143 -0.00198
S10 -0.00085 0.00019 0.00113
S11 0.00769 -0.00455 0.00018
S12 -0.00043 -0.00005 0.00118
S13 0.00016 0.00105 -0.00063
S14 -0.00025 0.00014 -0.00039
S15 -0.00027 -0.00364 -0.00002
S16 0.00143 -0.00003 -0.00245
S17 -0.00085 -0.00039 -0.00046
S18 0.00012 0.00090 0.00166
S19 0.00062 -0.00100 -0.00136
S20 -0.00064 -0.00008 0.00012
S21 0.00063 -0.00035 -0.00087
S22 -0.00092 0.00056 -0.00113
S23 -0.00024 -0.00571 0.00127
S24 -0.00048 0.00002 0.00085
S25 -0.00008 -0.00038 -0.00013
S26 0.00064 0.00043 0.00070
S27 -0.00031 0.00065 0.00021
S28 0.00018 0.00015 0.00005
S29 0.00039 -0.00093 0.00055
S30 -0.00124 0.00118 -0.00059
S31 0.00362 -0.00332 0.00836
S32 -0.00003 0.00118 0.00051
Cl1 -0.04214 -0.00822 -0.08299
Cl2 -0.00155 0.00024 0.00138
Cl3 0.00689 0.00621 0.00411
Cl4 0.00053 -0.00067 0.00007
Cl5 0.00026 -0.00041 0.00024
Cl6 0.00024 0.00099 0.00053
Cl7 -0.00061 -0.00126 0.00265
Cl8 -0.00216 0.00309 0.00644
Ti1 0.00929 -0.00488 0.00460
Ti2 0.00113 -0.00020 -0.00010
Ti3 0.00681 0.00997 0.00294
Ti4 0.02013 0.00473 0.04088
Ti5 0.00018 0.00070 0.00006
Ti6 -0.00049 0.00370 -0.00203
Ti7 0.00245 -0.00029 -0.00139
Ti8 0.00074 0.00304 0.00021
V1 0.00076 -0.00069 -0.00174
V2 -0.00148 -0.00078 0.00026
Nb1 -0.00315 -0.00164 0.00023
Nb2 0.00107 -0.00138 0.00025
Ta1 0.00087 0.00251 -0.00216
Ta2 0.00242 0.00130 0.00434

Cl1 moved by -0.00506 -0.00205 -0.01397; energy -94052.815567
P1 -0.00099 0.00103 0.00199
P2 0.00120 0.00135 -0.00019
S1 0.00509 -0.00124 -0.00676
S2 -0.00020 -0.00023 0.00180
S3 0.00278 0.00052 -0.00156
S4 0.00158 0.00003 0.00064
S5 0.00028 -0.00190 -0.00138
S6 0.00185 0.00029 0.00028
S7 0.00127 0.00652 -0.00515
S8 -0.00157 -0.00100 -0.00305
S9 0.00085 -0.00242 0.00043
S10 -0.00023 0.00010 0.00127
S11 -0.00783 0.00368 -0.00084
S12 0.00019 -0.00020 0.00008
S13 0.00237 -0.00077 0.00024
S14 -0.00007 0.00008 -0.00063
S15 0.00016 -0.00171 0.00110
S16 -0.00112 -0.00169 -0.00163
S17 -0.00079 -0.00066 0.00018
S18 0.00014 0.00127 0.00154
S19 0.00003 0.00027 -0.00029
S20 -0.00047 -0.00036 -0.00041
S21 0.00064 0.00032 -0.00071
S22 -0.00055 0.00046 -0.00145
S23 0.00017 0.00658 -0.00476
S24 -0.00042 -0.00033 0.00079
S25 -0.00013 0.00054 -0.00099
S26 -0.00099 0.00117 0.00142
S27 0.00052 0.00108 -0.00086
S28 -0.00021 0.00023 0.00036
S29 0.00005 -0.00068 0.00006
S30 0.00102 0.00052 -0.00050
S31 -0.00155 0.00180 -0.00944
S32 0.00036 0.00044 -0.00015
Cl1 0.03903 0.00821 0.07765
Cl2 0.00064 -0.00087 -0.00007
Cl3 -0.00613 -0.00730 -0.00050
Cl4 0.00008 -0.00054 0.00079
Cl5 0.00028 0.00086 -0.00062
Cl6 -0.00014 0.00043 0.00171
Cl7 -0.00025 0.00125 -0.00009
Cl8 0.00247 -0.00233 -0.00600
Ti1 -0.01194 0.00504 -0.00391
Ti2 0.00035 -0.00005 -0.00109
Ti3 -0.00530 -0.00724 -0.00839
Ti4 -0.01607 0.00008 -0.03450
Ti5 -0.00021 -0.00026 0.00054
Ti6 -0.00498 -0.00404 0.00304
Ti7 0.00127 -0.00047 -0.00026
Ti8 0.00039 -0.00182 0.00108
V1 0.00102 0.00003 0.00158
V2 -0.00178 -0.00057 -0.00042
Nb1 -0.00091 -0.00062 -0.00312
Nb2 0.00111 -0.00137 0.00071
Ta1 -0.00216 -0.00137 0.00222
Ta2 -0.00017 -0.00219 -0.00187

Cl2 moved by 0.01500 -0.00025 -0.00019; energy -94052.815537
P1 0.00398 0.00011 0.00901
P2 0.00138 0.00023 -0.00066
S1 0.00117 -0.00102 -0.00213
S2 -0.00109 -0.00056 0.00142
S3 -0.00046 -0.00017 -0.00108
S4 0.00012 0.00103 -0.00013
S5 0.00160 -0.00099 -0.00010
S6 0.00151 0.00096 0.00030
S7 -0.00064 0.00032 -0.00015
S8 0.00144 -0.00008 0.00004
S9 -0.00061 -0.00037 -0.00116
S10 -0.00052 0.00024 0.00119
S11 0.00041 -0.00099 -0.00122
S12 -0.00108 -0.00237 0.00036
S13 0.00109 0.00026 -0.00043
S14 -0.00011 0.00004 -0.00053
S15 -0.00025 -0.00261 0.00044
S16 0.00009 -0.00030 -0.00123
S17 -0.00051 -0.00045 -0.00019
S18 0.00256 0.00352 0.00186
S19 0.00372 -0.00323 -0.00281
S20 -0.00027 0.00000 0.00002
S21 0.00064 -0.00050 -0.00099
S22 -0.00169 0.00051 -0.00130
S23 -0.00027 0.00181 -0.00584
S24 -0.00051 -0.00027 0.00066
S25 0.00003 0.00004 -0.00025
S26 0.00275 0.00131 0.00313
S27 0.00031 0.00043 -0.00013
S28 0.00046 0.00040 0.00014
S29 0.00013 -0.00085 0.00024
S30 -0.00246 0.00151 -0.00050
S31 0.01017 0.00563 -0.01009
S32 -0.00116 0.00108 0.00045
Cl1 -0.00059 -0.00006 -0.00218
Cl2 -0.08980 0.00149 0.02119
Cl3 0.00013 0.00015 0.00060
Cl4 -0.00056 0.00003 -0.00029
Cl5 -0.00022 -0.00208 0.00100
Cl6 -0.00004 0.00079 0.00100
Cl7 0.00199 -0.00063 0.00346
Cl8 -0.00238 -0.00012 0.00247
Ti1 -0.00151 -0.00018 0.00229
Ti2 0.00107 -0.00043 0.00039
Ti3 0.00108 0.00122 -0.00172
Ti4 0.00481 0.00053 0.00641
Ti5 -0.00037 0.00121 0.00001
Ti6 0.04533 -0.02180 -0.01723
Ti7 0.00213 -0.00066 -0.00130
Ti8 0.00157 0.00098 -0.00061
V1 0.02000 0.01699 -0.00510
V2 -0.00141 -0.00037 0.00039
Nb1 -0.00181 -0.00190 -0.00185
Nb2 -0.00125 -0.00196 -0.00028
Ta1 -0.00080 0.00226 -0.00047
Ta2 0.00072 -0.00015 0.00343

Cl2 moved by -0.01500 0.00025 0.00019; energy -94052.815565
P1 -0.00651 0.00049 -0.00565
P2 0.00131 0.00023 -0.00099
S1 0.00001 0.00207 0.00062
S2 -0.00066 -0.00047 0.00151
S3 -0.00057 0.00032 -0.00079
S4 0.00218 -0.00080 0.00078
S5 -0.00378 -0.00081 0.00045
S6 0.00171 0.00076 0.00034
S7 -0.00037 0.00126 0.00015
S8 0.00013 -0.00084 -0.00121
S9 -0.00090 -0.00063 -0.00039
S10 -0.00055 0.00015 0.00128
S11 -0.00061 0.00016 0.00056
S12 0.00085 0.00205 0.00086
S13 0.00144 0.00003 0.00004
S14 -0.00013 0.00023 -0.00044
S15 0.00016 -0.00266 0.00061
S16 0.00022 -0.00143 -0.00296
S17 -0.00112 -0.00061 -0.00008
S18 -0.00234 -0.00138 0.00133
S19 -0.00304 0.00247 0.00115
S20 -0.00086 -0.00044 -0.00034
S21 0.00064 0.00047 -0.00059
S22 0.00026 0.00054 -0.00126
S23 0.00016 -0.00078 0.00231
S24 -0.00039 -0.00005 0.00099
S25 -0.00023 0.00014 -0.00087
S26 -0.00314 0.00025 -0.00108
S27 -0.00012 0.00132 -0.00050
S28 -0.00050 -0.00002 0.00027
S29 0.00032 -0.00075 0.00038
S30 0.00227 0.00020 -0.00060
S31 -0.00801 -0.00691 0.00860
S32 0.00150 0.00048 -0.00010
Cl1 -0.00070 -0.00028 0.00025
Cl2 0.08606 -0.00114 -0.01838
Cl3 0.00045 -0.00142 0.00288
Cl4 0.00118 -0.00123 0.00108
Cl5 0.00071 0.00255 -0.00133
Cl6 0.00012 0.00067 0.00125
Cl7 -0.00276 0.00067 -0.00091
Cl8 0.00273 0.00077 -0.00205
Ti1 -0.00121 0.00043 -0.00141
Ti2 0.00026 0.00008 -0.00152
Ti3 0.00058 0.00152 -0.00374
Ti4 -0.00218 0.00437 -0.00353
Ti5 0.00033 -0.00077 0.00060
Ti6 -0.04822 0.01959 0.01679
Ti7 0.00152 -0.00007 -0.00049
Ti8 -0.00046 0.00020 0.00191
V1 -0.01802 -0.01697 0.00486
V2 -0.00183 -0.00100 -0.00055
Nb1 -0.00231 -0.00032 -0.00102
Nb2 0.00345 -0.00080 0.00124
Ta1 -0.00049 -0.00117 0.00057
Ta2 0.00152 -0.00074 -0.00096

Cl2 moved by 0.00502 0.01413 -0.00019; energy -94052.815687
P1 -0.00010 0.00147 0.00292
P2 0.00177 -0.00068 0.00048
S1 0.00015 0.00041 -0.00063
S2 -0.00118 -0.00064 0.00153
S3 -0.00074 0.00007 -0.00090
S4 0.00100 0.00022 0.00033
S5 -0.00079 -0.00122 0.00004
S6 0.00153 0.00092 0.00056
S7 -0.00057 0.00129 -0.00034
S8 0.00155 0.00048 0.00228
S9 -0.00094 -0.00057 -0.00080
S10 -0.00072 0.00000 0.00098
S11 -0.00035 -0.00056 -0.00035
S12 -0.00055 0.00385 0.00176
S13 0.00116 0.00014 -0.00002
S14 -0.00017 0.00028 -0.00055
S15 -0.00026 -0.00241 0.00005
S16 -0.00010 -0.00050 -0.00067
S17 -0.00106 -0.00076 -0.00017
S18 0.00315 0.00490 0.00157
S19 -0.00086 -0.00012 -0.00095
S20 -0.00039 0.00004 -0.00013
S21 0.00042 0.00014 -0.00071
S22 -0.00134 0.00100 -0.00164
S23 -0.00162 -0.00107 0.00158
S24 -0.00054 0.00044 0.00044
S25 -0.00052 0.00014 -0.00070
S26 0.00077 0.00112 0.00220
S27 -0.00053 0.00138 -0.00036
S28 -0.00012 -0.00007 0.00049
S29 0.00029 -0.00067 0.00041
S30 -0.00084 0.00102 -0.00011
S31 0.00465 -0.00469 -0.00312
S32 0.00035 0.00312 -0.00062
Cl1 -0.00062 -0.00042 -0.00078
Cl2 -0.03044 -0.06363 0.00923
Cl3 0.00038 -0.00082 0.00222
Cl4 -0.00048 0.00065 -0.00261
Cl5 -0.00322 0.00689 0.00056
Cl6 0.00007 0.00100 0.00083
Cl7 -0.00192 -0.00156 0.00041
Cl8 0.00122 0.00355 -0.00742
Ti1 -0.00130 0.00042 0.00042
Ti2 0.00162 -0.00082 -0.00161
Ti3 0.00081 0.00087 -0.00247
Ti4 -0.00032 0.00564 0.00111
Ti5 0.00192 -0.00073 -0.00070
Ti6 0.00409 0.00848 -0.00070
Ti7 0.00181 -0.00300 0.00003
Ti8 0.00197 -0.00047 0.00315
V1 0.02081 0.03799 -0.00585
V2 -0.00129 -0.00020 0.00041
Nb1 -0.00069 -0.00103 -0.00254
Nb2 0.00032 -0.00153 0.00018
Ta1 0.00045 0.00025 0.00039
Ta2 0.00237 -0.00007 0.00086

Cl2 moved by -0.00502 -0.01413 0.00019; energy -94052.815718
P1 -0.00245 -0.00090 0.00026
P2 0.00095 0.00113 -0.00208
S1 0.00106 0.00056 -0.00094
S2 -0.00057 -0.00039 0.00140
S3 -0.00030 0.00008 -0.00098
S4 0.00130 0.00000 0.00033
S5 -0.00127 -0.00061 0.00029
S6 0.00168 0.00079 0.00008
S7 -0.00043 0.00028 0.00035
S8 0.00005 -0.00137 -0.00338
S9 -0.00057 -0.00043 -0.00075
S10 -0.00035 0.00039 0.00151
S11 0.00015 -0.00027 -0.00032
S12 0.00029 -0.00409 -0.00051
S13 0.00137 0.00015 -0.00037
S14 -0.00006 0.00000 -0.00041
S15 0.00016 -0.00287 0.00100
S16 0.00041 -0.00122 -0.00350
S17 -0.00058 -0.00030 -0.00010
S18 -0.00301 -0.00283 0.00162
S19 0.00144 -0.00058 -0.00067
S20 -0.00074 -0.00047 -0.00019
S21 0.00086 -0.00016 -0.00087
S22 -0.00010 0.00005 -0.00093
S23 0.00154 0.00202 -0.00513
S24 -0.00037 -0.00075 0.00121
S25 0.00031 0.00003 -0.00042
S26 -0.00112 0.00047 -0.00008
S27 0.00070 0.00036 -0.00026
S28 0.00009 0.00045 -0.00007
S29 0.00017 -0.00094 0.00020
S30 0.00063 0.00069 -0.00100
S31 -0.00265 0.00325 0.00178
S32 0.00002 -0.00148 0.00093
Cl1 -0.00067 0.00005 -0.00114
Cl2 0.02831 0.05976 -0.00753
Cl3 0.00021 -0.00046 0.00127
Cl4 0.00111 -0.00191 0.00351
Cl5 0.00386 -0.00663 -0.00098
Cl6 0.00002 0.00046 0.00141
Cl7 0.00105 0.00161 0.00208
Cl8 -0.00088 -0.00280 0.00766
Ti1 -0.00141 -0.00018 0.00049
Ti2 -0.00025 0.00045 0.00046
Ti3 0.00085 0.00189 -0.00299
Ti4 0.00291 -0.00070 0.00175
Ti5 -0.00198 0.00116 0.00134
Ti6 -0.01002 -0.00885 0.00197
Ti7 0.00185 0.00225 -0.00183
Ti8 -0.00086 0.00167 -0.00187
V1 -0.01736 -0.03532 0.00521
V2 -0.00196 -0.00117 -0.00058
Nb1 -0.00341 -0.00119 -0.00036
Nb2 0.00190 -0.00127 0.00080
Ta1 -0.00171 0.00090 -0.00029
Ta2 -0.00013 -0.00081 0.00158

Cl2 moved by 0.00506 0.00205 0.01397; energy -94052.815908
P1 0.00432 -0.00310 0.00972
P2 0.00186 0.00097 -0.00014
S1 0.00029 0.00058 -0.00084
S2 -0.00135 -0.00059 0.00171
S3 -0.00069 0.00006 -0.00097
S4 0.00096 0.00025 -0.00045
S5 -0.00086 -0.00110 -0.00002
S6 0.00164 0.00134 0.00053
S7 -0.00050 0.00091 -0.00012
S8 0.00168 0.00242 0.00033
S9 -0.00120 -0.00044 -0.00071
S10 -0.00060 -0.00001 0.00129
S11 -0.00066 -0.00061 -0.00027
S12 -0.00008 0.00131 0.00068
S13 0.00130 0.00014 0.00006
S14 -0.00023 0.00034 -0.00063
S15 -0.00003 -0.00271 0.00043
S16 -0.00001 0.00172 0.00526
S17 -0.00087 -0.00069 -0.00018
S18 0.00107 0.00234 0.00134
S19 -0.00190 0.00006 -0.00135
S20 -0.00066 -0.00012 -0.00006
S21 0.00048 0.00022 -0.00082
S22 -0.00089 0.00063 -0.00138
S23 -0.00344 0.00260 0.00183
S24 -0.00056 -0.00030 0.00059
S25 -0.00025 0.00003 -0.00070
S26 0.00212 0.00264 0.00523
S27 -0.00011 0.00103 -0.00043
S28 -0.00012 -0.00038 0.00101
S29 0.00009 -0.00062 0.00038
S30 -0.00042 0.00026 0.00034
S31 -0.00175 -0.00257 -0.00171
S32 -0.00022 0.00084 -0.00131
Cl1 -0.00064 -0.00021 -0.00053
Cl2 -0.01210 -0.00789 -0.03860
Cl3 0.00016 -0.00081 0.00204
Cl4 0.00063 -0.00145 0.00148
Cl5 -0.00042 0.00205 -0.00029
Cl6 -0.00005 0.00052 0.00122
Cl7 0.00047 -0.00167 0.00055
Cl8 -0.00108 -0.00581 0.00527
Ti1 -0.00099 0.00025 0.00027
Ti2 0.00189 -0.00118 -0.00117
Ti3 0.00088 0.00137 -0.00297
Ti4 0.00199 0.00295 0.00012
Ti5 0.00047 -0.00012 0.00005
Ti6 -0.00052 0.00336 0.01012
Ti7 0.00161 -0.00131 -0.00032
Ti8 0.00073 0.00071 0.00185
V1 0.00519 0.00606 0.00481
V2 -0.00148 0.00019 -0.00037
Nb1 0.00202 -0.00274 -0.00417
Nb2 0.00041 -0.00149 0.00040
Ta1 -0.00027 0.00042 0.00046
Ta2 0.00270 -0.00070 0.00111

Cl2 moved by -0.00506 -0.00205 -0.01397; energy -94052.815897
P1 -0.00666 0.00359 -0.00621
P2 0.00085 -0.00050 -0.00150
S1 0.00092 0.00039 -0.00075
S2 -0.00043 -0.00044 0.00121
S3 -0.00034 0.00008 -0.00092
S4 0.00137 0.00000 0.00106
S5 -0.00120 -0.00072 0.00033
S6 0.00159 0.00040 0.00009
S7 -0.00050 0.00067 0.00011
S8 -0.00010 -0.00323 -0.00146
S9 -0.00032 -0.00057 -0.00085
S10 -0.00047 0.00032 0.00115
S11 0.00043 -0.00021 -0.00037
S12 -0.00015 -0.00159 0.00054
S13 0.00123 0.00015 -0.00045
S14 -0.00007 -0.00010 -0.00037
S15 -0.00007 -0.00257 0.00061
S16 0.00033 -0.00337 -0.00912
S17 -0.00077 -0.00038 -0.00010
S18 -0.00081 -0.00016 0.00186
S19 0.00249 -0.00078 -0.00024
S20 -0.00045 -0.00033 -0.00023
S21 0.00077 -0.00024 -0.00077
S22 -0.00056 0.00040 -0.00119
S23 0.00348 -0.00171 -0.00535
S24 -0.00034 -0.00002 0.00106
S25 0.00004 0.00012 -0.00042
S26 -0.00264 -0.00104 -0.00327
S27 0.00031 0.00070 -0.00020
S28 0.00007 0.00074 -0.00056
S29 0.00035 -0.00099 0.00025
S30 0.00023 0.00142 -0.00142
S31 0.00351 0.00103 0.00045
S32 0.00056 0.00076 0.00166
Cl1 -0.00066 -0.00014 -0.00135
Cl2 0.01118 0.00725 0.03954
Cl3 0.00043 -0.00048 0.00148
Cl4 0.00000 0.00022 -0.00065
Cl5 0.00096 -0.00153 -0.00006
Cl6 0.00015 0.00094 0.00102
Cl7 -0.00137 0.00160 0.00195
Cl8 0.00147 0.00664 -0.00508
Ti1 -0.00173 -0.00001 0.00065
Ti2 -0.00046 0.00088 0.00001
Ti3 0.00077 0.00139 -0.00249
Ti4 0.00052 0.00205 0.00258
Ti5 -0.00050 0.00056 0.00053
Ti6 -0.00493 -0.00376 -0.00903
Ti7 0.00209 0.00055 -0.00137
Ti8 0.00037 0.00047 -0.00047
V1 -0.00350 -0.00671 -0.00494
V2 -0.00176 -0.00152 0.00021
Nb1 -0.00598 0.00043 0.00126
Nb2 0.00176 -0.00125 0.00052
Ta1 -0.00099 0.00072 -0.00034
Ta2 -0.00042 -0.00014 0.00132

Cl3 moved by 0.01500 -0.00025 -0.00019; energy -94052.815731
P1 -0.00119 0.00034 0.00162
P2 0.01275 -0.00493 -0.00468
S1 0.00038 0.00025 -0.00086
S2 0.00194 -0.00385 -0.00085
S3 -0.00219 -0.00021 -0.00374
S4 0.00093 -0.00009 0.00015
S5 -0.00115 -0.00080 0.00020
S6 0.00728 0.00125 0.00004
S7 -0.00055 0.00055 0.00472
S8 0.00090 -0.00062 -0.00109
S9 -0.00095 -0.00060 -0.00100
S10 -0.00081 0.00036 0.00124
S11 -0.00111 -0.00294 -0.00027
S12 -0.00024 -0.00017 -0.00004
S13 0.00113 0.00020 -0.00018
S14 0.00001 0.00024 -0.00034
S15 -0.00146 -0.00338 0.00035
S16 0.00021 -0.00153 -0.00207
S17 0.00008 0.00082 -0.00034
S18 0.00032 0.00106 0.00138
S19 0.00049 -0.00066 -0.00063
S20 0.00110 -0.00324 -0.00262
S21 -0.00022 0.00011 -0.00064
S22 -0.00098 0.00038 -0.00168
S23 -0.00019 0.00315 -0.00169
S24 -0.00192 -0.00053 0.00143
S25 0.00054 0.00007 0.00056
S26 -0.00052 0.00021 0.00098
S27 -0.00009 0.00109 -0.00038
S28 -0.00004 -0.00070 0.00054
S29 -0.00055 -0.00064 0.00048
S30 -0.00019 0.00088 -0.00038
S31 0.00035 -0.00185 -0.00043
S32 -0.00121 0.00142 0.00001
Cl1 0.00346 0.00551 0.00349
Cl2 -0.00061 -0.00016 0.00055
Cl3 -0.06479 -0.01285 -0.01286
Cl4 0.00042 -0.00076 0.00034
Cl5 0.00009 -0.00003 -0.00011
Cl6 0.00304 -0.00188 0.00137
Cl7 -0.00045 -0.00024 0.00134
Cl8 0.00290 0.00066 -0.00252
Ti1 0.00003 -0.00016 0.00029
Ti2 0.00099 -0.00032 0.00168
Ti3 0.02071 0.00102 0.01815
Ti4 0.01703 0.02051 -0.00236
Ti5 -0.00072 -0.00014 -0.00002
Ti6 -0.00232 0.00049 0.00115
Ti7 0.00232 -0.00081 0.00018
Ti8 0.00108 0.00183 0.00034
V1 0.00142 -0.00029 0.00029
V2 -0.00095 0.00007 -0.00013
Nb1 -0.00167 0.00119 -0.00184
Nb2 0.00193 0.00141 0.00030
Ta1 0.00089 -0.00019 0.00002
Ta2 0.00239 -0.00053 0.00047

Cl3 moved by -0.01500 0.00025 0.00019; energy -94052.815722
P1 -0.00134 0.00018 0.00155
P2 -0.01020 0.00565 0.00328
S1 0.00084 0.00073 -0.00073
S2 -0.00353 0.00269 0.00368
S3 0.00113 0.00038 0.00193
S4 0.00137 0.00032 0.00048
S5 -0.00095 -0.00104 0.00012
S6 -0.00385 0.00044 0.00056
S7 -0.00045 0.00106 -0.00480
S8 0.00065 -0.00027 -0.00007
S9 -0.00056 -0.00041 -0.00055
S10 -0.00027 0.00000 0.00122
S11 0.00089 0.00219 -0.00039
S12 0.00000 -0.00010 0.00127
S13 0.00139 0.00008 -0.00023
S14 -0.00026 0.00002 -0.00065
S15 0.00126 -0.00192 0.00065
S16 0.00010 -0.00020 -0.00204
S17 -0.00170 -0.00182 0.00005
S18 -0.00005 0.00114 0.00182
S19 0.00015 -0.00006 -0.00102
S20 -0.00221 0.00279 0.00231
S21 0.00146 -0.00015 -0.00095
S22 -0.00049 0.00066 -0.00089
S23 0.00016 -0.00215 -0.00183
S24 0.00104 0.00019 0.00020
S25 -0.00072 0.00009 -0.00164
S26 0.00016 0.00139 0.00114
S27 0.00027 0.00063 -0.00027
S28 0.00001 0.00107 -0.00011
S29 0.00097 -0.00097 0.00013
S30 0.00000 0.00081 -0.00072
S31 0.00149 0.00035 -0.00092
S32 0.00159 0.00016 0.00031
Cl1 -0.00478 -0.00592 -0.00546
Cl2 -0.00030 -0.00046 0.00076
Cl3 0.06557 0.01201 0.01692
Cl4 0.00017 -0.00044 0.00054
Cl5 0.00046 0.00051 -0.00027
Cl6 -0.00307 0.00341 0.00084
Cl7 -0.00042 0.00023 0.00118
Cl8 -0.00262 0.00003 0.00292
Ti1 -0.00273 0.00039 0.00061
Ti2 0.00043 -0.00003 -0.00276
Ti3 -0.01911 0.00180 -0.02450
Ti4 -0.01455 -0.01632 0.00540
Ti5 0.00069 0.00057 0.00061
Ti6 -0.00315 -0.00094 -0.00007
Ti7 0.00134 0.00007 -0.00192
Ti8 0.00013 -0.00062 0.00100
V1 0.00033 -0.00035 -0.00038
V2 -0.00233 -0.00140 -0.00004
Nb1 -0.00237 -0.00335 -0.00108
Nb2 0.00025 -0.00416 0.00068
Ta1 -0.00215 0.00136 0.00008
Ta2 -0.00011 -0.00035 0.00200

Cl3 moved by 0.00502 0.01413 -0.00019; energy -94052.815622
P1 -0.00127 0.00009 0.00177
P2 -0.00142 -0.00135 -0.00288
S1 0.00040 0.00020 -0.00079
S2 -0.00085 -0.00170 0.00144
S3 -0.00058 -0.00043 0.00055
S4 0.00121 0.00004 0.00022
S5 -0.00114 -0.00099 0.00038
S6 0.00102 0.00151 0.00048
S7 -0.00140 -0.00023 -0.00139
S8 0.00108 -0.00060 -0.00081
S9 -0.00095 -0.00062 -0.00093
S10 -0.00030 0.00023 0.00114
S11 -0.00101 0.00614 0.00103
S12 0.00000 -0.00045 0.00059
S13 0.00117 0.00036 0.00021
S14 -0.00061 0.00015 -0.00025
S15 -0.00163 0.00227 -0.00703
S16 0.00023 -0.00097 -0.00210
S17 0.00090 0.00236 -0.00067
S18 -0.00007 0.00124 0.00183
S19 -0.00028 0.00051 -0.00069
S20 -0.00282 0.00390 0.00271
S21 -0.00004 0.00047 -0.00083
S22 -0.00042 0.00083 -0.00090
S23 0.00267 0.00784 -0.00466
S24 0.00048 -0.00067 0.00022
S25 0.00045 -0.00010 0.00027
S26 -0.00057 0.00160 0.00142
S27 0.00002 0.00048 -0.00031
S28 -0.00039 0.00092 -0.00029
S29 -0.00010 -0.00068 0.00028
S30 0.00061 0.00095 -0.00094
S31 0.00138 0.00322 -0.00694
S32 0.00135 0.00039 0.00082
Cl1 0.00460 0.00510 0.00527
Cl2 0.00028 -0.00076 0.00024
Cl3 -0.03326 -0.07049 0.00460
Cl4 -0.00031 -0.00023 0.00077
Cl5 0.00005 0.00113 -0.00144
Cl6 -0.00122 0.00096 0.00098
Cl7 -0.00045 0.00086 0.00000
Cl8 0.00306 -0.00104 -0.00214
Ti1 -0.00002 -0.00028 -0.00084
Ti2 0.00071 0.00015 -0.00025
Ti3 0.00880 0.00936 0.00720
Ti4 0.02002 0.04103 -0.00313
Ti5 0.00063 0.00003 0.00058
Ti6 -0.00340 -0.00296 0.00353
Ti7 0.00160 -0.00042 -0.00221
Ti8 0.00204 -0.00006 0.00361
V1 0.00091 0.00043 0.00056
V2 -0.00101 -0.00180 -0.00033
Nb1 -0.00065 -0.00090 -0.00192
Nb2 0.00003 -0.00538 0.00090
Ta1 -0.00078 0.00163 -0.00034
Ta2 0.00128 -0.00330 0.00136

Cl3 moved by -0.00502 -0.01413 0.00019; energy -94052.815619
P1 -0.00127 0.00042 0.00139
P2 0.00425 0.00173 0.00117
S1 0.00082 0.00079 -0.00080
S2 -0.00092 0.00069 0.00151
S3 -0.00051 0.00063 -0.00234
S4 0.00110 0.00019 0.00042
S5 -0.00096 -0.00085 -0.00005
S6 0.00220 0.00021 0.00016
S7 0.00045 0.00185 0.00139
S8 0.00049 -0.00029 -0.00033
S9 -0.00056 -0.00039 -0.00061
S10 -0.00078 0.00014 0.00135
S11 0.00082 -0.00706 -0.00175
S12 -0.00025 0.00017 0.00066
S13 0.00134 -0.00007 -0.00065
S14 0.00038 0.00012 -0.00073
S15 0.00134 -0.00749 0.00779
S16 0.00008 -0.00073 -0.00200
S17 -0.00247 -0.00330 0.00038
S18 0.00034 0.00097 0.00137
S19 0.00093 -0.00124 -0.00097
S20 0.00170 -0.00433 -0.00303
S21 0.00128 -0.00052 -0.00076
S22 -0.00103 0.00022 -0.00167
S23 -0.00277 -0.00702 0.00121
S24 -0.00141 0.00035 0.00144
S25 -0.00066 0.00025 -0.00137
S26 0.00023 0.00001 0.00070
S27 0.00015 0.00124 -0.00033
S28 0.00036 -0.00052 0.00071
S29 0.00053 -0.00093 0.00034
S30 -0.00081 0.00074 -0.00017
S31 0.00032 -0.00482 0.00572
S32 -0.00098 0.00122 -0.00046
Cl1 -0.00606 -0.00549 -0.00732
Cl2 -0.00121 0.00016 0.00109
Cl3 0.03551 0.07255 -0.00224
Cl4 0.00088 -0.00095 0.00015
Cl5 0.00051 -0.00065 0.00107
Cl6 0.00136 0.00043 0.00130
Cl7 -0.00042 -0.00090 0.00250
Cl8 -0.00268 0.00183 0.00251
Ti1 -0.00266 0.00048 0.00176
Ti2 0.00070 -0.00053 -0.00092
Ti3 -0.00701 -0.00650 -0.01252
Ti4 -0.01905 -0.03939 0.00696
Ti5 -0.00062 0.00043 0.00000
Ti6 -0.00199 0.00254 -0.00251
Ti7 0.00206 -0.00032 0.00041
Ti8 -0.00074 0.00127 -0.00226
V1 0.00083 -0.00105 -0.00065
V2 -0.00227 0.00047 0.00019
Nb1 -0.00345 -0.00138 -0.00097
Nb2 0.00213 0.00259 0.00008
Ta1 -0.00047 -0.00046 0.00042
Ta2 0.00102 0.00244 0.00117

Cl3 moved by 0.00506 0.00205 0.01397; energy -94052.815608
P1 -0.00126 0.00019 0.00126
P2 -0.00108 -0.00193 -0.00287
S1 0.00047 0.00033 -0.00087
S2 -0.00049 -0.00119 -0.00019
S3 -0.00192 0.00353 0.00819
S4 0.00103 0.00014 0.00008
S5 -0.00110 -0.00026 0.00039
S6 0.00058 0.00158 0.00141
S7 0.00132 0.00006 0.01042
S8 0.00077 -0.00038 -0.00067
S9 -0.00081 -0.00051 -0.00112
S10 -0.00105 0.00029 0.00119
S11 -0.00015 0.00038 -0.00069
S12 -0.00083 -0.00024 0.00107
S13 0.00113 0.00033 -0.00040
S14 0.00008 0.00014 -0.00056
S15 0.00025 -0.00885 0.00570
S16 0.00035 -0.00116 -0.00211
S17 -0.00004 0.00024 -0.00047
S18 -0.00023 0.00101 0.00193
S19 0.00031 -0.00045 -0.00142
S20 -0.00309 0.00406 0.00346
S21 0.00017 0.00006 -0.00058
S22 -0.00045 0.00076 -0.00071
S23 0.00044 -0.00148 -0.00173
S24 0.00104 0.00013 0.00018
S25 0.00129 0.00002 0.00257
S26 0.00027 0.00122 0.00115
S27 -0.00046 0.00107 0.00064
S28 0.00018 0.00052 -0.00048
S29 -0.00055 -0.00074 0.00099
S30 -0.00076 0.00133 -0.00078
S31 0.00121 -0.00833 0.00619
S32 0.00079 0.00042 0.00072
Cl1 0.00388 0.00741 0.00174
Cl2 -0.00153 0.00065 0.00114
Cl3 -0.03721 -0.00763 -0.07298
Cl4 0.00101 -0.00104 0.00003
Cl5 0.00010 -0.00132 0.00118
Cl6 0.00355 -0.00184 0.00043
Cl7 -0.00056 -0.00144 0.00284
Cl8 0.00025 -0.00095 -0.00163
Ti1 -0.00041 -0.00150 0.00075
Ti2 0.00297 -0.00061 0.00011
Ti3 0.02529 -0.00040 0.03754
Ti4 0.00392 0.01430 0.00700
Ti5 0.00077 0.00069 -0.00029
Ti6 -0.00039 0.00427 -0.00175
Ti7 0.00233 -0.00010 -0.00318
Ti8 0.00021 0.00412 -0.00256
V1 0.00196 -0.00111 -0.00132
V2 -0.00177 0.00021 0.00053
Nb1 -0.00205 -0.00054 -0.00054
Nb2 -0.00022 -0.00491 0.00033
Ta1 -0.00034 0.00002 -0.00342
Ta2 0.00084 -0.00060 0.00211

Cl3 moved by -0.00506 -0.00205 -0.01397; energy -94052.815536
P1 -0.00127 0.00031 0.00191
P2 0.00394 0.00230 0.00118
S1 0.00075 0.00067 -0.00072
S2 -0.00128 0.00018 0.00310
S3 0.00092 -0.00346 -0.01038
S4 0.00129 0.00011 0.00056
S5 -0.00100 -0.00158 -0.00007
S6 0.00264 0.00012 -0.00076
S7 -0.00235 0.00142 -0.01071
S8 0.00077 -0.00050 -0.00045
S9 -0.00070 -0.00051 -0.00042
S10 -0.00002 0.00003 0.00124
S11 -0.00007 -0.00117 0.00005
S12 0.00063 -0.00001 0.00017
S13 0.00139 -0.00005 -0.00002
S14 -0.00037 0.00009 -0.00045
S15 -0.00034 0.00363 -0.00463
S16 -0.00004 -0.00054 -0.00199
S17 -0.00160 -0.00128 0.00017
S18 0.00050 0.00117 0.00126
S19 0.00033 -0.00028 -0.00025
S20 0.00198 -0.00450 -0.00375
S21 0.00108 -0.00008 -0.00102
S22 -0.00102 0.00027 -0.00186
S23 -0.00045 0.00250 -0.00191
S24 -0.00195 -0.00045 0.00147
S25 -0.00142 0.00015 -0.00360
S26 -0.00063 0.00039 0.00098
S27 0.00067 0.00066 -0.00129
S28 -0.00021 -0.00013 0.00089
S29 0.00096 -0.00087 -0.00039
S30 0.00055 0.00038 -0.00032
S31 0.00064 0.00673 -0.00737
S32 -0.00048 0.00122 -0.00036
Cl1 -0.00540 -0.00797 -0.00378
Cl2 0.00060 -0.00124 0.00018
Cl3 0.03998 0.00580 0.08066
Cl4 -0.00041 -0.00014 0.00085
Cl5 0.00045 0.00181 -0.00157
Cl6 -0.00352 0.00335 0.00184
Cl7 -0.00032 0.00141 -0.00032
Cl8 0.00021 0.00163 0.00190
Ti1 -0.00230 0.00176 0.00016
Ti2 -0.00155 0.00031 -0.00133
Ti3 -0.02592 0.00381 -0.04673
Ti4 -0.00138 -0.00909 -0.00408
Ti5 -0.00078 -0.00027 0.00091
Ti6 -0.00499 -0.00464 0.00283
Ti7 0.00137 -0.00067 0.00148
Ti8 0.00096 -0.00296 0.00391
V1 -0.00020 0.00048 0.00123
V2 -0.00150 -0.00157 -0.00070
Nb1 -0.00200 -0.00172 -0.00236
Nb2 0.00238 0.00214 0.00066
Ta1 -0.00094 0.00115 0.00355
Ta2 0.00145 -0.00029 0.00036

Cl4 moved by 0.01500 -0.00025 -0.00019; energy -94052.815569
P1 0.00381 0.00683 0.00003
P2 0.00153 0.00043 -0.00095
S1 0.00077 0.00015 -0.00062
S2 -0.00120 -0.00066 0.00100
S3 0.00033 -0.00076 -0.00104
S4 0.00009 0.00026 0.00066
S5 -0.00120 -0.00110 0.00029
S6 0.00146 0.00089 0.00007
S7 -0.00031 -0.00257 0.00125
S8 0.00049 0.00075 0.00001
S9 0.00014 -0.00220 -0.00209
S10 0.00266 0.00189 0.00030
S11 -0.00003 -0.00059 -0.00049
S12 0.00052 -0.00036 0.00111
S13 0.00340 0.00008 -0.00012
S14 -0.00302 0.00003 -0.00005
S15 0.01049 -0.00951 0.00834
S16 0.00071 -0.00016 -0.00188
S17 -0.00068 -0.00020 -0.00034
S18 0.00205 0.00119 0.00358
S19 0.00042 -0.00032 -0.00126
S20 -0.00033 0.00015 -0.00007
S21 0.00053 -0.00010 -0.00081
S22 -0.00200 0.00074 -0.00131
S23 -0.00017 0.00028 -0.00221
S24 -0.00182 0.00008 0.00110
S25 0.00011 0.00003 -0.00047
S26 -0.00006 0.00080 0.00102
S27 0.00404 -0.00233 -0.00295
S28 -0.00094 -0.00043 -0.00149
S29 0.00020 -0.00111 -0.00010
S30 -0.00026 0.00075 -0.00078
S31 0.00078 -0.00081 -0.00065
S32 -0.00001 0.00072 0.00014
Cl1 -0.00056 -0.00115 -0.00061
Cl2 -0.00131 -0.00085 0.00139
Cl3 0.00038 -0.00130 0.00255
Cl4 -0.08644 0.01899 -0.00402
Cl5 -0.00025 0.00062 -0.00256
Cl6 -0.00219 0.00196 0.00022
Cl7 0.00201 0.00280 0.00003
Cl8 0.00012 0.00026 0.00023
Ti1 -0.00160 0.00178 0.00004
Ti2 0.00098 0.00057 -0.00074
Ti3 0.00225 0.00529 -0.00532
Ti4 0.00137 0.00319 0.00104
Ti5 -0.00013 0.00004 0.00139
Ti6 -0.00140 -0.00122 0.00126
Ti7 -0.00007 -0.00106 -0.00038
Ti8 0.04495 -0.01930 -0.01381
V1 0.00110 0.00012 0.00015
V2 0.01809 -0.00316 0.01787
Nb1 -0.00152 -0.00029 -0.00120
Nb2 0.00180 -0.00222 0.00039
Ta1 -0.00096 0.00265 -0.00030
Ta2 0.00091 -0.00062 0.00305

Cl4 moved by -0.01500 0.00025 0.00019; energy -94052.815573
P1 -0.00636 -0.00612 0.00318
P2 0.00116 0.00002 -0.00067
S1 0.00044 0.00082 -0.00096
S2 -0.00054 -0.00037 0.00196
S3 -0.00139 0.00092 -0.00084
S4 0.00220 -0.00004 0.00000
S5 -0.00089 -0.00070 0.00003
S6 0.00177 0.00083 0.00058
S7 -0.00075 0.00417 -0.00126
S8 0.00110 -0.00172 -0.00118
S9 -0.00171 0.00126 0.00058
S10 -0.00376 -0.00154 0.00220
S11 -0.00017 -0.00022 -0.00017
S12 -0.00076 0.00006 0.00011
S13 -0.00095 0.00022 -0.00026
S14 0.00283 0.00027 -0.00090
S15 -0.01043 0.00418 -0.00713
S16 -0.00040 -0.00156 -0.00223
S17 -0.00096 -0.00087 0.00006
S18 -0.00181 0.00102 -0.00045
S19 0.00022 -0.00040 -0.00040
S20 -0.00079 -0.00059 -0.00026
S21 0.00073 0.00008 -0.00077
S22 0.00058 0.00031 -0.00126
S23 0.00013 0.00069 -0.00126
S24 0.00091 -0.00039 0.00053
S25 -0.00032 0.00014 -0.00065
S26 -0.00030 0.00080 0.00110
S27 -0.00384 0.00401 0.00229
S28 0.00091 0.00080 0.00186
S29 0.00026 -0.00049 0.00073
S30 0.00006 0.00095 -0.00033
S31 0.00120 -0.00070 -0.00065
S32 0.00039 0.00085 0.00019
Cl1 -0.00074 0.00081 -0.00130
Cl2 0.00041 0.00018 -0.00007
Cl3 0.00020 0.00001 0.00096
Cl4 0.08418 -0.01854 0.00549
Cl5 0.00074 -0.00013 0.00219
Cl6 0.00228 -0.00043 0.00194
Cl7 -0.00276 -0.00277 0.00251
Cl8 0.00026 0.00044 0.00007
Ti1 -0.00113 -0.00158 0.00088
Ti2 0.00033 -0.00099 -0.00039
Ti3 -0.00055 -0.00252 -0.00016
Ti4 0.00115 0.00174 0.00176
Ti5 0.00011 0.00040 -0.00079
Ti6 -0.00412 0.00078 -0.00026
Ti7 0.00371 0.00031 -0.00146
Ti8 -0.04118 0.01875 0.01377
V1 0.00066 -0.00076 -0.00030
V2 -0.02111 0.00180 -0.01733
Nb1 -0.00259 -0.00194 -0.00170
Nb2 0.00037 -0.00056 0.00059
Ta1 -0.00027 -0.00150 0.00040
Ta2 0.00132 -0.00026 -0.00064

Cl4 moved by 0.00502 0.01413 -0.00019; energy -94052.815888
P1 0.00499 0.00767 -0.00300
P2 0.00176 0.00091 -0.00022
S1 0.00020 0.00061 -0.00072
S2 -0.00138 -0.00018 0.00106
S3 -0.00066 0.00014 -0.00106
S4 0.00096 0.00066 0.00021
S5 -0.00099 -0.00065 0.00010
S6 0.00162 0.00126 0.00026
S7 -0.00359 0.00400 0.00170
S8 0.00063 0.00743 0.00075
S9 -0.00108 -0.00058 -0.00076
S10 0.00227 0.00359 0.00111
S11 -0.00027 -0.00048 -0.00025
S12 -0.00031 0.00017 0.00063
S13 0.00151 0.00003 -0.00023
S14 -0.00134 0.00052 -0.00063
S15 -0.00208 -0.00447 -0.00101
S16 0.00093 0.00049 0.00039
S17 -0.00095 -0.00073 -0.00011
S18 0.00075 0.00098 0.00263
S19 0.00013 -0.00041 -0.00071
S20 -0.00069 -0.00027 0.00003
S21 0.00048 0.00009 -0.00065
S22 -0.00095 0.00058 -0.00112
S23 0.00001 0.00041 -0.00162
S24 -0.00083 -0.00156 0.00115
S25 -0.00013 0.00001 -0.00066
S26 -0.00021 0.00104 0.00121
S27 -0.00174 0.00057 0.00073
S28 -0.00007 0.00045 0.00167
S29 0.00014 -0.00072 0.00054
S30 -0.00005 0.00074 -0.00024
S31 0.00107 -0.00084 -0.00071
S32 0.00003 0.00058 0.00009
Cl1 -0.00057 0.00008 -0.00101
Cl2 -0.00013 0.00060 -0.00035
Cl3 0.00017 -0.00046 0.00158
Cl4 -0.01116 -0.04156 -0.00096
Cl5 -0.00062 0.00036 0.00192
Cl6 -0.00142 0.00517 -0.00589
Cl7 0.00086 -0.00053 0.00003
Cl8 0.00011 0.00040 -0.00010
Ti1 -0.00111 -0.00014 0.00066
Ti2 0.00404 -0.00152 -0.00105
Ti3 0.00170 0.00028 -0.00241
Ti4 0.00123 0.00225 0.00147
Ti5 0.00039 -0.00008 -0.00011
Ti6 -0.00246 0.00098 0.00053
Ti7 0.00213 -0.00036 -0.00066
Ti8 0.00101 0.01088 0.00179
V1 0.00114 -0.00053 0.00071
V2 0.00293 0.00537 0.00576
Nb1 -0.00134 -0.00261 -0.00275
Nb2 0.00096 -0.00092 -0.00052
Ta1 0.00046 0.00030 -0.00025
Ta2 0.00153 -0.00003 0.00101

Cl4 moved by -0.00502 -0.01413 0.00019; energy -94052.815904
P1 -0.00726 -0.00676 0.00609
P2 0.00096 -0.00046 -0.00138
S1 0.00100 0.00029 -0.00087
S2 -0.00039 -0.00083 0.00189
S3 -0.00039 0.00004 -0.00085
S4 0.00137 -0.00040 0.00045
S5 -0.00110 -0.00108 0.00017
S6 0.00163 0.00047 0.00040
S7 0.00267 -0.00248 -0.00166
S8 0.00094 -0.00810 -0.00190
S9 -0.00044 -0.00046 -0.00087
S10 -0.00349 -0.00340 0.00137
S11 0.00007 -0.00034 -0.00036
S12 0.00005 -0.00045 0.00056
S13 0.00105 0.00023 -0.00008
S14 0.00108 -0.00020 -0.00035
S15 0.00210 -0.00085 0.00217
S16 -0.00060 -0.00219 -0.00444
S17 -0.00069 -0.00038 -0.00020
S18 -0.00049 0.00124 0.00058
S19 0.00052 -0.00028 -0.00098
S20 -0.00041 -0.00016 -0.00033
S21 0.00077 -0.00006 -0.00096
S22 -0.00048 0.00046 -0.00145
S23 -0.00003 0.00055 -0.00182
S24 -0.00008 0.00125 0.00048
S25 -0.00008 0.00012 -0.00050
S26 -0.00015 0.00057 0.00091
S27 0.00189 0.00122 -0.00128
S28 0.00003 -0.00010 -0.00126
S29 0.00031 -0.00091 0.00013
S30 -0.00016 0.00096 -0.00084
S31 0.00107 -0.00069 -0.00053
S32 0.00032 0.00102 0.00024
Cl1 -0.00074 -0.00041 -0.00089
Cl2 -0.00075 -0.00127 0.00162
Cl3 0.00044 -0.00082 0.00198
Cl4 0.01182 0.03983 0.00165
Cl5 0.00110 0.00017 -0.00226
Cl6 0.00151 -0.00377 0.00826
Cl7 -0.00172 0.00059 0.00262
Cl8 0.00033 0.00025 0.00033
Ti1 -0.00170 0.00040 0.00027
Ti2 -0.00258 0.00114 -0.00017
Ti3 -0.00002 0.00251 -0.00314
Ti4 0.00115 0.00273 0.00129
Ti5 -0.00050 0.00054 0.00074
Ti6 -0.00312 -0.00138 0.00043
Ti7 0.00155 -0.00044 -0.00107
Ti8 -0.00026 -0.00955 -0.00052
V1 0.00066 -0.00011 -0.00083
V2 -0.00620 -0.00675 -0.00598
Nb1 -0.00273 0.00032 -0.00019
Nb2 0.00120 -0.00186 0.00145
Ta1 -0.00172 0.00083 0.00038
Ta2 0.00073 -0.00084 0.00146

Cl4 moved by 0.00506 0.00205 0.01397; energy -94052.815686
P1 0.00014 0.00184 0.00255
P2 0.00161 0.00137 -0.00207
S1 0.00039 0.00046 -0.00082
S2 -0.00127 -0.00027 0.00127
S3 -0.00044 -0.00007 -0.00116
S4 0.00103 0.00057 0.00014
S5 -0.00113 -0.00071 0.00013
S6 0.00166 0.00121 -0.00010
S7 -0.00231 0.00333 -0.00209
S8 0.00043 0.00120 -0.00036
S9 -0.00126 -0.00045 -0.00097
S10 0.00072 0.00108 0.00063
S11 -0.00034 -0.00041 -0.00032
S12 -0.00024 0.00000 0.00067
S13 0.00149 0.00014 -0.00027
S14 -0.00134 0.00033 -0.00021
S15 0.00343 -0.00553 -0.00271
S16 0.00071 0.00189 -0.00198
S17 -0.00120 -0.00067 0.00000
S18 0.00239 0.00146 0.00518
S19 -0.00030 -0.00032 -0.00049
S20 -0.00042 -0.00017 0.00015
S21 0.00072 0.00010 -0.00071
S22 -0.00138 0.00064 -0.00084
S23 -0.00006 0.00033 -0.00125
S24 -0.00026 -0.00064 0.00324
S25 -0.00031 -0.00001 -0.00069
S26 -0.00039 0.00075 0.00112
S27 -0.00105 0.00078 -0.00021
S28 -0.00057 0.00208 0.00391
S29 0.00008 -0.00066 0.00044
S30 0.00016 0.00098 -0.00034
S31 0.00082 -0.00116 -0.00031
S32 0.00009 0.00052 0.00095
Cl1 -0.00061 0.00003 -0.00126
Cl2 -0.00132 -0.00307 0.00240
Cl3 0.00024 -0.00051 0.00156
Cl4 -0.03184 -0.00165 -0.06467
Cl5 -0.00360 0.00214 0.00634
Cl6 0.00084 -0.00599 0.00600
Cl7 -0.00126 -0.00121 0.00035
Cl8 0.00025 0.00008 0.00042
Ti1 -0.00122 0.00003 0.00072
Ti2 0.00168 -0.00055 -0.00019
Ti3 0.00037 0.00136 0.00035
Ti4 0.00112 0.00263 0.00102
Ti5 0.00181 -0.00082 -0.00055
Ti6 -0.00137 0.00179 -0.00085
Ti7 0.00216 -0.00091 -0.00073
Ti8 0.00778 0.00039 0.00876
V1 0.00128 0.00022 0.00025
V2 0.01951 -0.00001 0.04037
Nb1 -0.00143 -0.00283 -0.00187
Nb2 0.00126 -0.00149 -0.00216
Ta1 0.00045 0.00054 0.00027
Ta2 0.00231 -0.00020 0.00094

Cl4 moved by -0.00506 -0.00205 -0.01397; energy -94052.815691
P1 -0.00270 -0.00133 0.00066
P2 0.00111 -0.00088 0.00042
S1 0.00083 0.00052 -0.00075
S2 -0.00049 -0.00077 0.00165
S3 -0.00058 0.00022 -0.00073
S4 0.00128 -0.00031 0.00050
S5 -0.00095 -0.00109 0.00019
S6 0.00156 0.00051 0.00071
S7 0.00127 -0.00173 0.00204
S8 0.00111 -0.00214 -0.00078
S9 -0.00025 -0.00055 -0.00060
S10 -0.00180 -0.00074 0.00180
S11 0.00013 -0.00041 -0.00034
S12 0.00000 -0.00026 0.00057
S13 0.00106 0.00015 -0.00013
S14 0.00105 -0.00009 -0.00079
S15 -0.00358 0.00029 0.00374
S16 -0.00038 -0.00355 -0.00212
S17 -0.00044 -0.00039 -0.00029
S18 -0.00224 0.00070 -0.00213
S19 0.00094 -0.00041 -0.00118
S20 -0.00069 -0.00028 -0.00045
S21 0.00055 -0.00012 -0.00087
S22 -0.00007 0.00039 -0.00173
S23 0.00001 0.00062 -0.00223
S24 -0.00063 0.00031 -0.00153
S25 0.00010 0.00018 -0.00042
S26 0.00003 0.00084 0.00100
S27 0.00118 0.00098 -0.00041
S28 0.00052 -0.00166 -0.00344
S29 0.00037 -0.00096 0.00019
S30 -0.00036 0.00073 -0.00077
S31 0.00115 -0.00035 -0.00098
S32 0.00026 0.00108 -0.00058
Cl1 -0.00070 -0.00037 -0.00065
Cl2 0.00042 0.00250 -0.00115
Cl3 0.00034 -0.00076 0.00194
Cl4 0.03106 0.00035 0.06227
Cl5 0.00426 -0.00176 -0.00693
Cl6 -0.00075 0.00735 -0.00371
Cl7 0.00041 0.00118 0.00223
Cl8 0.00013 0.00062 -0.00012
Ti1 -0.00151 0.00019 0.00020
Ti2 -0.00030 0.00026 -0.00095
Ti3 0.00130 0.00139 -0.00578
Ti4 0.00139 0.00231 0.00178
Ti5 -0.00188 0.00129 0.00113
Ti6 -0.00417 -0.00224 0.00187
Ti7 0.00157 0.00017 -0.00099
Ti8 -0.00693 0.00095 -0.00743
V1 0.00048 -0.00087 -0.00040
V2 -0.02100 -0.00130 -0.03710
Nb1 -0.00264 0.00058 -0.00101
Nb2 0.00092 -0.00127 0.00313
Ta1 -0.00170 0.00059 -0.00016
Ta2 -0.00004 -0.00068 0.00153

Cl5 moved by 0.01500 -0.00025 -0.00019; energy -94052.815698
P1 -0.00084 0.00045 0.00171
P2 0.00065 0.00003 -0.00103
S1 0.00064 0.00037 -0.00069
S2 -0.00092 -0.00051 0.00147
S3 -0.00059 -0.00010 -0.00065
S4 0.00113 0.00019 0.00036
S5 -0.00116 -0.00093 0.00034
S6 0.00167 0.00081 0.00024
S7 -0.00175 0.00175 -0.00178
S8 0.00076 -0.00061 -0.00061
S9 -0.00073 -0.00046 -0.00091
S10 -0.00049 -0.00009 0.00134
S11 -0.00020 -0.00020 -0.00051
S12 0.00035 -0.00048 0.00043
S13 0.00110 0.00029 -0.00022
S14 -0.00035 0.00008 -0.00090
S15 0.00014 -0.00318 0.00199
S16 0.00018 -0.00095 -0.00220
S17 -0.00138 -0.00061 -0.00133
S18 0.00283 -0.00154 -0.00075
S19 0.01201 0.00237 -0.00643
S20 -0.00050 -0.00012 -0.00008
S21 0.00066 -0.00020 -0.00065
S22 0.00001 0.00149 -0.00016
S23 -0.00126 -0.00120 -0.00026
S24 0.00137 -0.00007 0.00224
S25 -0.00072 -0.00078 -0.00039
S26 -0.00017 0.00085 0.00079
S27 0.01229 -0.00493 0.00403
S28 0.00019 0.00002 -0.00002
S29 0.00037 -0.00075 0.00016
S30 -0.00030 0.00063 -0.00059
S31 0.00127 0.00037 -0.00145
S32 0.00193 0.00234 0.00020
Cl1 -0.00074 -0.00012 -0.00094
Cl2 -0.00091 -0.00413 0.00055
Cl3 0.00012 -0.00080 0.00168
Cl4 -0.00014 -0.00144 -0.00373
Cl5 -0.06939 -0.01545 -0.01308
Cl6 0.00002 0.00086 0.00112
Cl7 0.00314 0.00399 0.00446
Cl8 0.00027 0.00031 0.00017
Ti1 -0.00137 0.00009 0.00039
Ti2 0.00064 0.00005 -0.00063
Ti3 0.00165 0.00168 -0.00222
Ti4 0.00179 0.00312 0.00188
Ti5 0.00839 -0.00114 -0.00116
Ti6 0.01246 0.02063 -0.00308
Ti7 -0.00072 -0.00131 0.00052
Ti8 0.01554 0.00055 0.02099
V1 0.00155 -0.00013 -0.00010
V2 -0.00094 -0.00071 0.00007
Nb1 -0.00216 -0.00108 -0.00118
Nb2 -0.00037 -0.00006 -0.00090
Ta1 0.00059 0.00188 -0.00097
Ta2 0.00240 -0.00116 0.00244

Cl5 moved by -0.01500 0.00025 0.00019; energy -94052.815693
P1 -0.00165 0.00009 0.00146
P2 0.00209 0.00043 -0.00059
S1 0.00058 0.00054 -0.00092
S2 -0.00086 -0.00052 0.00144
S3 -0.00040 0.00026 -0.00126
S4 0.00120 0.00008 0.00029
S5 -0.00094 -0.00081 -0.00007
S6 0.00156 0.00091 0.00036
S7 0.00076 -0.00015 0.00183
S8 0.00075 -0.00029 -0.00050
S9 -0.00077 -0.00059 -0.00072
S10 -0.00058 0.00035 0.00103
S11 -0.00001 -0.00061 -0.00010
S12 -0.00060 0.00021 0.00081
S13 0.00142 -0.00003 -0.00008
S14 -0.00002 0.00012 -0.00014
S15 -0.00010 -0.00220 -0.00087
S16 0.00013 -0.00076 -0.00190
S17 -0.00028 -0.00048 0.00106
S18 -0.00269 0.00381 0.00404
S19 -0.01110 -0.00295 0.00458
S20 -0.00059 -0.00031 -0.00019
S21 0.00058 0.00024 -0.00098
S22 -0.00155 -0.00050 -0.00244
S23 0.00125 0.00213 -0.00311
S24 -0.00233 -0.00024 -0.00065
S25 0.00050 0.00094 -0.00075
S26 -0.00019 0.00074 0.00132
S27 -0.01181 0.00653 -0.00446
S28 -0.00025 0.00037 0.00042
S29 0.00006 -0.00090 0.00053
S30 0.00008 0.00107 -0.00051
S31 0.00081 -0.00197 0.00021
S32 -0.00168 -0.00077 0.00015
Cl1 -0.00057 -0.00020 -0.00095
Cl2 0.00005 0.00349 0.00076
Cl3 0.00049 -0.00049 0.00190
Cl4 0.00089 0.00018 0.00442
Cl5 0.06922 0.01585 0.01260
Cl6 0.00005 0.00061 0.00110
Cl7 -0.00406 -0.00388 -0.00177
Cl8 0.00018 0.00033 0.00003
Ti1 -0.00146 0.00017 0.00055
Ti2 0.00081 -0.00023 -0.00059
Ti3 0.00002 0.00112 -0.00334
Ti4 0.00055 0.00189 0.00083
Ti5 -0.00791 0.00115 0.00139
Ti6 -0.01805 -0.02049 0.00390
Ti7 0.00448 0.00054 -0.00210
Ti8 -0.01474 0.00064 -0.01914
V1 0.00024 -0.00051 -0.00005
V2 -0.00228 -0.00067 -0.00026
Nb1 -0.00190 -0.00117 -0.00169
Nb2 0.00258 -0.00271 0.00188
Ta1 -0.00185 -0.00073 0.00111
Ta2 -0.00012 0.00032 0.00001

Cl5 moved by 0.00502 0.01413 -0.00019; energy -94052.815571
P1 -0.00092 -0.00058 0.00050
P2 0.00108 -0.00011 -0.00150
S1 0.00067 0.00081 -0.00131
S2 -0.00091 -0.00046 0.00128
S3 -0.00095 0.00053 -0.00129
S4 0.00103 0.00048 0.00045
S5 -0.00093 -0.00063 0.00001
S6 0.00147 0.00104 0.00033
S7 -0.00230 0.00491 -0.00667
S8 0.00058 -0.00010 -0.00028
S9 -0.00077 -0.00081 -0.00062
S10 -0.00086 0.00013 0.00127
S11 0.00017 -0.00101 -0.00077
S12 -0.00039 0.00037 0.00063
S13 0.00125 0.00003 -0.00044
S14 -0.00021 0.00027 -0.00042
S15 -0.00008 -0.00322 0.00016
S16 0.00015 -0.00083 -0.00190
S17 -0.00226 -0.00133 0.00190
S18 -0.00038 0.00063 0.00135
S19 0.00811 -0.00051 -0.00512
S20 -0.00086 -0.00052 -0.00002
S21 -0.00042 -0.00025 0.00009
S22 -0.00105 0.00069 -0.00068
S23 -0.00037 0.00223 -0.00796
S24 0.00052 -0.00042 0.00147
S25 -0.00412 0.00554 0.00032
S26 0.00058 0.00044 0.00079
S27 -0.00365 0.00166 -0.00083
S28 0.00017 0.00004 0.00017
S29 -0.00096 0.00075 0.00108
S30 -0.00120 0.00088 -0.00022
S31 0.00358 0.00742 -0.00473
S32 0.00232 0.00311 0.00048
Cl1 -0.00060 0.00016 -0.00175
Cl2 -0.00270 0.00598 0.00207
Cl3 -0.00002 0.00035 0.00010
Cl4 0.00052 -0.00092 0.00084
Cl5 -0.03955 -0.07762 0.00431
Cl6 0.00011 0.00066 0.00103
Cl7 0.00631 0.00455 0.00781
Cl8 -0.00079 0.00109 0.00049
Ti1 -0.00120 -0.00006 0.00092
Ti2 0.00129 -0.00079 -0.00041
Ti3 0.00177 0.00130 -0.00015
Ti4 0.00334 0.00082 0.00565
Ti5 0.01014 0.00307 -0.00546
Ti6 0.01436 0.03534 -0.00301
Ti7 0.00240 0.00011 -0.00120
Ti8 0.00642 0.00737 0.00907
V1 0.00081 -0.00200 -0.00018
V2 -0.00166 -0.00034 -0.00030
Nb1 -0.00210 -0.00142 -0.00146
Nb2 0.00011 0.00003 -0.00039
Ta1 0.00063 -0.00165 0.00215
Ta2 0.00235 0.00274 0.00228

Cl5 moved by -0.00502 -0.01413 0.00019; energy -94052.815579
P1 -0.00157 0.00111 0.00267
P2 0.00163 0.00055 -0.00011
S1 0.00055 0.00013 -0.00027
S2 -0.00085 -0.00057 0.00164
S3 -0.00007 -0.00036 -0.00061
S4 0.00127 -0.00023 0.00019
S5 -0.00116 -0.00114 0.00029
S6 0.00176 0.00069 0.00029
S7 0.00134 -0.00339 0.00683
S8 0.00096 -0.00080 -0.00086
S9 -0.00073 -0.00021 -0.00097
S10 -0.00022 0.00022 0.00117
S11 -0.00038 0.00019 0.00013
S12 0.00014 -0.00064 0.00061
S13 0.00127 0.00025 0.00009
S14 -0.00008 -0.00001 -0.00056
S15 0.00009 -0.00207 0.00089
S16 0.00015 -0.00088 -0.00221
S17 0.00062 0.00026 -0.00219
S18 0.00067 0.00156 0.00183
S19 -0.00740 -0.00021 0.00339
S20 -0.00023 0.00009 -0.00029
S21 0.00168 0.00026 -0.00170
S22 -0.00040 0.00036 -0.00188
S23 0.00032 -0.00129 0.00442
S24 -0.00143 0.00013 0.00017
S25 0.00404 -0.00559 -0.00151
S26 -0.00094 0.00115 0.00132
S27 0.00372 0.00016 0.00020
S28 -0.00021 0.00034 0.00024
S29 0.00143 -0.00243 -0.00043
S30 0.00097 0.00083 -0.00087
S31 -0.00137 -0.00873 0.00340
S32 -0.00207 -0.00158 -0.00013
Cl1 -0.00070 -0.00050 -0.00018
Cl2 0.00175 -0.00652 -0.00075
Cl3 0.00062 -0.00161 0.00343
Cl4 0.00017 -0.00037 -0.00014
Cl5 0.03840 0.07503 -0.00381
Cl6 -0.00003 0.00080 0.00120
Cl7 -0.00701 -0.00439 -0.00502
Cl8 0.00120 -0.00041 -0.00025
Ti1 -0.00157 0.00031 0.00001
Ti2 0.00009 0.00046 -0.00075
Ti3 -0.00013 0.00148 -0.00535
Ti4 -0.00088 0.00414 -0.00279
Ti5 -0.01018 -0.00283 0.00603
Ti6 -0.01855 -0.03247 0.00331
Ti7 0.00132 -0.00088 -0.00055
Ti8 -0.00552 -0.00621 -0.00782
V1 0.00099 0.00132 0.00002
V2 -0.00156 -0.00102 0.00013
Nb1 -0.00197 -0.00083 -0.00142
Nb2 0.00208 -0.00281 0.00133
Ta1 -0.00192 0.00274 -0.00205
Ta2 -0.00011 -0.00360 0.00018

Cl5 moved by 0.00506 0.00205 0.01397; energy -94052.815571
P1 -0.00082 -0.00079 0.00109
P2 0.00132 -0.00042 -0.00100
S1 0.00063 0.00063 -0.00108
S2 -0.00078 -0.00066 0.00154
S3 -0.00021 -0.00042 -0.00136
S4 0.00099 0.00027 0.00077
S5 -0.00104 -0.00120 0.00000
S6 0.00140 0.00097 0.00046
S7 -0.00047 -0.00458 0.00303
S8 0.00074 -0.00029 -0.00055
S9 -0.00070 -0.00105 -0.00031
S10 0.00003 -0.00016 0.00107
S11 -0.00056 -0.00072 0.00008
S12 0.00026 -0.00030 0.00044
S13 0.00141 0.00005 0.00012
S14 -0.00095 0.00037 -0.00063
S15 0.00268 -0.00498 0.00923
S16 -0.00001 -0.00057 -0.00192
S17 -0.00492 0.00128 0.00570
S18 -0.00009 0.00082 0.00091
S19 -0.00285 -0.00045 0.00026
S20 -0.00089 -0.00009 -0.00025
S21 -0.00082 0.00106 0.00058
S22 -0.00096 0.00095 -0.00109
S23 -0.00151 -0.00540 0.00392
S24 0.00170 0.00020 0.00305
S25 -0.00136 0.00160 -0.00132
S26 -0.00061 0.00093 0.00117
S27 0.00851 -0.00364 0.00057
S28 -0.00021 0.00021 0.00074
S29 -0.00075 -0.00007 -0.00007
S30 -0.00004 0.00087 -0.00039
S31 0.00046 -0.00100 -0.00194
S32 0.00115 0.00149 -0.00020
Cl1 -0.00069 -0.00087 -0.00050
Cl2 0.00022 -0.00010 0.00030
Cl3 0.00026 -0.00183 0.00302
Cl4 -0.00193 0.00216 0.00640
Cl5 -0.03899 -0.00790 -0.07714
Cl6 -0.00072 0.00084 0.00163
Cl7 0.00576 0.00715 0.00391
Cl8 0.00027 0.00026 -0.00006
Ti1 -0.00126 0.00064 0.00033
Ti2 0.00073 0.00001 -0.00087
Ti3 0.00175 0.00462 -0.00504
Ti4 0.00191 0.00497 0.00124
Ti5 0.00945 -0.00433 0.00426
Ti6 0.00347 0.00789 0.00662
Ti7 -0.00007 -0.00084 0.00035
Ti8 0.01742 0.00274 0.03422
V1 0.00096 -0.00030 0.00023
V2 -0.00161 -0.00109 -0.00173
Nb1 -0.00168 -0.00107 -0.00241
Nb2 0.00113 -0.00154 0.00110
Ta1 0.00026 0.00229 0.00274
Ta2 0.00269 0.00138 -0.00126

Cl5 moved by -0.00506 -0.00205 -0.01397; energy -94052.815589
P1 -0.00170 0.00130 0.00210
P2 0.00138 0.00089 -0.00067
S1 0.00059 0.00036 -0.00051
S2 -0.00099 -0.00038 0.00137
S3 -0.00081 0.00056 -0.00054
S4 0.00133 -0.00001 -0.00013
S5 -0.00106 -0.00063 0.00032
S6 0.00182 0.00074 0.00015
S7 -0.00054 0.00610 -0.00308
S8 0.00079 -0.00059 -0.00058
S9 -0.00080 0.00004 -0.00124
S10 -0.00111 0.00043 0.00132
S11 0.00035 -0.00012 -0.00073
S12 -0.00048 0.00004 0.00081
S13 0.00110 0.00023 -0.00052
S14 0.00059 -0.00015 -0.00040
S15 -0.00272 -0.00030 -0.00798
S16 0.00032 -0.00113 -0.00219
S17 0.00342 -0.00242 -0.00619
S18 0.00037 0.00134 0.00228
S19 0.00337 -0.00030 -0.00184
S20 -0.00019 -0.00035 -0.00004
S21 0.00209 -0.00109 -0.00223
S22 -0.00049 0.00008 -0.00148
S23 0.00149 0.00648 -0.00748
S24 -0.00269 -0.00052 -0.00147
S25 0.00114 -0.00143 0.00022
S26 0.00025 0.00067 0.00095
S27 -0.00824 0.00532 -0.00121
S28 0.00017 0.00018 -0.00031
S29 0.00120 -0.00156 0.00070
S30 -0.00016 0.00083 -0.00071
S31 0.00140 -0.00054 0.00064
S32 -0.00081 0.00013 0.00058
Cl1 -0.00061 0.00051 -0.00138
Cl2 -0.00110 -0.00055 0.00099
Cl3 0.00031 0.00054 0.00048
Cl4 0.00248 -0.00331 -0.00539
Cl5 0.03791 0.00874 0.07375
Cl6 0.00082 0.00062 0.00063
Cl7 -0.00648 -0.00698 -0.00133
Cl8 0.00008 0.00046 0.00040
Ti1 -0.00145 -0.00041 0.00058
Ti2 0.00071 -0.00021 -0.00032
Ti3 -0.00008 -0.00179 -0.00041
Ti4 0.00067 -0.00001 0.00152
Ti5 -0.00945 0.00469 -0.00386
Ti6 -0.00903 -0.00843 -0.00562
Ti7 0.00380 0.00006 -0.00196
Ti8 -0.01487 -0.00172 -0.02971
V1 0.00080 -0.00032 -0.00037
V2 -0.00164 -0.00028 0.00155
Nb1 -0.00238 -0.00118 -0.00049
Nb2 0.00108 -0.00125 -0.00015
Ta1 -0.00152 -0.00114 -0.00261
Ta2 -0.00043 -0.00225 0.00370

Cl6 moved by 0.01500 -0.00025 -0.00019; energy -94052.815600
P1 -0.00110 0.00027 0.00190
P2 0.00645 -0.00030 0.00572
S1 0.00075 0.00051 -0.00078
S2 0.00084 0.00106 0.00118
S3 0.00389 -0.00361 -0.00329
S4 0.00151 0.00019 0.00062
S5 -0.00112 -0.00144 -0.00012
S6 0.00034 0.00094 0.00051
S7 -0.00044 0.00032 -0.00448
S8 0.00056 -0.00053 -0.00063
S9 -0.00068 -0.00067 -0.00043
S10 0.00287 -0.00037 0.00329
S11 -0.00001 -0.00085 -0.00021
S12 0.00055 0.00043 0.00035
S13 0.00120 0.00010 -0.00025
S14 -0.00290 0.00035 -0.00095
S15 0.00756 0.00149 -0.00711
S16 -0.00097 -0.00033 -0.00200
S17 -0.00013 -0.00194 -0.00153
S18 -0.00015 0.00060 0.00149
S19 0.00040 -0.00053 -0.00096
S20 -0.00150 0.00000 -0.00012
S21 0.00262 0.00011 -0.00080
S22 -0.00092 0.00018 -0.00128
S23 -0.00018 -0.00004 -0.00184
S24 0.00014 0.00022 0.00153
S25 0.00016 0.00020 -0.00092
S26 -0.00008 0.00068 0.00102
S27 0.00097 0.00066 -0.00125
S28 -0.00068 -0.00165 -0.00009
S29 0.00006 -0.00070 -0.00007
S30 -0.00028 0.00057 -0.00055
S31 0.00080 -0.00089 -0.00061
S32 -0.00033 0.00158 0.00069
Cl1 -0.00145 -0.00156 -0.00028
Cl2 -0.00053 -0.00027 0.00056
Cl3 0.00355 -0.00303 0.00493
Cl4 -0.00187 -0.00140 0.00221
Cl5 0.00024 0.00032 -0.00100
Cl6 -0.08179 0.00460 0.02066
Cl7 -0.00048 0.00049 0.00063
Cl8 -0.00061 0.00096 -0.00042
Ti1 -0.00129 0.00122 -0.00001
Ti2 -0.00134 0.00003 -0.00106
Ti3 0.04454 -0.01689 -0.02036
Ti4 0.00259 0.00351 0.00041
Ti5 -0.00023 -0.00006 0.00194
Ti6 -0.00261 -0.00025 0.00112
Ti7 0.00187 -0.00035 0.00012
Ti8 0.00284 -0.00044 0.00404
V1 0.00109 -0.00010 0.00030
V2 0.01480 0.01616 -0.00398
Nb1 -0.00126 -0.00109 -0.00243
Nb2 0.00169 -0.00067 0.00136
Ta1 -0.00077 0.00092 0.00246
Ta2 0.00089 0.00125 0.00071

Cl6 moved by -0.01500 0.00025 0.00019; energy -94052.815612
P1 -0.00140 0.00027 0.00126
P2 -0.00377 0.00082 -0.00721
S1 0.00047 0.00041 -0.00081
S2 -0.00265 -0.00214 0.00174
S3 -0.00491 0.00371 0.00139
S4 0.00080 0.00006 0.00003
S5 -0.00098 -0.00032 0.00041
S6 0.00292 0.00078 0.00010
S7 -0.00049 0.00131 0.00447
S8 0.00098 -0.00037 -0.00050
S9 -0.00083 -0.00036 -0.00119
S10 -0.00398 0.00068 -0.00091
S11 -0.00019 0.00003 -0.00042
S12 -0.00080 -0.00072 0.00088
S13 0.00132 0.00018 -0.00007
S14 0.00262 -0.00011 -0.00003
S15 -0.00740 -0.00670 0.00800
S16 0.00126 -0.00140 -0.00211
S17 -0.00155 0.00091 0.00128
S18 0.00042 0.00160 0.00171
S19 0.00025 -0.00016 -0.00072
S20 0.00042 -0.00043 -0.00020
S21 -0.00144 -0.00009 -0.00079
S22 -0.00053 0.00086 -0.00130
S23 0.00015 0.00101 -0.00162
S24 -0.00103 -0.00053 0.00010
S25 -0.00036 -0.00006 -0.00022
S26 -0.00027 0.00091 0.00109
S27 -0.00077 0.00107 0.00067
S28 0.00065 0.00198 0.00050
S29 0.00039 -0.00094 0.00073
S30 0.00007 0.00113 -0.00055
S31 0.00128 -0.00063 -0.00066
S32 0.00068 0.00000 -0.00043
Cl1 0.00008 0.00127 -0.00157
Cl2 -0.00036 -0.00039 0.00073
Cl3 -0.00289 0.00164 -0.00132
Cl4 0.00254 0.00007 -0.00136
Cl5 0.00026 0.00018 0.00063
Cl6 0.07934 -0.00208 -0.01687
Cl7 -0.00039 -0.00043 0.00199
Cl8 0.00102 -0.00027 0.00066
Ti1 -0.00148 -0.00097 0.00091
Ti2 0.00272 -0.00030 -0.00011
Ti3 -0.04050 0.01813 0.01342
Ti4 -0.00012 0.00140 0.00240
Ti5 0.00012 0.00053 -0.00136
Ti6 -0.00296 -0.00018 -0.00011
Ti7 0.00178 -0.00041 -0.00180
Ti8 -0.00185 0.00168 -0.00278
V1 0.00069 -0.00056 -0.00043
V2 -0.01788 -0.01694 0.00372
Nb1 -0.00282 -0.00114 -0.00047
Nb2 0.00047 -0.00209 -0.00038
Ta1 -0.00045 0.00024 -0.00237
Ta2 0.00136 -0.00217 0.00177

Cl6 moved by 0.00502 0.01413 -0.00019; energy -94052.815676
P1 -0.00092 -0.00084 0.00294
P2 0.00296 0.00144 0.00069
S1 0.00059 0.00033 -0.00094
S2 0.00114 0.00275 0.00121
S3 -0.00367 -0.00005 -0.00015
S4 0.00128 0.00048 0.00036
S5 -0.00117 -0.00067 0.00015
S6 0.00112 0.00129 0.00036
S7 -0.00184 0.00090 0.00320
S8 0.00063 0.00031 -0.00097
S9 -0.00098 -0.00042 -0.00093
S10 0.00057 -0.00026 0.00223
S11 -0.00055 -0.00010 -0.00031
S12 -0.00036 -0.00009 0.00088
S13 0.00130 0.00019 -0.00009
S14 -0.00139 0.00057 -0.00050
S15 0.00586 -0.00486 -0.00373
S16 0.00039 0.00163 -0.00298
S17 -0.00117 -0.00064 -0.00005
S18 -0.00027 0.00087 0.00188
S19 0.00017 -0.00035 -0.00089
S20 -0.00062 -0.00037 0.00041
S21 0.00083 -0.00010 -0.00081
S22 -0.00070 0.00008 -0.00086
S23 -0.00002 0.00090 -0.00189
S24 0.00014 0.00043 0.00350
S25 -0.00025 0.00000 -0.00049
S26 -0.00032 0.00082 0.00099
S27 0.00036 0.00044 -0.00043
S28 -0.00037 0.00395 0.00140
S29 0.00013 -0.00088 0.00061
S30 0.00009 0.00105 -0.00046
S31 0.00094 -0.00041 -0.00100
S32 -0.00027 0.00126 0.00165
Cl1 -0.00344 0.00402 -0.00016
Cl2 -0.00043 -0.00006 0.00034
Cl3 -0.00120 -0.00036 0.00089
Cl4 0.00071 0.00319 -0.00690
Cl5 0.00035 0.00018 -0.00038
Cl6 -0.02585 -0.06784 0.00771
Cl7 -0.00047 0.00024 0.00126
Cl8 -0.00066 0.00166 -0.00270
Ti1 -0.00027 -0.00074 -0.00001
Ti2 0.00154 -0.00007 -0.00106
Ti3 0.00241 0.01349 -0.00273
Ti4 0.00240 0.00112 0.00276
Ti5 -0.00007 0.00062 0.00015
Ti6 -0.00294 -0.00073 0.00086
Ti7 0.00271 0.00005 -0.00109
Ti8 0.00003 0.00275 0.00247
V1 0.00131 -0.00005 0.00040
V2 0.01834 0.03878 -0.00596
Nb1 -0.00182 -0.00379 -0.00115
Nb2 0.00171 -0.00190 -0.00103
Ta1 0.00000 0.00036 -0.00021
Ta2 0.00204 -0.00063 0.00146

Cl6 moved by -0.00502 -0.01413 0.00019; energy -94052.815674
P1 -0.00154 0.00138 0.00030
P2 -0.00027 -0.00096 -0.00235
S1 0.00065 0.00055 -0.00071
S2 -0.00305 -0.00390 0.00166
S3 0.00272 0.00025 -0.00181
S4 0.00109 -0.00017 0.00027
S5 -0.00095 -0.00101 0.00007
S6 0.00211 0.00040 0.00021
S7 0.00086 0.00067 -0.00307
S8 0.00084 -0.00118 -0.00011
S9 -0.00049 -0.00067 -0.00072
S10 -0.00165 0.00039 0.00002
S11 0.00036 -0.00074 -0.00025
S12 0.00014 -0.00013 0.00038
S13 0.00119 0.00004 -0.00017
S14 0.00088 -0.00044 -0.00063
S15 -0.00567 -0.00057 0.00500
S16 -0.00007 -0.00330 -0.00116
S17 -0.00044 -0.00047 -0.00031
S18 0.00049 0.00126 0.00133
S19 0.00049 -0.00030 -0.00086
S20 -0.00040 -0.00007 -0.00064
S21 0.00044 0.00015 -0.00086
S22 -0.00075 0.00089 -0.00172
S23 0.00000 0.00006 -0.00152
S24 -0.00102 -0.00074 -0.00182
S25 0.00008 0.00006 -0.00066
S26 -0.00003 0.00077 0.00111
S27 -0.00006 0.00128 -0.00008
S28 0.00033 -0.00353 -0.00097
S29 0.00028 -0.00080 0.00010
S30 -0.00031 0.00066 -0.00062
S31 0.00128 -0.00112 -0.00021
S32 0.00053 0.00040 -0.00131
Cl1 0.00220 -0.00444 -0.00173
Cl2 -0.00048 -0.00063 0.00094
Cl3 0.00183 -0.00090 0.00270
Cl4 0.00006 -0.00447 0.00743
Cl5 0.00011 0.00037 0.00006
Cl6 0.02433 0.06603 -0.00494
Cl7 -0.00041 -0.00013 0.00147
Cl8 0.00110 -0.00107 0.00297
Ti1 -0.00265 0.00098 0.00097
Ti2 0.00003 0.00009 -0.00020
Ti3 -0.00087 -0.01053 -0.00284
Ti4 -0.00012 0.00385 -0.00005
Ti5 -0.00012 -0.00013 0.00046
Ti6 -0.00270 0.00030 0.00011
Ti7 0.00110 -0.00085 -0.00024
Ti8 0.00063 -0.00147 -0.00131
V1 0.00050 -0.00065 -0.00058
V2 -0.01978 -0.03684 0.00517
Nb1 -0.00225 0.00154 -0.00172
Nb2 0.00048 -0.00085 0.00195
Ta1 -0.00124 0.00084 0.00037
Ta2 0.00025 -0.00020 0.00104

Cl6 moved by 0.00506 0.00205 0.01397; energy -94052.815916
P1 -0.00078 0.00086 0.00220
P2 0.00820 -0.00329 0.00696
S1 0.00061 0.00034 -0.00085
S2 -0.00030 0.00034 0.00117
S3 -0.00227 0.00090 -0.00048
S4 0.00102 0.00027 0.00026
S5 -0.00113 -0.00060 0.00015
S6 0.00137 0.00103 0.00036
S7 -0.00335 0.00331 0.00476
S8 0.00058 -0.00048 -0.00081
S9 -0.00085 -0.00046 -0.00097
S10 0.00209 0.00067 0.00468
S11 -0.00021 -0.00031 -0.00043
S12 -0.00048 -0.00011 0.00093
S13 0.00110 0.00031 -0.00015
S14 -0.00142 0.00009 -0.00014
S15 -0.00126 -0.00354 -0.00182
S16 -0.00031 -0.00075 -0.00358
S17 -0.00110 -0.00048 -0.00023
S18 -0.00031 0.00075 0.00192
S19 0.00015 -0.00032 -0.00087
S20 -0.00077 -0.00032 0.00022
S21 0.00093 -0.00010 -0.00069
S22 -0.00081 0.00043 -0.00091
S23 -0.00001 0.00053 -0.00180
S24 0.00037 0.00255 0.00205
S25 -0.00047 0.00015 -0.00042
S26 -0.00022 0.00083 0.00110
S27 -0.00001 0.00062 -0.00033
S28 -0.00003 0.00157 0.00032
S29 0.00028 -0.00081 0.00062
S30 -0.00013 0.00110 -0.00063
S31 0.00101 -0.00086 -0.00065
S32 -0.00017 0.00340 0.00749
Cl1 -0.00168 0.00100 -0.00123
Cl2 -0.00059 -0.00052 0.00076
Cl3 0.00133 -0.00151 0.00176
Cl4 -0.00107 -0.00686 0.00592
Cl5 0.00029 0.00017 0.00006
Cl6 -0.00986 -0.00880 -0.03900
Cl7 -0.00054 -0.00011 0.00136
Cl8 0.00046 -0.00044 0.00117
Ti1 -0.00103 -0.00030 0.00052
Ti2 0.00113 0.00000 -0.00052
Ti3 -0.00196 0.00511 0.00444
Ti4 0.00164 0.00279 0.00213
Ti5 0.00033 0.00040 -0.00011
Ti6 -0.00267 -0.00009 0.00026
Ti7 0.00500 -0.00092 -0.00187
Ti8 0.00172 0.00140 0.00047
V1 0.00113 0.00034 -0.00042
V2 0.00278 0.00584 0.00498
Nb1 -0.00208 -0.00191 -0.00087
Nb2 0.00191 -0.00260 -0.00056
Ta1 0.00101 -0.00004 -0.00036
Ta2 0.00148 -0.00058 0.00163

Cl6 moved by -0.00506 -0.00205 -0.01397; energy -94052.815883
P1 -0.00172 -0.00031 0.00096
P2 -0.00526 0.00371 -0.00822
S1 0.00061 0.00060 -0.00072
S2 -0.00145 -0.00137 0.00177
S3 0.00116 -0.00072 -0.00138
S4 0.00128 -0.00003 0.00039
S5 -0.00096 -0.00119 0.00016
S6 0.00185 0.00069 0.00027
S7 0.00249 -0.00181 -0.00483
S8 0.00098 -0.00042 -0.00034
S9 -0.00066 -0.00055 -0.00062
S10 -0.00333 -0.00032 -0.00237
S11 0.00000 -0.00051 -0.00021
S12 0.00024 -0.00018 0.00032
S13 0.00143 -0.00001 -0.00020
S14 0.00119 0.00018 -0.00079
S15 0.00120 -0.00180 0.00296
S16 0.00061 -0.00098 -0.00053
S17 -0.00054 -0.00060 -0.00006
S18 0.00059 0.00146 0.00127
S19 0.00050 -0.00039 -0.00081
S20 -0.00034 -0.00012 -0.00052
S21 0.00036 0.00009 -0.00090
S22 -0.00065 0.00064 -0.00166
S23 -0.00003 0.00043 -0.00167
S24 -0.00124 -0.00279 -0.00039
S25 0.00026 0.00001 -0.00071
S26 -0.00014 0.00077 0.00102
S27 0.00018 0.00113 -0.00026
S28 0.00000 -0.00120 0.00007
S29 0.00017 -0.00080 0.00002
S30 -0.00008 0.00061 -0.00048
S31 0.00103 -0.00066 -0.00063
S32 0.00055 -0.00176 -0.00691
Cl1 0.00036 -0.00133 -0.00066
Cl2 -0.00031 -0.00014 0.00054
Cl3 -0.00072 0.00020 0.00179
Cl4 0.00175 0.00575 -0.00525
Cl5 0.00023 0.00033 -0.00044
Cl6 0.00985 0.01015 0.04079
Cl7 -0.00033 0.00016 0.00125
Cl8 -0.00006 0.00111 -0.00089
Ti1 -0.00172 0.00053 0.00039
Ti2 0.00024 -0.00037 -0.00064
Ti3 0.00351 -0.00220 -0.00977
Ti4 0.00084 0.00215 0.00068
Ti5 -0.00039 0.00005 0.00072
Ti6 -0.00287 -0.00033 0.00075
Ti7 -0.00128 0.00012 0.00005
Ti8 -0.00075 -0.00017 0.00076
V1 0.00066 -0.00097 0.00029
V2 -0.00605 -0.00724 -0.00518
Nb1 -0.00199 -0.00033 -0.00203
Nb2 0.00028 -0.00021 0.00152
Ta1 -0.00229 0.00120 0.00041
Ta2 0.00078 -0.00030 0.00084

Cl7 moved by 0.01500 -0.00025 -0.00019; energy -94052.815734
P1 0.01142 -0.00453 -0.00243
P2 0.00143 0.00032 -0.00072
S1 0.00177 0.00220 -0.00100
S2 -0.00053 -0.00090 0.00148
S3 -0.00052 -0.00011 -0.00074
S4 0.00374 -0.00415 -0.00351
S5 -0.00193 -0.00084 0.00028
S6 0.00119 0.00020 0.00014
S7 -0.00109 0.00351 -0.00037
S8 -0.00103 -0.00063 0.00032
S9 0.00030 -0.00047 0.00084
S10 -0.00073 0.00018 0.00135
S11 0.00013 -0.00014 -0.00073
S12 -0.00017 -0.00093 0.00074
S13 0.00039 0.00030 -0.00009
S14 -0.00003 0.00028 -0.00035
S15 -0.00166 -0.00336 0.00024
S16 -0.00175 0.00002 -0.00253
S17 -0.00104 -0.00073 -0.00018
S18 0.00317 -0.00203 -0.00136
S19 -0.00081 -0.00080 -0.00342
S20 -0.00075 -0.00038 -0.00041
S21 0.00053 0.00004 -0.00077
S22 0.00449 0.00056 -0.00075
S23 -0.00020 0.00088 0.00117
S24 -0.00042 -0.00028 0.00016
S25 -0.00036 0.00003 -0.00076
S26 -0.00067 0.00039 0.00025
S27 -0.00147 -0.00138 -0.00044
S28 -0.00004 0.00063 -0.00102
S29 0.00011 -0.00081 0.00028
S30 -0.00020 0.00121 -0.00065
S31 0.00053 -0.00118 -0.00105
S32 0.00030 0.00017 0.00006
Cl1 -0.00083 -0.00022 -0.00108
Cl2 0.00180 -0.00266 0.00112
Cl3 0.00026 -0.00065 0.00162
Cl4 0.00253 -0.00014 -0.00121
Cl5 0.00379 0.00576 0.00405
Cl6 0.00004 0.00066 0.00105
Cl7 -0.06369 -0.01251 -0.01103
Cl8 0.00013 0.00024 0.00028
Ti1 -0.00236 -0.00029 -0.00004
Ti2 0.00114 0.00158 -0.00141
Ti3 0.00106 0.00159 -0.00147
Ti4 0.00140 0.00337 0.00153
Ti5 0.00140 -0.00008 0.00012
Ti6 0.01398 -0.00077 0.02020
Ti7 0.00215 0.00195 -0.00140
Ti8 0.01894 0.01858 -0.00354
V1 0.00132 0.00008 -0.00006
V2 -0.00115 -0.00066 0.00054
Nb1 -0.00070 -0.00054 0.00276
Nb2 0.00158 -0.00163 0.00321
Ta1 0.00073 0.00047 -0.00046
Ta2 0.00241 -0.00143 0.00114

Cl7 moved by -0.01500 0.00025 0.00019; energy -94052.815746
P1 -0.01418 0.00533 0.00584
P2 0.00128 0.00013 -0.00093
S1 -0.00052 -0.00115 -0.00058
S2 -0.00125 -0.00012 0.00143
S3 -0.00051 0.00024 -0.00113
S4 -0.00147 0.00443 0.00416
S5 -0.00018 -0.00101 0.00005
S6 0.00204 0.00151 0.00048
S7 0.00011 -0.00189 0.00033
S8 0.00259 -0.00028 -0.00147
S9 -0.00178 -0.00052 -0.00234
S10 -0.00035 0.00011 0.00106
S11 -0.00034 -0.00070 0.00006
S12 -0.00007 0.00066 0.00051
S13 0.00211 0.00000 -0.00033
S14 -0.00030 -0.00006 -0.00067
S15 0.00145 -0.00185 0.00069
S16 0.00208 -0.00175 -0.00159
S17 -0.00061 -0.00032 -0.00010
S18 -0.00276 0.00409 0.00445
S19 0.00145 0.00009 0.00186
S20 -0.00038 -0.00008 0.00011
S21 0.00073 -0.00007 -0.00080
S22 -0.00574 0.00043 -0.00184
S23 0.00017 0.00007 -0.00462
S24 -0.00048 -0.00004 0.00147
S25 0.00015 0.00014 -0.00035
S26 0.00031 0.00123 0.00188
S27 0.00167 0.00317 -0.00022
S28 0.00000 -0.00025 0.00144
S29 0.00034 -0.00080 0.00032
S30 0.00001 0.00049 -0.00046
S31 0.00128 -0.00030 -0.00031
S32 0.00004 0.00143 0.00030
Cl1 -0.00047 -0.00013 -0.00081
Cl2 -0.00275 0.00210 0.00015
Cl3 0.00030 -0.00063 0.00185
Cl4 -0.00201 -0.00110 0.00214
Cl5 -0.00326 -0.00536 -0.00447
Cl6 0.00008 0.00080 0.00121
Cl7 0.06307 0.01293 0.01390
Cl8 0.00021 0.00049 0.00006
Ti1 -0.00033 0.00052 0.00095
Ti2 0.00028 -0.00180 0.00023
Ti3 0.00058 0.00113 -0.00393
Ti4 0.00125 0.00160 0.00129
Ti5 -0.00142 0.00052 0.00047
Ti6 -0.01959 0.00037 -0.01998
Ti7 0.00159 -0.00265 -0.00025
Ti8 -0.01785 -0.01815 0.00515
V1 0.00042 -0.00067 -0.00009
V2 -0.00212 -0.00070 -0.00067
Nb1 -0.00339 -0.00171 -0.00566
Nb2 0.00062 -0.00113 -0.00218
Ta1 -0.00199 0.00066 0.00057
Ta2 -0.00012 0.00055 0.00131

Cl7 moved by 0.00502 0.01413 -0.00019; energy -94052.815640
P1 -0.00256 -0.00222 -0.00023
P2 0.00127 -0.00013 -0.00079
S1 0.00273 0.00400 -0.00133
S2 -0.00122 -0.00024 0.00134
S3 -0.00094 0.00087 -0.00092
S4 -0.00133 0.00427 0.00394
S5 -0.00193 -0.00041 0.00014
S6 0.00189 0.00140 0.00040
S7 0.00198 0.00737 -0.00161
S8 0.00096 -0.00020 -0.00086
S9 0.00002 -0.00074 0.00014
S10 -0.00091 0.00011 0.00121
S11 -0.00011 -0.00107 -0.00023
S12 -0.00067 0.00045 0.00047
S13 0.00085 0.00031 -0.00007
S14 -0.00002 -0.00008 -0.00064
S15 -0.00079 0.00047 -0.00612
S16 0.00151 -0.00139 -0.00190
S17 -0.00091 -0.00080 -0.00012
S18 0.00014 -0.00037 0.00152
S19 0.00020 -0.00047 0.00024
S20 -0.00059 -0.00040 -0.00002
S21 0.00060 -0.00011 -0.00062
S22 -0.00119 0.00165 -0.00117
S23 0.00055 -0.00008 -0.00336
S24 -0.00024 -0.00020 0.00061
S25 -0.00015 0.00008 -0.00069
S26 0.00023 0.00097 0.00154
S27 -0.00062 0.00787 0.00119
S28 0.00021 -0.00049 0.00066
S29 0.00011 -0.00054 0.00067
S30 -0.00064 0.00068 -0.00003
S31 0.00171 0.00425 -0.00848
S32 0.00016 0.00076 0.00018
Cl1 -0.00072 0.00061 -0.00237
Cl2 -0.00021 -0.00278 -0.00057
Cl3 0.00004 0.00031 0.00013
Cl4 0.00368 -0.00188 -0.00211
Cl5 0.00496 0.00515 0.00649
Cl6 0.00050 0.00075 0.00080
Cl7 -0.03365 -0.06809 0.00517
Cl8 -0.00078 0.00102 0.00111
Ti1 -0.00073 -0.00013 0.00072
Ti2 0.00113 -0.00226 0.00003
Ti3 0.00132 -0.00115 0.00039
Ti4 0.00340 0.00111 0.00567
Ti5 0.00082 -0.00025 -0.00087
Ti6 -0.00143 0.00798 0.01059
Ti7 0.00337 -0.00016 -0.00108
Ti8 0.02028 0.04004 -0.00607
V1 0.00195 -0.00164 -0.00060
V2 -0.00185 0.00019 0.00079
Nb1 -0.00340 -0.00160 -0.00493
Nb2 0.00118 -0.00055 0.00057
Ta1 -0.00079 -0.00258 0.00034
Ta2 0.00066 0.00032 0.00067

Cl7 moved by -0.00502 -0.01413 0.00019; energy -94052.815627
P1 0.00020 0.00271 0.00331
P2 0.00145 0.00057 -0.00084
S1 -0.00142 -0.00293 -0.00027
S2 -0.00056 -0.00079 0.00157
S3 -0.00009 -0.00072 -0.00099
S4 0.00366 -0.00401 -0.00331
S5 -0.00019 -0.00139 0.00016
S6 0.00134 0.00031 0.00021
S7 -0.00299 -0.00591 0.00152
S8 0.00050 -0.00066 -0.00022
S9 -0.00154 -0.00030 -0.00173
S10 -0.00016 0.00016 0.00116
S11 -0.00010 0.00020 -0.00040
S12 0.00044 -0.00069 0.00078
S13 0.00166 -0.00006 -0.00027
S14 -0.00035 0.00030 -0.00041
S15 0.00060 -0.00564 0.00714
S16 -0.00122 -0.00031 -0.00219
S17 -0.00073 -0.00028 -0.00020
S18 0.00009 0.00256 0.00170
S19 0.00044 -0.00022 -0.00177
S20 -0.00049 -0.00004 -0.00026
S21 0.00064 0.00010 -0.00099
S22 -0.00025 -0.00064 -0.00142
S23 -0.00053 0.00093 -0.00001
S24 -0.00067 -0.00010 0.00104
S25 -0.00007 0.00005 -0.00044
S26 -0.00059 0.00063 0.00058
S27 0.00085 -0.00633 -0.00187
S28 -0.00027 0.00086 -0.00022
S29 0.00032 -0.00111 -0.00003
S30 0.00042 0.00103 -0.00107
S31 -0.00004 -0.00556 0.00687
S32 0.00015 0.00089 0.00017
Cl1 -0.00062 -0.00095 0.00050
Cl2 -0.00052 0.00218 0.00191
Cl3 0.00053 -0.00157 0.00336
Cl4 -0.00314 0.00072 0.00305
Cl5 -0.00459 -0.00482 -0.00696
Cl6 -0.00038 0.00069 0.00147
Cl7 0.03447 0.07148 -0.00400
Cl8 0.00113 -0.00031 -0.00079
Ti1 -0.00201 0.00039 0.00019
Ti2 0.00033 0.00206 -0.00126
Ti3 0.00029 0.00385 -0.00580
Ti4 -0.00072 0.00398 -0.00282
Ti5 -0.00089 0.00069 0.00147
Ti6 -0.00381 -0.00842 -0.00927
Ti7 0.00037 -0.00065 -0.00048
Ti8 -0.02091 -0.04230 0.00856
V1 -0.00018 0.00110 0.00047
V2 -0.00143 -0.00154 -0.00093
Nb1 -0.00068 -0.00064 0.00204
Nb2 0.00100 -0.00221 0.00037
Ta1 -0.00041 0.00376 -0.00019
Ta2 0.00171 -0.00114 0.00178

Cl7 moved by 0.00506 0.00205 0.01397; energy -94052.815635
P1 -0.00246 -0.00268 0.00006
P2 0.00144 0.00043 -0.00103
S1 0.00139 0.00149 -0.00111
S2 -0.00116 -0.00019 0.00153
S3 -0.00049 0.00017 -0.00136
S4 -0.00152 0.00415 0.00444
S5 -0.00145 -0.00079 0.00028
S6 0.00200 0.00138 0.00051
S7 0.00004 -0.00032 -0.00057
S8 0.00192 0.00011 -0.00114
S9 0.00127 -0.00064 0.00250
S10 -0.00034 -0.00005 0.00117
S11 -0.00078 -0.00014 0.00055
S12 0.00004 -0.00013 0.00024
S13 0.00041 0.00023 0.00036
S14 -0.00084 0.00044 -0.00048
S15 0.00029 -0.01023 0.00757
S16 0.00094 -0.00155 -0.00279
S17 -0.00092 -0.00069 -0.00018
S18 0.00025 0.00085 0.00035
S19 -0.00065 0.00209 0.00528
S20 -0.00056 -0.00033 -0.00008
S21 0.00050 0.00047 -0.00066
S22 -0.00130 0.00086 -0.00050
S23 0.00279 -0.00111 0.00640
S24 -0.00043 -0.00028 0.00072
S25 -0.00024 -0.00003 -0.00082
S26 -0.00052 0.00146 0.00194
S27 0.00004 0.00190 -0.00076
S28 -0.00035 -0.00031 0.00111
S29 0.00012 -0.00063 0.00020
S30 0.00081 0.00034 -0.00034
S31 0.00188 -0.00693 0.00551
S32 0.00044 0.00052 0.00006
Cl1 -0.00086 -0.00130 0.00040
Cl2 0.00218 -0.00283 -0.00056
Cl3 0.00032 -0.00173 0.00321
Cl4 0.00039 -0.00170 -0.00091
Cl5 0.00482 0.00780 0.00282
Cl6 -0.00054 0.00086 0.00130
Cl7 -0.03530 -0.00650 -0.06933
Cl8 0.00102 -0.00018 -0.00024
Ti1 -0.00074 0.00034 0.00024
Ti2 0.00051 -0.00163 -0.00036
Ti3 0.00183 0.00566 -0.00428
Ti4 0.00031 0.00504 -0.00245
Ti5 0.00103 -0.00107 0.00029
Ti6 0.01737 0.00165 0.04178
Ti7 0.00170 -0.00007 -0.00036
Ti8 0.00364 0.01077 0.00649
V1 0.00078 0.00042 0.00063
V2 -0.00049 -0.00143 -0.00127
Nb1 -0.00338 -0.00147 -0.00603
Nb2 0.00251 -0.00179 0.00056
Ta1 -0.00087 0.00009 0.00089
Ta2 0.00127 -0.00082 -0.00188

Cl7 moved by -0.00506 -0.00205 -0.01397; energy -94052.815586
P1 0.00011 0.00316 0.00307
P2 0.00129 0.00002 -0.00062
S1 -0.00018 -0.00057 -0.00049
S2 -0.00063 -0.00085 0.00135
S3 -0.00051 -0.00002 -0.00056
S4 0.00386 -0.00388 -0.00383
S5 -0.00063 -0.00098 0.00000
S6 0.00121 0.00033 0.00007
S7 -0.00095 0.00201 0.00043
S8 -0.00045 -0.00099 0.00007
S9 -0.00270 -0.00037 -0.00399
S10 -0.00076 0.00026 0.00115
S11 0.00060 -0.00075 -0.00118
S12 -0.00029 -0.00009 0.00102
S13 0.00209 0.00003 -0.00070
S14 0.00042 -0.00026 -0.00060
S15 -0.00050 0.00492 -0.00654
S16 -0.00069 -0.00015 -0.00133
S17 -0.00071 -0.00041 -0.00014
S18 -0.00005 0.00131 0.00288
S19 0.00136 -0.00281 -0.00682
S20 -0.00053 -0.00012 -0.00017
S21 0.00074 -0.00047 -0.00094
S22 -0.00012 0.00011 -0.00207
S23 -0.00287 0.00225 -0.01004
S24 -0.00047 -0.00003 0.00093
S25 0.00002 0.00015 -0.00032
S26 0.00018 0.00014 0.00017
S27 0.00019 -0.00016 0.00014
S28 0.00027 0.00069 -0.00066
S29 0.00032 -0.00101 0.00046
S30 -0.00104 0.00137 -0.00079
S31 -0.00036 0.00570 -0.00728
S32 -0.00017 0.00116 0.00030
Cl1 -0.00048 0.00099 -0.00231
Cl2 -0.00292 0.00229 0.00198
Cl3 0.00024 0.00050 0.00027
Cl4 0.00028 0.00048 0.00176
Cl5 -0.00438 -0.00746 -0.00311
Cl6 0.00066 0.00059 0.00097
Cl7 0.03608 0.00575 0.07539
Cl8 -0.00070 0.00089 0.00055
Ti1 -0.00204 -0.00012 0.00070
Ti2 0.00100 0.00153 -0.00085
Ti3 -0.00017 -0.00295 -0.00103
Ti4 0.00236 -0.00006 0.00534
Ti5 -0.00115 0.00155 0.00024
Ti6 -0.02442 -0.00203 -0.04439
Ti7 0.00212 -0.00073 -0.00112
Ti8 -0.00243 -0.00949 -0.00496
V1 0.00100 -0.00095 -0.00078
V2 -0.00276 0.00008 0.00115
Nb1 -0.00069 -0.00076 0.00320
Nb2 -0.00037 -0.00093 0.00036
Ta1 -0.00032 0.00105 -0.00076
Ta2 0.00108 0.00005 0.00437

Cl8 moved by 0.01500 -0.00025 -0.00019; energy -94052.815549
P1 -0.00120 0.00040 0.00154
P2 0.00623 0.00710 -0.00206
S1 0.00074 0.00079 -0.00091
S2 0.00175 0.00020 0.00404
S3 -0.00027 0.00021 -0.00140
S4 0.00147 0.00036 0.00053
S5 -0.00113 -0.00100 0.00013
S6 0.00061 0.00084 0.00033
S7 -0.00068 0.00074 -0.00054
S8 -0.00058 -0.00010 -0.00030
S9 -0.00045 -0.00052 -0.00067
S10 -0.00052 0.00010 0.00127
S11 0.00336 -0.00303 -0.00285
S12 -0.00108 -0.00074 -0.00155
S13 0.00128 -0.00014 -0.00064
S14 -0.00014 0.00005 -0.00058
S15 -0.00017 -0.00271 0.00055
S16 0.00009 -0.00105 -0.00214
S17 -0.00066 -0.00090 0.00006
S18 -0.00005 0.00103 0.00155
S19 0.00082 -0.00134 -0.00123
S20 -0.00155 -0.00046 0.00077
S21 0.00046 -0.00023 -0.00065
S22 -0.00086 0.00051 -0.00121
S23 -0.00024 -0.00323 0.00012
S24 -0.00051 0.00064 0.00123
S25 0.00042 -0.00144 -0.00184
S26 0.00271 0.00286 0.00115
S27 0.00018 0.00070 -0.00055
S28 0.00048 0.00007 0.00049
S29 0.00279 -0.00111 0.00030
S30 -0.00246 0.00101 0.00011
S31 0.01037 -0.00876 0.00692
S32 0.00081 0.00147 0.00045
Cl1 -0.00126 0.00043 -0.00344
Cl2 -0.00298 0.00175 -0.00010
Cl3 0.00317 0.00152 0.00038
Cl4 0.00025 -0.00071 0.00051
Cl5 0.00032 -0.00088 0.00008
Cl6 -0.00077 0.00009 0.00180
Cl7 -0.00049 -0.00086 0.00231
Cl8 -0.08882 0.02212 -0.00204
Ti1 -0.00170 -0.00001 0.00149
Ti2 0.00099 -0.00056 -0.00086
Ti3 0.00193 0.00028 -0.00191
Ti4 0.04864 -0.01920 -0.01649
Ti5 -0.00016 0.00194 -0.00027
Ti6 0.00051 0.00441 -0.00227
Ti7 0.00223 0.00052 -0.00121
Ti8 0.00069 0.00133 0.00044
V1 0.02016 -0.00260 0.01812
V2 -0.00137 -0.00018 0.00012
Nb1 -0.00437 -0.00201 -0.00191
Nb2 0.00123 -0.00179 -0.00017
Ta1 -0.00086 0.00032 0.00179
Ta2 0.00069 0.00174 0.00112

Cl8 moved by -0.01500 0.00025 0.00019; energy -94052.815557
P1 -0.00132 0.00011 0.00163
P2 -0.00354 -0.00646 0.00047
S1 0.00048 0.00018 -0.00066
S2 -0.00357 -0.00125 -0.00118
S3 -0.00076 -0.00006 -0.00047
S4 0.00081 -0.00013 0.00012
S5 -0.00095 -0.00080 0.00020
S6 0.00265 0.00088 0.00031
S7 -0.00032 0.00084 0.00056
S8 0.00212 -0.00080 -0.00087
S9 -0.00104 -0.00048 -0.00089
S10 -0.00055 0.00027 0.00120
S11 -0.00353 0.00222 0.00216
S12 0.00084 0.00044 0.00273
S13 0.00125 0.00043 0.00026
S14 -0.00012 0.00023 -0.00040
S15 0.00011 -0.00260 0.00054
S16 0.00022 -0.00065 -0.00197
S17 -0.00097 -0.00016 -0.00034
S18 0.00032 0.00117 0.00164
S19 -0.00017 0.00061 -0.00045
S20 0.00043 0.00002 -0.00109
S21 0.00080 0.00022 -0.00094
S22 -0.00059 0.00053 -0.00136
S23 0.00016 0.00413 -0.00349
S24 -0.00039 -0.00103 0.00040
S25 -0.00067 0.00168 0.00077
S26 -0.00310 -0.00132 0.00093
S27 0.00002 0.00106 -0.00006
S28 -0.00052 0.00030 -0.00007
S29 -0.00243 -0.00047 0.00034
S30 0.00227 0.00071 -0.00120
S31 -0.00816 0.00708 -0.00796
S32 -0.00044 0.00010 -0.00012
Cl1 -0.00009 -0.00073 0.00153
Cl2 0.00205 -0.00227 0.00133
Cl3 -0.00245 -0.00279 0.00315
Cl4 0.00040 -0.00052 0.00028
Cl5 0.00021 0.00135 -0.00045
Cl6 0.00085 0.00136 0.00046
Cl7 -0.00039 0.00087 0.00030
Cl8 0.08643 -0.01973 0.00299
Ti1 -0.00104 0.00025 -0.00057
Ti2 0.00037 0.00021 -0.00028
Ti3 -0.00028 0.00246 -0.00362
Ti4 -0.04366 0.02237 0.01778
Ti5 0.00010 -0.00153 0.00089
Ti6 -0.00591 -0.00473 0.00320
Ti7 0.00140 -0.00126 -0.00053
Ti8 0.00037 -0.00011 0.00086
V1 -0.01818 0.00195 -0.01757
V2 -0.00186 -0.00117 -0.00031
Nb1 0.00032 -0.00025 -0.00098
Nb2 0.00090 -0.00095 0.00115
Ta1 -0.00043 0.00081 -0.00175
Ta2 0.00155 -0.00261 0.00131

Cl8 moved by 0.00502 0.01413 -0.00019; energy -94052.815913
P1 -0.00072 0.00107 0.00220
P2 0.00690 0.00690 -0.00542
S1 0.00047 0.00031 -0.00077
S2 0.00013 -0.00057 0.00287
S3 -0.00068 -0.00001 -0.00076
S4 0.00104 0.00018 0.00047
S5 -0.00118 -0.00080 0.00032
S6 0.00146 0.00079 0.00048
S7 -0.00051 0.00068 0.00018
S8 0.00039 -0.00194 -0.00028
S9 -0.00081 -0.00057 -0.00093
S10 -0.00060 0.00023 0.00107
S11 -0.00231 -0.00108 0.00029
S12 -0.00009 0.00019 0.00210
S13 0.00115 0.00018 0.00007
S14 -0.00021 0.00006 -0.00024
S15 0.00005 -0.00276 0.00050
S16 0.00003 -0.00110 -0.00214
S17 -0.00125 -0.00045 -0.00010
S18 -0.00027 0.00133 0.00146
S19 -0.00021 -0.00031 -0.00103
S20 -0.00082 -0.00080 0.00003
S21 0.00069 0.00026 -0.00084
S22 -0.00074 0.00080 -0.00095
S23 -0.00315 0.00397 -0.00047
S24 -0.00073 0.00703 0.00227
S25 -0.00044 0.00009 -0.00043
S26 0.00206 0.00503 0.00197
S27 -0.00009 0.00087 -0.00027
S28 -0.00009 0.00078 -0.00037
S29 0.00045 -0.00106 0.00014
S30 -0.00047 0.00156 -0.00114
S31 -0.00111 -0.00195 -0.00232
S32 0.00101 0.00225 0.00287
Cl1 -0.00147 0.00005 0.00109
Cl2 -0.00178 0.00372 -0.00619
Cl3 0.00163 -0.00143 0.00036
Cl4 0.00025 -0.00056 0.00012
Cl5 0.00025 0.00065 -0.00031
Cl6 0.00034 0.00171 0.00015
Cl7 -0.00059 0.00029 0.00110
Cl8 -0.01002 -0.03930 -0.00208
Ti1 -0.00086 -0.00014 0.00007
Ti2 0.00040 0.00024 -0.00162
Ti3 0.00107 0.00244 -0.00270
Ti4 0.00145 0.01355 0.00392
Ti5 0.00033 -0.00003 0.00048
Ti6 -0.00208 -0.00129 0.00107
Ti7 0.00299 -0.00117 -0.00172
Ti8 0.00051 0.00039 0.00070
V1 0.00518 0.00558 0.00536
V2 -0.00146 -0.00089 0.00074
Nb1 -0.00257 -0.00110 -0.00166
Nb2 0.00481 -0.00413 -0.00044
Ta1 -0.00027 0.00096 -0.00022
Ta2 0.00255 -0.00071 0.00091

Cl8 moved by -0.00502 -0.01413 0.00019; energy -94052.815903
P1 -0.00176 -0.00053 0.00100
P2 -0.00399 -0.00614 0.00369
S1 0.00074 0.00060 -0.00082
S2 -0.00190 -0.00044 0.00005
S3 -0.00033 0.00018 -0.00114
S4 0.00127 0.00008 0.00018
S5 -0.00091 -0.00094 -0.00003
S6 0.00178 0.00094 0.00014
S7 -0.00049 0.00088 -0.00009
S8 0.00114 0.00103 -0.00087
S9 -0.00070 -0.00047 -0.00070
S10 -0.00047 0.00010 0.00136
S11 0.00207 0.00031 -0.00092
S12 -0.00015 -0.00048 -0.00088
S13 0.00137 0.00010 -0.00038
S14 -0.00011 0.00020 -0.00075
S15 0.00005 -0.00264 0.00071
S16 0.00027 -0.00061 -0.00196
S17 -0.00039 -0.00065 -0.00021
S18 0.00051 0.00087 0.00174
S19 0.00084 -0.00038 -0.00067
S20 -0.00026 0.00035 -0.00032
S21 0.00057 -0.00024 -0.00077
S22 -0.00070 0.00023 -0.00160
S23 0.00320 -0.00305 -0.00303
S24 -0.00017 -0.00710 -0.00061
S25 0.00023 0.00004 -0.00072
S26 -0.00258 -0.00360 0.00016
S27 0.00030 0.00089 -0.00029
S28 0.00004 -0.00038 0.00075
S29 0.00003 -0.00058 0.00052
S30 0.00027 0.00017 0.00003
S31 0.00310 0.00050 0.00101
S32 -0.00065 -0.00063 -0.00245
Cl1 0.00018 -0.00038 -0.00295
Cl2 0.00093 -0.00449 0.00761
Cl3 -0.00101 0.00012 0.00315
Cl4 0.00049 -0.00072 0.00056
Cl5 0.00024 -0.00012 -0.00006
Cl6 -0.00028 -0.00022 0.00206
Cl7 -0.00029 -0.00019 0.00155
Cl8 0.01038 0.03959 0.00235
Ti1 -0.00194 0.00037 0.00086
Ti2 0.00100 -0.00052 0.00044
Ti3 0.00061 0.00044 -0.00291
Ti4 0.00096 -0.00849 -0.00112
Ti5 -0.00044 0.00049 0.00013
Ti6 -0.00354 0.00079 -0.00003
Ti7 0.00072 0.00039 0.00003
Ti8 0.00032 0.00085 0.00054
V1 -0.00346 -0.00622 -0.00552
V2 -0.00173 -0.00048 -0.00092
Nb1 -0.00150 -0.00120 -0.00121
Nb2 -0.00254 0.00133 0.00134
Ta1 -0.00101 0.00019 0.00032
Ta2 -0.00028 -0.00019 0.00159

Cl8 moved by 0.00506 0.00205 0.01397; energy -94052.815687
P1 -0.00087 0.00140 0.00046
P2 0.00262 0.00157 0.00012
S1 0.00021 0.00036 -0.00066
S2 0.00241 0.00017 0.00553
S3 -0.00103 0.00010 -0.00043
S4 0.00133 0.00020 0.00058
S5 -0.00099 -0.00079 0.00028
S6 0.00097 0.00057 0.00087
S7 -0.00055 0.00057 0.00065
S8 0.00097 -0.00083 0.00188
S9 -0.00099 -0.00057 -0.00100
S10 -0.00073 -0.00010 0.00109
S11 -0.00125 -0.00065 0.00005
S12 -0.00054 0.00164 0.00444
S13 0.00106 0.00029 -0.00006
S14 -0.00017 0.00009 -0.00033
S15 -0.00012 -0.00297 0.00084
S16 0.00007 -0.00114 -0.00139
S17 -0.00101 -0.00055 -0.00020
S18 -0.00014 0.00115 0.00146
S19 0.00009 -0.00041 -0.00100
S20 -0.00074 -0.00015 -0.00006
S21 0.00055 0.00016 -0.00080
S22 -0.00081 0.00076 -0.00128
S23 -0.00150 0.00324 -0.00389
S24 -0.00073 0.00120 0.00096
S25 -0.00055 0.00021 -0.00062
S26 0.00075 0.00191 0.00114
S27 -0.00012 0.00091 -0.00030
S28 -0.00011 0.00040 -0.00005
S29 0.00048 -0.00097 0.00003
S30 -0.00086 0.00131 -0.00043
S31 0.00497 -0.00377 -0.00402
S32 0.00086 0.00370 0.00060
Cl1 -0.00426 0.00205 0.00570
Cl2 0.00063 -0.00726 0.00510
Cl3 -0.00126 -0.00161 0.00072
Cl4 0.00036 -0.00086 0.00066
Cl5 0.00030 0.00036 -0.00043
Cl6 -0.00068 -0.00187 0.00274
Cl7 -0.00038 0.00046 0.00106
Cl8 -0.03030 -0.00144 -0.06494
Ti1 0.00067 -0.00101 -0.00040
Ti2 0.00065 0.00033 -0.00339
Ti3 0.00207 0.00327 -0.00431
Ti4 0.00743 0.00279 0.01014
Ti5 0.00005 0.00021 0.00060
Ti6 -0.00428 0.00012 0.00350
Ti7 0.00272 -0.00149 -0.00134
Ti8 0.00040 0.00077 0.00010
V1 0.02133 0.00006 0.03920
V2 -0.00126 -0.00014 0.00026
Nb1 -0.00280 -0.00149 -0.00155
Nb2 0.00232 -0.00241 0.00077
Ta1 0.00045 0.00088 -0.00036
Ta2 0.00231 -0.00074 0.00163

Cl8 moved by -0.00506 -0.00205 -0.01397; energy -94052.815697
P1 -0.00163 -0.00084 0.00270
P2 0.00005 -0.00111 -0.00171
S1 0.00101 0.00061 -0.00091
S2 -0.00431 -0.00124 -0.00274
S3 -0.00001 0.00006 -0.00146
S4 0.00095 0.00002 0.00008
S5 -0.00109 -0.00102 0.00005
S6 0.00227 0.00115 -0.00022
S7 -0.00045 0.00101 -0.00063
S8 0.00061 -0.00009 -0.00299
S9 -0.00051 -0.00043 -0.00056
S10 -0.00034 0.00050 0.00139
S11 0.00098 -0.00014 -0.00068
S12 0.00029 -0.00190 -0.00317
S13 0.00147 0.00001 -0.00032
S14 -0.00006 0.00021 -0.00063
S15 0.00007 -0.00234 0.00024
S16 0.00023 -0.00057 -0.00270
S17 -0.00063 -0.00051 -0.00008
S18 0.00042 0.00107 0.00172
S19 0.00055 -0.00031 -0.00068
S20 -0.00037 -0.00027 -0.00027
S21 0.00071 -0.00017 -0.00078
S22 -0.00065 0.00030 -0.00129
S23 0.00143 -0.00232 0.00041
S24 -0.00017 -0.00157 0.00068
S25 0.00034 -0.00004 -0.00051
S26 -0.00111 -0.00031 0.00097
S27 0.00030 0.00085 -0.00032
S28 0.00007 -0.00001 0.00047
S29 0.00000 -0.00064 0.00059
S30 0.00066 0.00039 -0.00067
S31 -0.00296 0.00225 0.00275
S32 -0.00046 -0.00206 -0.00024
Cl1 0.00308 -0.00249 -0.00781
Cl2 -0.00155 0.00654 -0.00376
Cl3 0.00186 0.00029 0.00284
Cl4 0.00028 -0.00037 0.00012
Cl5 0.00023 0.00012 0.00004
Cl6 0.00077 0.00339 -0.00055
Cl7 -0.00050 -0.00044 0.00153
Cl8 0.02941 0.00204 0.06199
Ti1 -0.00344 0.00127 0.00130
Ti2 0.00070 -0.00074 0.00225
Ti3 -0.00044 -0.00053 -0.00119
Ti4 -0.00531 0.00237 -0.00730
Ti5 -0.00010 0.00023 0.00000
Ti6 -0.00121 -0.00051 -0.00248
Ti7 0.00093 0.00072 -0.00045
Ti8 0.00065 0.00045 0.00121
V1 -0.01785 -0.00066 -0.03596
V2 -0.00198 -0.00122 -0.00046
Nb1 -0.00124 -0.00075 -0.00139
Nb2 -0.00017 -0.00037 0.00021
Ta1 -0.00172 0.00025 0.00047
Ta2 -0.00006 -0.00014 0.00083

Ti1 moved by 0.01500 -0.00025 -0.00019; energy -94052.815526
P1 0.00857 -0.00615 -0.00650
P2 0.00114 -0.00037 -0.00134
S1 0.03286 0.00033 0.02997
S2 0.00042 -0.00187 0.00095
S3 0.01083 0.01278 0.00008
S4 0.00262 0.00515 0.00425
S5 0.00592 -0.00335 -0.01234
S6 0.00028 0.00009 0.00024
S7 0.00012 0.00151 -0.00059
S8 -0.00127 -0.00411 0.00111
S9 0.02966 0.02734 -0.00424
S10 -0.00070 0.00069 0.00173
S11 0.01074 0.00155 0.00985
S12 0.00015 -0.00083 0.00106
S13 0.00816 -0.01164 -0.00123
S14 0.00098 0.00068 -0.00033
S15 0.00077 -0.00181 0.00032
S16 -0.00274 0.00108 -0.00481
S17 -0.00006 -0.00129 0.00212
S18 0.00016 0.00121 0.00170
S19 0.00100 0.00076 -0.00061
S20 -0.00030 -0.00006 -0.00025
S21 0.00023 0.00033 -0.00156
S22 -0.00046 0.00058 -0.00134
S23 0.00045 -0.00002 -0.00115
S24 -0.00045 0.00017 0.00093
S25 0.00053 0.00192 -0.00147
S26 -0.00013 0.00124 0.00002
S27 0.00057 0.00106 0.00110
S28 0.00016 0.00141 -0.00133
S29 -0.00025 -0.00165 0.00097
S30 0.00004 0.00113 -0.00098
S31 0.00171 -0.00083 0.00021
S32 0.00018 0.00092 0.00051
Cl1 0.00780 0.00575 0.00658
Cl2 -0.00062 -0.00019 0.00109
Cl3 0.00171 0.00022 0.00224
Cl4 0.00017 -0.00025 0.00046
Cl5 0.00027 0.00046 -0.00009
Cl6 0.00012 0.00200 0.00125
Cl7 -0.00146 0.00105 0.00226
Cl8 -0.00001 0.00100 0.00224
Ti1 -0.09063 -0.02638 -0.02254
Ti2 0.00088 0.00649 -0.00147
Ti3 -0.00559 -0.00593 0.00084
Ti4 -0.00638 0.00527 -0.00845
Ti5 -0.00139 -0.00040 -0.00060
Ti6 -0.00279 -0.00044 -0.00018
Ti7 0.00169 0.00018 -0.00183
Ti8 0.00040 0.00000 0.00058
V1 0.00033 -0.00034 -0.00103
V2 -0.00197 -0.00174 0.00004
Nb1 0.00015 -0.00056 0.01126
Nb2 0.00110 -0.00212 0.00126
Ta1 -0.00815 -0.00578 -0.00596
Ta2 -0.00749 -0.00624 -0.00507

Ti1 moved by -0.01500 0.00025 0.00019; energy -94052.815566
P1 -0.01089 0.00663 0.00964
P2 0.00159 0.00081 -0.00031
S1 -0.03228 0.00098 -0.03304
S2 -0.00221 0.00083 0.00189
S3 -0.01172 -0.01239 -0.00200
S4 0.00097 -0.00491 -0.00367
S5 -0.00802 0.00167 0.01261
S6 0.00292 0.00160 0.00032
S7 -0.00108 0.00002 0.00070
S8 0.00270 0.00321 -0.00216
S9 -0.03175 -0.02967 0.00321
S10 -0.00039 -0.00062 0.00046
S11 -0.01090 -0.00231 -0.01023
S12 -0.00037 0.00062 0.00021
S13 -0.00565 0.01193 0.00098
S14 -0.00154 -0.00061 -0.00082
S15 -0.00062 -0.00361 0.00094
S16 0.00305 -0.00278 0.00066
S17 -0.00153 0.00017 -0.00244
S18 0.00005 0.00091 0.00152
S19 -0.00033 -0.00142 -0.00111
S20 -0.00076 -0.00038 0.00004
S21 0.00102 -0.00029 -0.00005
S22 -0.00098 0.00037 -0.00125
S23 -0.00047 0.00099 -0.00228
S24 -0.00046 -0.00048 0.00071
S25 -0.00070 -0.00181 0.00030
S26 -0.00022 0.00036 0.00207
S27 -0.00024 0.00067 -0.00164
S28 -0.00019 -0.00102 0.00173
S29 0.00067 0.00002 -0.00029
S30 -0.00026 0.00057 -0.00012
S31 0.00049 -0.00069 -0.00144
S32 0.00004 0.00077 -0.00013
Cl1 -0.00990 -0.00572 -0.00814
Cl2 -0.00027 -0.00050 0.00019
Cl3 -0.00110 -0.00151 0.00134
Cl4 0.00061 -0.00104 0.00017
Cl5 0.00020 0.00008 -0.00026
Cl6 -0.00003 -0.00053 0.00097
Cl7 0.00057 -0.00092 0.00046
Cl8 0.00046 -0.00036 -0.00204
Ti1 0.08833 0.02689 0.02382
Ti2 0.00067 -0.00625 0.00016
Ti3 0.00728 0.00890 -0.00645
Ti4 0.00875 -0.00028 0.01126
Ti5 0.00122 0.00087 0.00120
Ti6 -0.00284 0.00001 0.00116
Ti7 0.00217 -0.00100 0.00061
Ti8 0.00030 0.00125 0.00063
V1 0.00149 -0.00034 0.00085
V2 -0.00122 0.00033 -0.00026
Nb1 -0.00422 -0.00169 -0.01395
Nb2 0.00108 -0.00060 -0.00033
Ta1 0.00681 0.00690 0.00605
Ta2 0.00967 0.00532 0.00749

Ti1 moved by 0.00502 0.01413 -0.00019; energy -94052.814886
P1 0.00166 -0.00150 -0.00036
P2 0.00112 0.00127 -0.00098
S1 0.00903 0.00914 0.00302
S2 -0.00177 0.00077 0.00136
S3 0.01525 0.04839 -0.00132
S4 0.00437 0.00205 0.00416
S5 -0.00019 0.01032 0.00688
S6 0.00272 0.00132 0.00062
S7 -0.00003 -0.00080 0.00106
S8 0.00127 -0.00016 -0.00085
S9 0.03131 0.04161 -0.00576
S10 -0.00202 0.00055 0.00240
S11 0.00524 0.01052 0.00181
S12 -0.00085 -0.00125 0.00119
S13 0.00248 0.04055 0.00170
S14 0.00104 0.00138 -0.00034
S15 0.00025 -0.00483 0.00047
S16 -0.00167 0.00024 -0.00388
S17 0.00030 -0.00214 0.00227
S18 -0.00037 0.00094 0.00233
S19 0.00137 0.00187 0.00011
S20 0.00001 -0.00077 0.00014
S21 0.00024 -0.00065 0.00091
S22 0.00007 -0.00009 -0.00117
S23 0.00013 0.00262 -0.00048
S24 -0.00032 -0.00066 0.00088
S25 0.00097 0.00060 -0.00020
S26 0.00054 0.00089 0.00102
S27 0.00049 -0.00042 0.00256
S28 0.00090 0.00134 0.00051
S29 0.00001 -0.00039 0.00101
S30 0.00035 0.00117 -0.00077
S31 0.00126 0.00051 0.00016
S32 0.00005 0.00064 0.00060
Cl1 0.00012 0.00650 -0.00340
Cl2 -0.00081 0.00011 0.00097
Cl3 0.00044 -0.00070 0.00032
Cl4 0.00187 -0.00135 -0.00016
Cl5 0.00020 0.00019 0.00043
Cl6 0.00109 -0.00006 0.00054
Cl7 -0.00114 0.00028 0.00206
Cl8 -0.00003 0.00036 -0.00019
Ti1 -0.05858 -0.16578 0.02118
Ti2 0.01020 -0.00179 0.00048
Ti3 -0.00496 0.00840 0.00066
Ti4 0.00247 0.00005 0.00493
Ti5 -0.00162 -0.00022 -0.00273
Ti6 -0.00320 -0.00101 -0.00058
Ti7 0.00218 0.00139 -0.00236
Ti8 -0.00037 0.00264 0.00039
V1 0.00121 -0.00087 -0.00049
V2 -0.00212 -0.00012 0.00002
Nb1 -0.00358 -0.00238 0.00104
Nb2 0.00065 -0.00113 -0.00058
Ta1 -0.00886 -0.00098 -0.02267
Ta2 -0.01037 -0.00863 -0.02095

Ti1 moved by -0.00502 -0.01413 0.00019; energy -94052.814886
P1 -0.00410 0.00209 0.00355
P2 0.00161 -0.00080 -0.00066
S1 -0.00776 -0.00818 -0.00434
S2 -0.00004 -0.00176 0.00151
S3 -0.01483 -0.04459 -0.00105
S4 -0.00204 -0.00194 -0.00347
S5 -0.00174 -0.01201 -0.00640
S6 0.00052 0.00038 -0.00004
S7 -0.00092 0.00234 -0.00093
S8 0.00021 -0.00072 -0.00023
S9 -0.03472 -0.04559 0.00542
S10 0.00094 -0.00043 -0.00019
S11 -0.00552 -0.01134 -0.00269
S12 0.00060 0.00105 0.00011
S13 0.00033 -0.04337 -0.00165
S14 -0.00155 -0.00125 -0.00081
S15 -0.00007 -0.00060 0.00080
S16 0.00200 -0.00197 -0.00025
S17 -0.00188 0.00101 -0.00263
S18 0.00059 0.00118 0.00088
S19 -0.00071 -0.00252 -0.00187
S20 -0.00103 0.00033 -0.00035
S21 0.00097 0.00072 -0.00258
S22 -0.00153 0.00106 -0.00140
S23 -0.00015 -0.00167 -0.00296
S24 -0.00058 0.00035 0.00076
S25 -0.00112 -0.00049 -0.00098
S26 -0.00090 0.00070 0.00111
S27 -0.00017 0.00214 -0.00306
S28 -0.00094 -0.00097 -0.00010
S29 0.00038 -0.00125 -0.00031
S30 -0.00055 0.00054 -0.00031
S31 0.00096 -0.00205 -0.00138
S32 0.00020 0.00105 -0.00022
Cl1 -0.00148 -0.00679 0.00158
Cl2 -0.00008 -0.00081 0.00030
Cl3 0.00019 -0.00059 0.00326
Cl4 -0.00111 0.00006 0.00078
Cl5 0.00025 0.00038 -0.00075
Cl6 -0.00100 0.00154 0.00167
Cl7 0.00027 -0.00015 0.00068
Cl8 0.00047 0.00028 0.00039
Ti1 0.05587 0.16826 -0.02180
Ti2 -0.00853 0.00189 -0.00173
Ti3 0.00653 -0.00540 -0.00623
Ti4 -0.00018 0.00494 -0.00220
Ti5 0.00141 0.00067 0.00335
Ti6 -0.00245 0.00059 0.00156
Ti7 0.00166 -0.00221 0.00109
Ti8 0.00103 -0.00139 0.00079
V1 0.00060 0.00017 0.00032
V2 -0.00107 -0.00130 -0.00025
Nb1 -0.00048 0.00013 -0.00391
Nb2 0.00154 -0.00159 0.00147
Ta1 0.00746 0.00203 0.02267
Ta2 0.01264 0.00783 0.02360

Ti1 moved by 0.00506 0.00205 0.01397; energy -94052.814876
P1 0.00246 -0.00144 -0.00092
P2 0.00131 0.00021 -0.00005
S1 0.03420 0.00049 0.04418
S2 -0.00133 -0.00116 0.00227
S3 0.00650 0.00587 0.01026
S4 0.00424 0.00452 0.00375
S5 -0.00162 0.00722 0.04307
S6 0.00203 0.00107 0.00050
S7 -0.00013 0.00192 0.00220
S8 -0.00107 -0.00257 0.00089
S9 0.00754 0.00328 0.00682
S10 0.00025 -0.00002 0.00117
S11 0.01435 0.00499 0.04409
S12 0.00076 0.00069 0.00146
S13 0.00136 0.00781 0.00944
S14 0.00006 0.00012 -0.00069
S15 0.00041 -0.00175 0.00182
S16 0.00030 -0.00040 -0.00142
S17 0.00012 -0.00018 0.00019
S18 -0.00013 0.00149 0.00140
S19 0.00072 0.00168 -0.00194
S20 -0.00029 -0.00003 -0.00074
S21 0.00050 0.00064 -0.00056
S22 -0.00016 0.00049 -0.00215
S23 0.00017 0.00105 -0.00312
S24 -0.00057 0.00019 0.00065
S25 0.00091 0.00142 -0.00199
S26 -0.00165 0.00175 0.00109
S27 0.00138 0.00198 0.00191
S28 0.00012 0.00060 -0.00135
S29 -0.00049 0.00056 -0.00025
S30 0.00073 0.00112 0.00042
S31 0.00132 -0.00104 -0.00293
S32 0.00015 0.00090 -0.00033
Cl1 0.00128 -0.00137 0.00601
Cl2 0.00114 -0.00087 0.00011
Cl3 0.00053 -0.00171 0.00219
Cl4 0.00015 -0.00030 0.00066
Cl5 0.00017 0.00081 -0.00024
Cl6 -0.00020 0.00065 0.00134
Cl7 -0.00129 0.00082 0.00157
Cl8 0.00105 -0.00022 -0.00041
Ti1 -0.05888 -0.00576 -0.16857
Ti2 -0.00113 0.00260 -0.00239
Ti3 0.00144 0.00439 -0.00611
Ti4 -0.00423 0.00680 0.00782
Ti5 -0.00120 -0.00202 0.00009
Ti6 -0.00362 -0.00031 0.00228
Ti7 0.00130 -0.00081 -0.00036
Ti8 -0.00011 -0.00020 -0.00009
V1 0.00023 -0.00014 0.00042
V2 -0.00146 -0.00128 -0.00045
Nb1 0.00625 -0.00131 -0.00208
Nb2 0.00165 -0.00226 0.00289
Ta1 -0.01063 -0.02107 -0.00577
Ta2 -0.00687 -0.01992 0.00198

Ti1 moved by -0.00506 -0.00205 -0.01397; energy -94052.814862
P1 -0.00490 0.00195 0.00418
P2 0.00142 0.00025 -0.00161
S1 -0.03500 0.00121 -0.04904
S2 -0.00047 0.00015 0.00059
S3 -0.00752 -0.00602 -0.01220
S4 -0.00184 -0.00417 -0.00329
S5 -0.00020 -0.00908 -0.04607
S6 0.00120 0.00064 0.00005
S7 -0.00084 -0.00040 -0.00212
S8 0.00254 0.00169 -0.00198
S9 -0.00897 -0.00411 -0.00842
S10 -0.00135 0.00011 0.00104
S11 -0.01330 -0.00572 -0.04119
S12 -0.00099 -0.00092 -0.00020
S13 0.00130 -0.00739 -0.00973
S14 -0.00061 -0.00002 -0.00045
S15 -0.00025 -0.00368 -0.00058
S16 0.00004 -0.00132 -0.00270
S17 -0.00169 -0.00096 -0.00049
S18 0.00036 0.00063 0.00182
S19 -0.00006 -0.00233 0.00022
S20 -0.00075 -0.00041 0.00053
S21 0.00072 -0.00060 -0.00106
S22 -0.00130 0.00048 -0.00042
S23 -0.00018 -0.00008 -0.00028
S24 -0.00033 -0.00051 0.00099
S25 -0.00107 -0.00137 0.00084
S26 0.00132 -0.00015 0.00103
S27 -0.00106 -0.00027 -0.00245
S28 -0.00016 -0.00020 0.00175
S29 0.00088 -0.00224 0.00097
S30 -0.00093 0.00058 -0.00150
S31 0.00090 -0.00048 0.00173
S32 0.00008 0.00079 0.00072
Cl1 -0.00264 0.00113 -0.00779
Cl2 -0.00206 0.00019 0.00118
Cl3 0.00010 0.00042 0.00141
Cl4 0.00065 -0.00101 -0.00004
Cl5 0.00029 -0.00025 -0.00008
Cl6 0.00028 0.00084 0.00088
Cl7 0.00040 -0.00069 0.00116
Cl8 -0.00060 0.00085 0.00062
Ti1 0.05636 0.00491 0.17269
Ti2 0.00269 -0.00248 0.00113
Ti3 0.00022 -0.00149 0.00053
Ti4 0.00646 -0.00178 -0.00505
Ti5 0.00101 0.00254 0.00049
Ti6 -0.00201 -0.00013 -0.00133
Ti7 0.00257 -0.00001 -0.00089
Ti8 0.00079 0.00147 0.00130
V1 0.00159 -0.00055 -0.00061
V2 -0.00174 -0.00013 0.00022
Nb1 -0.01026 -0.00096 -0.00073
Nb2 0.00052 -0.00046 -0.00198
Ta1 0.00940 0.02249 0.00596
Ta2 0.00900 0.01901 0.00034

Ti2 moved by 0.01500 -0.00025 -0.00019; energy -94052.815197
P1 -0.00840 -0.01371 0.01296
P2 0.00115 -0.00055 -0.00131
S1 0.00219 -0.00135 -0.00193
S2 0.02848 0.00233 0.01925
S3 0.02024 -0.00152 -0.00419
S4 0.01614 0.01471 -0.00161
S5 -0.00321 -0.00211 -0.00062
S6 0.00802 -0.00179 -0.00651
S7 -0.00320 0.00224 -0.00220
S8 0.02210 0.00472 -0.00403
S9 -0.00041 -0.00111 -0.00028
S10 0.03978 0.02125 -0.00832
S11 0.00150 -0.00072 -0.00124
S12 0.01601 0.00389 0.00624
S13 0.00201 0.00043 0.00011
S14 0.00234 -0.01614 -0.00268
S15 -0.00033 -0.00031 0.00021
S16 0.00053 0.00005 -0.00626
S17 -0.00051 -0.00050 -0.00036
S18 0.00039 0.00006 0.00266
S19 0.00048 0.00007 -0.00086
S20 -0.00075 0.00028 0.00095
S21 0.00067 0.00025 -0.00068
S22 -0.00112 -0.00043 -0.00211
S23 -0.00001 0.00069 -0.00150
S24 -0.00016 0.00015 0.00091
S25 -0.00082 0.00085 -0.00250
S26 0.00040 0.00411 0.00039
S27 0.00257 0.00185 -0.00252
S28 0.00009 0.00062 0.00168
S29 0.00119 -0.00054 0.00030
S30 0.00068 -0.00039 -0.00060
S31 0.00095 -0.00040 0.00084
S32 0.00028 0.00238 0.00032
Cl1 -0.00302 -0.00119 0.00055
Cl2 0.00001 0.00052 0.00163
Cl3 0.00057 -0.00083 0.00408
Cl4 0.00079 0.00279 0.00071
Cl5 0.00018 0.00095 -0.00027
Cl6 -0.00192 0.00227 0.00209
Cl7 -0.00004 0.00042 0.00096
Cl8 0.00054 -0.00009 0.00006
Ti1 -0.00130 0.00995 -0.00309
Ti2 -0.13601 -0.00832 -0.00830
Ti3 0.00785 -0.00605 -0.00783
Ti4 0.00094 0.00374 -0.00024
Ti5 -0.00024 -0.00039 0.00068
Ti6 -0.00243 -0.00160 -0.00015
Ti7 -0.00616 -0.00822 0.00186
Ti8 0.00125 -0.00143 0.00135
V1 -0.00367 0.00267 -0.00611
V2 -0.00178 -0.00230 -0.00016
Nb1 -0.01136 -0.00803 -0.00414
Nb2 -0.00019 -0.00202 0.00064
Ta1 0.00608 -0.00074 0.02066
Ta2 0.00067 -0.00150 0.00044

Ti2 moved by -0.01500 0.00025 0.00019; energy -94052.815169
P1 0.00589 0.01436 -0.00957
P2 0.00159 0.00100 -0.00038
S1 -0.00101 0.00223 0.00029
S2 -0.02956 -0.00375 -0.01524
S3 -0.02462 0.00182 0.00245
S4 -0.01394 -0.01489 0.00248
S5 0.00113 0.00044 0.00086
S6 -0.00499 0.00341 0.00730
S7 0.00223 -0.00070 0.00229
S8 -0.01900 -0.00626 0.00241
S9 -0.00105 0.00001 -0.00138
S10 -0.03979 -0.02006 0.00989
S11 -0.00172 -0.00008 0.00068
S12 -0.01639 -0.00399 -0.00543
S13 0.00046 -0.00014 -0.00035
S14 -0.00294 0.01651 0.00125
S15 0.00052 -0.00512 0.00104
S16 -0.00018 -0.00176 0.00202
S17 -0.00108 -0.00062 0.00000
S18 -0.00021 0.00196 0.00061
S19 0.00017 -0.00072 -0.00086
S20 -0.00030 -0.00075 -0.00106
S21 0.00056 -0.00019 -0.00094
S22 -0.00033 0.00131 -0.00049
S23 -0.00002 0.00028 -0.00190
S24 -0.00074 -0.00048 0.00073
S25 0.00065 -0.00078 0.00138
S26 -0.00078 -0.00262 0.00173
S27 -0.00216 -0.00015 0.00199
S28 -0.00014 -0.00026 -0.00124
S29 -0.00078 -0.00112 0.00043
S30 -0.00088 0.00210 -0.00049
S31 0.00127 -0.00111 -0.00202
S32 -0.00013 -0.00062 0.00011
Cl1 0.00166 0.00088 -0.00240
Cl2 -0.00090 -0.00118 -0.00033
Cl3 0.00007 -0.00045 -0.00049
Cl4 0.00002 -0.00404 -0.00010
Cl5 0.00028 -0.00040 -0.00006
Cl6 0.00201 -0.00077 0.00013
Cl7 -0.00086 -0.00031 0.00177
Cl8 -0.00008 0.00073 0.00017
Ti1 -0.00163 -0.00979 0.00405
Ti2 0.13869 0.00838 0.00687
Ti3 -0.00627 0.00895 0.00223
Ti4 0.00136 0.00123 0.00295
Ti5 0.00005 0.00087 -0.00009
Ti6 -0.00319 0.00115 0.00110
Ti7 0.00988 0.00737 -0.00286
Ti8 -0.00056 0.00270 -0.00015
V1 0.00543 -0.00335 0.00582
V2 -0.00142 0.00087 -0.00007
Nb1 0.00722 0.00594 0.00119
Nb2 0.00239 -0.00062 0.00025
Ta1 -0.00745 0.00193 -0.02066
Ta2 0.00161 0.00063 0.00203

Ti2 moved by 0.00502 0.01413 -0.00019; energy -94052.814839
P1 -0.01066 0.00991 0.00500
P2 0.00160 0.00055 -0.00334
S1 -0.00022 0.00146 -0.00053
S2 0.00539 0.01110 0.00153
S3 0.01434 0.01137 0.00062
S4 0.01918 0.04055 0.00450
S5 -0.00013 -0.00038 -0.00013
S6 0.00433 0.01287 0.00226
S7 -0.00152 0.00169 -0.00126
S8 -0.00187 0.01620 0.00213
S9 -0.00167 -0.00072 -0.00075
S10 0.04575 0.02286 -0.01858
S11 -0.00077 -0.00078 -0.00005
S12 0.00832 0.01450 0.01310
S13 0.00150 0.00065 0.00013
S14 -0.02714 0.04364 0.00171
S15 0.00136 -0.00344 0.00017
S16 0.00011 -0.00084 0.00035
S17 -0.00075 -0.00084 -0.00005
S18 -0.00096 -0.00359 0.00360
S19 0.00047 -0.00085 -0.00062
S20 -0.00007 -0.00230 0.00576
S21 0.00103 -0.00032 -0.00035
S22 -0.00140 -0.00386 0.00063
S23 0.00008 0.00038 -0.00145
S24 -0.00063 -0.00071 0.00100
S25 0.00060 0.00000 -0.00053
S26 0.00030 0.00004 0.00267
S27 0.00544 0.00142 -0.00115
S28 0.00072 -0.00342 0.00600
S29 0.00086 -0.00030 0.00027
S30 0.00022 0.00069 0.00159
S31 0.00101 -0.00050 -0.00051
S32 -0.00338 0.00426 0.00312
Cl1 -0.00051 -0.00001 -0.00100
Cl2 -0.00054 -0.00067 0.00007
Cl3 0.00026 -0.00023 0.00213
Cl4 0.00112 -0.00119 0.00000
Cl5 0.00041 -0.00021 -0.00006
Cl6 -0.00046 0.00116 0.00162
Cl7 0.00131 -0.00263 -0.00048
Cl8 0.00004 0.00075 0.00072
Ti1 0.00481 -0.00043 0.00026
Ti2 -0.05647 -0.17543 0.01722
Ti3 0.00291 -0.00083 -0.00449
Ti4 0.00160 0.00171 0.00092
Ti5 -0.00100 0.00047 -0.00083
Ti6 -0.00285 0.00048 0.00113
Ti7 -0.00072 0.00037 -0.00974
Ti8 -0.00059 0.00288 0.00087
V1 0.00190 -0.00163 0.00133
V2 -0.00208 0.00074 -0.00038
Nb1 -0.01066 -0.00091 -0.03383
Nb2 0.00026 0.00394 -0.00541
Ta1 -0.00197 -0.00114 0.00311
Ta2 0.00185 0.00151 -0.00009

Ti2 moved by -0.00502 -0.01413 0.00019; energy -94052.814862
P1 0.00819 -0.00854 -0.00170
P2 0.00116 -0.00008 0.00154
S1 0.00136 -0.00058 -0.00113
S2 -0.00668 -0.01232 0.00170
S3 -0.01668 -0.01062 -0.00272
S4 -0.01803 -0.04498 -0.00295
S5 -0.00190 -0.00130 0.00038
S6 -0.00153 -0.01109 -0.00099
S7 0.00037 0.00004 0.00126
S8 0.00453 -0.01774 -0.00418
S9 0.00005 -0.00031 -0.00084
S10 -0.04470 -0.01785 0.01981
S11 0.00049 -0.00015 -0.00049
S12 -0.00850 -0.01394 -0.01234
S13 0.00101 -0.00053 -0.00046
S14 0.02750 -0.03863 -0.00362
S15 -0.00096 -0.00195 0.00103
S16 0.00025 -0.00102 -0.00445
S17 -0.00086 -0.00029 -0.00027
S18 0.00113 0.00546 -0.00008
S19 0.00022 0.00014 -0.00109
S20 -0.00094 0.00173 -0.00553
S21 0.00024 0.00033 -0.00128
S22 0.00002 0.00456 -0.00291
S23 -0.00011 0.00053 -0.00192
S24 -0.00031 0.00035 0.00065
S25 -0.00069 0.00010 -0.00064
S26 -0.00066 0.00141 -0.00041
S27 -0.00476 0.00046 0.00060
S28 -0.00076 0.00354 -0.00533
S29 -0.00050 -0.00129 0.00045
S30 -0.00046 0.00089 -0.00256
S31 0.00122 -0.00108 -0.00068
S32 0.00345 -0.00234 -0.00254
Cl1 -0.00082 -0.00031 -0.00087
Cl2 -0.00038 -0.00009 0.00120
Cl3 0.00027 -0.00098 0.00149
Cl4 -0.00049 -0.00032 0.00054
Cl5 0.00006 0.00071 -0.00024
Cl6 0.00050 0.00043 0.00063
Cl7 -0.00216 0.00264 0.00320
Cl8 0.00049 -0.00008 -0.00046
Ti1 -0.00751 0.00087 0.00068
Ti2 0.05659 0.16959 -0.01627
Ti3 -0.00105 0.00330 -0.00115
Ti4 0.00067 0.00330 0.00173
Ti5 0.00077 -0.00006 0.00138
Ti6 -0.00279 -0.00073 -0.00021
Ti7 0.00402 -0.00133 0.00694
Ti8 0.00126 -0.00155 0.00028
V1 -0.00003 0.00082 -0.00148
V2 -0.00112 -0.00200 0.00022
Nb1 0.00667 -0.00074 0.03036
Nb2 0.00186 -0.00628 0.00578
Ta1 0.00067 0.00203 -0.00268
Ta2 0.00043 -0.00213 0.00255

Ti2 moved by 0.00506 0.00205 0.01397; energy -94052.814914
P1 0.00091 0.00509 -0.00220
P2 0.00168 -0.00017 0.00165
S1 -0.00012 -0.00024 0.00022
S2 0.03139 0.00042 0.02952
S3 0.00699 0.00215 0.01003
S4 0.00591 0.00749 0.00969
S5 -0.00066 -0.00078 0.00033
S6 -0.00619 0.01258 0.03059
S7 -0.00050 0.00118 0.00139
S8 0.00043 -0.00134 0.01869
S9 0.00010 -0.00062 -0.00014
S10 0.00969 0.00817 0.00828
S11 0.00112 0.00015 -0.00007
S12 0.01538 0.01160 0.04210
S13 0.00181 -0.00004 -0.00017
S14 0.00134 0.00889 0.00956
S15 -0.00002 -0.00212 0.00139
S16 -0.00031 -0.00026 0.00103
S17 -0.00128 -0.00002 -0.00034
S18 0.00154 0.00268 -0.00003
S19 0.00054 -0.00024 -0.00123
S20 -0.00079 0.00199 -0.00227
S21 0.00139 -0.00007 -0.00090
S22 -0.00140 0.00190 -0.00151
S23 0.00028 0.00075 -0.00236
S24 -0.00066 0.00060 0.00052
S25 -0.00230 0.00109 -0.00198
S26 0.00055 0.00378 -0.00054
S27 -0.00010 0.00209 -0.00090
S28 0.00062 0.00297 -0.00051
S29 0.00070 -0.00041 0.00103
S30 0.00041 0.00318 -0.00131
S31 0.00176 -0.00081 -0.00130
S32 0.00005 0.00191 -0.00124
Cl1 -0.00234 -0.00050 0.00035
Cl2 0.00049 -0.00143 0.00015
Cl3 0.00249 -0.00100 0.00259
Cl4 0.00046 -0.00012 0.00089
Cl5 0.00020 0.00058 -0.00047
Cl6 -0.00106 0.00098 0.00173
Cl7 -0.00080 0.00061 0.00134
Cl8 -0.00003 -0.00070 -0.00241
Ti1 -0.00125 0.00419 -0.00226
Ti2 -0.05605 -0.01032 -0.16394
Ti3 0.00211 -0.00107 -0.00598
Ti4 0.00045 0.00258 0.00266
Ti5 0.00045 -0.00052 0.00211
Ti6 -0.00366 -0.00058 0.00176
Ti7 -0.00837 -0.03114 0.00740
Ti8 0.00093 -0.00012 -0.00042
V1 -0.00591 0.00465 0.00428
V2 -0.00155 -0.00135 -0.00019
Nb1 -0.01124 -0.02907 -0.00275
Nb2 0.00088 -0.00587 0.00407
Ta1 0.01331 -0.00129 0.00092
Ta2 0.00034 -0.00208 0.00104

Ti2 moved by -0.00506 -0.00205 -0.01397; energy -94052.814934
P1 -0.00339 -0.00456 0.00535
P2 0.00104 0.00065 -0.00331
S1 0.00135 0.00113 -0.00189
S2 -0.03099 -0.00226 -0.02365
S3 -0.00816 -0.00199 -0.01182
S4 -0.00341 -0.00682 -0.00902
S5 -0.00145 -0.00091 -0.00012
S6 0.00881 -0.01076 -0.02717
S7 -0.00046 0.00033 -0.00131
S8 0.00122 0.00030 -0.01959
S9 -0.00157 -0.00047 -0.00152
S10 -0.01097 -0.00831 -0.00585
S11 -0.00134 -0.00097 -0.00047
S12 -0.01702 -0.01217 -0.04486
S13 0.00068 0.00028 -0.00007
S14 -0.00178 -0.00900 -0.01053
S15 0.00021 -0.00331 -0.00012
S16 0.00065 -0.00141 -0.00514
S17 -0.00032 -0.00110 -0.00002
S18 -0.00134 -0.00054 0.00329
S19 0.00011 -0.00041 -0.00051
S20 -0.00025 -0.00246 0.00203
S21 -0.00016 0.00012 -0.00076
S22 -0.00001 -0.00091 -0.00106
S23 -0.00029 0.00022 -0.00105
S24 -0.00024 -0.00094 0.00113
S25 0.00213 -0.00103 0.00085
S26 -0.00092 -0.00225 0.00269
S27 0.00038 -0.00044 0.00036
S28 -0.00066 -0.00258 0.00091
S29 -0.00030 -0.00127 -0.00031
S30 -0.00061 -0.00148 0.00025
S31 0.00044 -0.00070 0.00012
S32 0.00024 -0.00029 0.00160
Cl1 0.00100 0.00021 -0.00220
Cl2 -0.00140 0.00077 0.00113
Cl3 -0.00184 -0.00028 0.00101
Cl4 0.00034 -0.00120 -0.00028
Cl5 0.00025 -0.00002 0.00014
Cl6 0.00112 0.00051 0.00049
Cl7 -0.00008 -0.00051 0.00137
Cl8 0.00048 0.00135 0.00265
Ti1 -0.00163 -0.00395 0.00323
Ti2 0.05738 0.01119 0.16050
Ti3 -0.00046 0.00398 0.00037
Ti4 0.00185 0.00239 0.00004
Ti5 -0.00064 0.00102 -0.00151
Ti6 -0.00196 0.00014 -0.00079
Ti7 0.01232 0.03082 -0.00901
Ti8 -0.00028 0.00140 0.00164
V1 0.00783 -0.00540 -0.00455
V2 -0.00164 -0.00005 -0.00006
Nb1 0.00727 0.02695 -0.00019
Nb2 0.00131 0.00315 -0.00317
Ta1 -0.01476 0.00254 -0.00075
Ta2 0.00195 0.00126 0.00145

Ti3 moved by 0.01500 -0.00025 -0.00019; energy -94052.815134
P1 -0.00120 0.00070 0.00102
P2 -0.00170 0.00049 -0.00392
S1 0.00073 0.00180 -0.00017
S2 -0.00116 0.00083 0.00125
S3 0.03898 -0.02016 -0.01094
S4 0.00057 0.00013 0.00041
S5 0.00043 -0.00022 0.00141
S6 0.00442 0.00006 0.00044
S7 0.02108 0.00572 0.02621
S8 0.00039 -0.00023 -0.00029
S9 0.00009 -0.00036 -0.00106
S10 -0.00057 0.00004 0.00282
S11 0.00065 0.00008 -0.00035
S12 -0.00046 -0.00064 0.00220
S13 0.00153 0.00009 -0.00015
S14 0.00182 0.00058 -0.00104
S15 0.02677 0.02636 -0.00239
S16 0.00001 -0.00056 -0.00232
S17 -0.00172 -0.00022 0.00050
S18 0.00021 0.00113 0.00180
S19 0.00023 -0.00030 -0.00067
S20 0.00052 -0.00139 -0.00141
S21 0.00255 -0.00053 -0.00147
S22 -0.00070 0.00068 -0.00120
S23 0.00069 0.00105 -0.00108
S24 -0.00070 0.00064 0.00163
S25 0.00122 -0.00001 0.00144
S26 -0.00029 0.00086 0.00092
S27 0.00144 0.00071 0.00066
S28 -0.00021 0.00123 0.00056
S29 0.00140 -0.00144 0.00004
S30 0.00011 0.00124 -0.00051
S31 0.00190 0.00074 -0.00116
S32 0.00015 0.00133 0.00268
Cl1 0.01744 0.01164 -0.00280
Cl2 -0.00021 -0.00040 0.00066
Cl3 0.02018 0.00056 0.02156
Cl4 0.00165 -0.00017 -0.00061
Cl5 0.00113 0.00107 0.00031
Cl6 0.04144 -0.01241 -0.01468
Cl7 -0.00021 0.00050 0.00206
Cl8 0.00128 0.00019 0.00112
Ti1 -0.00791 -0.00384 0.00381
Ti2 0.00775 -0.00032 -0.00166
Ti3 -0.14440 0.00475 -0.00181
Ti4 -0.00835 -0.00437 -0.00289
Ti5 -0.00022 0.00004 -0.00020
Ti6 -0.00364 -0.00139 0.00020
Ti7 0.00266 0.00013 -0.00147
Ti8 -0.00723 -0.00701 -0.00752
V1 0.00050 -0.00036 -0.00030
V2 -0.00660 -0.00927 0.00105
Nb1 -0.00232 -0.00254 -0.00019
Nb2 0.00153 -0.00185 -0.00036
Ta1 -0.01473 0.00576 -0.01357
Ta2 0.00118 -0.00117 0.00138

Ti3 moved by -0.01500 0.00025 0.00019; energy -94052.815105
P1 -0.00133 -0.00020 0.00210
P2 0.00443 -0.00006 0.00227
S1 0.00050 -0.00084 -0.00143
S2 -0.00060 -0.00187 0.00164
S3 -0.03813 0.01895 0.00822
S4 0.00174 0.00016 0.00024
S5 -0.00252 -0.00158 -0.00111
S6 -0.00119 0.00167 0.00016
S7 -0.02179 -0.00398 -0.02688
S8 0.00112 -0.00065 -0.00082
S9 -0.00161 -0.00067 -0.00054
S10 -0.00052 0.00023 -0.00046
S11 -0.00086 -0.00093 -0.00030
S12 0.00022 0.00041 -0.00093
S13 0.00098 0.00017 -0.00021
S14 -0.00219 -0.00041 -0.00004
S15 -0.02719 -0.03069 0.00281
S16 0.00030 -0.00116 -0.00177
S17 0.00008 -0.00086 -0.00082
S18 0.00004 0.00103 0.00140
S19 0.00041 -0.00040 -0.00100
S20 -0.00159 0.00094 0.00113
S21 -0.00129 0.00051 -0.00014
S22 -0.00076 0.00032 -0.00136
S23 -0.00074 -0.00010 -0.00244
S24 -0.00020 -0.00095 0.00001
S25 -0.00141 0.00014 -0.00252
S26 -0.00006 0.00075 0.00119
S27 -0.00120 0.00092 -0.00130
S28 0.00018 -0.00086 -0.00014
S29 -0.00095 -0.00022 0.00060
S30 -0.00031 0.00046 -0.00059
S31 -0.00008 -0.00224 -0.00019
S32 0.00016 0.00031 -0.00233
Cl1 -0.01899 -0.01231 0.00095
Cl2 -0.00069 -0.00020 0.00066
Cl3 -0.01960 -0.00194 -0.01733
Cl4 -0.00114 -0.00099 0.00168
Cl5 -0.00055 -0.00053 -0.00071
Cl6 -0.04372 0.01546 0.01865
Cl7 -0.00065 -0.00048 0.00033
Cl8 -0.00095 0.00056 -0.00078
Ti1 0.00515 0.00402 -0.00291
Ti2 -0.00634 0.00012 0.00042
Ti3 0.14677 -0.00240 -0.00422
Ti4 0.01107 0.00935 0.00567
Ti5 0.00016 0.00041 0.00078
Ti6 -0.00181 0.00091 0.00090
Ti7 0.00110 -0.00091 -0.00010
Ti8 0.00867 0.00787 0.00914
V1 0.00125 -0.00027 0.00019
V2 0.00331 0.00789 -0.00115
Nb1 -0.00175 0.00027 -0.00271
Nb2 0.00064 -0.00091 0.00133
Ta1 0.01334 -0.00454 0.01354
Ta2 0.00116 0.00032 0.00114

Ti3 moved by 0.00502 0.01413 -0.00019; energy -94052.814940
P1 -0.00095 0.00294 0.00159
P2 0.00099 -0.00088 0.00186
S1 0.00071 0.00174 0.00008
S2 0.00137 -0.00107 0.00095
S3 -0.00142 0.01378 0.00292
S4 0.00123 0.00014 0.00028
S5 -0.00016 -0.00046 -0.00028
S6 0.00086 -0.00004 -0.00032
S7 0.01133 0.01363 0.01409
S8 -0.00020 -0.00161 -0.00046
S9 -0.00038 -0.00011 -0.00037
S10 -0.00056 0.00012 0.00076
S11 0.00185 -0.00179 -0.00021
S12 0.00102 0.00071 -0.00097
S13 0.00216 -0.00070 -0.00036
S14 0.00152 -0.00173 -0.00174
S15 0.04110 0.06392 0.00168
S16 -0.00010 -0.00258 -0.00200
S17 -0.00126 -0.00137 0.00023
S18 -0.00003 0.00100 0.00164
S19 0.00052 -0.00069 -0.00059
S20 -0.00067 -0.00022 0.00007
S21 0.00057 0.00011 -0.00060
S22 -0.00027 0.00036 -0.00173
S23 0.00066 -0.00165 0.00041
S24 0.00046 -0.00008 -0.00042
S25 -0.00010 0.00094 -0.00130
S26 0.00016 0.00061 0.00114
S27 -0.00033 0.00366 0.00106
S28 0.00034 -0.00072 0.00027
S29 0.00013 -0.00055 0.00030
S30 -0.00026 0.00051 -0.00053
S31 0.00104 -0.00118 0.00144
S32 0.00010 0.00136 -0.00060
Cl1 0.02086 0.03038 -0.00265
Cl2 -0.00051 -0.00086 0.00076
Cl3 0.00648 0.00786 0.00467
Cl4 0.00471 -0.00313 -0.00122
Cl5 0.00070 0.00040 0.00332
Cl6 -0.00201 0.01412 0.00228
Cl7 -0.00015 -0.00244 0.00627
Cl8 -0.00043 0.00180 0.00262
Ti1 -0.01031 0.00812 0.00592
Ti2 -0.00378 0.00024 -0.00105
Ti3 -0.04774 -0.16499 0.00947
Ti4 -0.00608 0.00395 -0.01843
Ti5 -0.00038 -0.00038 0.00037
Ti6 -0.00329 0.00044 -0.00258
Ti7 0.00274 -0.00161 0.00018
Ti8 -0.01473 0.00533 -0.03291
V1 0.00023 -0.00020 -0.00016
V2 -0.00698 0.01222 0.00339
Nb1 -0.00254 0.00019 -0.00121
Nb2 0.00038 -0.00007 0.00003
Ta1 0.00004 -0.00194 0.00246
Ta2 0.00147 0.00251 0.00010

Ti3 moved by -0.00502 -0.01413 0.00019; energy -94052.814899
P1 -0.00153 -0.00239 0.00159
P2 0.00173 0.00122 -0.00354
S1 0.00050 -0.00082 -0.00169
S2 -0.00315 0.00002 0.00189
S3 0.00044 -0.01360 -0.00509
S4 0.00114 0.00017 0.00033
S5 -0.00193 -0.00130 0.00053
S6 0.00232 0.00177 0.00088
S7 -0.01204 -0.01211 -0.01355
S8 0.00166 0.00074 -0.00060
S9 -0.00109 -0.00096 -0.00125
S10 -0.00051 0.00000 0.00147
S11 -0.00208 0.00096 -0.00041
S12 -0.00122 -0.00090 0.00225
S13 0.00032 0.00096 0.00003
S14 -0.00204 0.00185 0.00064
S15 -0.03811 -0.06454 -0.00090
S16 0.00041 0.00085 -0.00210
S17 -0.00037 0.00027 -0.00056
S18 0.00025 0.00112 0.00157
S19 0.00013 0.00002 -0.00111
S20 -0.00042 -0.00019 -0.00026
S21 0.00068 -0.00009 -0.00103
S22 -0.00118 0.00062 -0.00084
S23 -0.00071 0.00263 -0.00391
S24 -0.00135 -0.00021 0.00203
S25 -0.00009 -0.00083 0.00015
S26 -0.00051 0.00100 0.00099
S27 0.00055 -0.00185 -0.00157
S28 -0.00038 0.00110 0.00013
S29 0.00031 -0.00109 0.00036
S30 0.00006 0.00120 -0.00058
S31 0.00090 -0.00036 -0.00274
S32 0.00016 0.00033 0.00099
Cl1 -0.02360 -0.03410 0.00141
Cl2 -0.00038 0.00021 0.00055
Cl3 -0.00600 -0.00904 -0.00140
Cl4 -0.00380 0.00181 0.00186
Cl5 -0.00019 0.00015 -0.00361
Cl6 0.00194 -0.01273 -0.00023
Cl7 -0.00074 0.00240 -0.00359
Cl8 0.00083 -0.00110 -0.00233
Ti1 0.00759 -0.00794 -0.00497
Ti2 0.00535 -0.00023 -0.00021
Ti3 0.04808 0.16661 -0.01475
Ti4 0.00873 0.00115 0.02131
Ti5 0.00024 0.00085 0.00021
Ti6 -0.00222 -0.00093 0.00358
Ti7 0.00116 0.00078 -0.00153
Ti8 0.01524 -0.00405 0.03365
V1 0.00155 -0.00044 0.00001
V2 0.00373 -0.01348 -0.00352
Nb1 -0.00153 -0.00244 -0.00164
Nb2 0.00179 -0.00271 0.00088
Ta1 -0.00135 0.00307 -0.00228
Ta2 0.00084 -0.00336 0.00240

Ti3 moved by 0.00506 0.00205 0.01397; energy -94052.814888
P1 -0.00195 0.00097 0.00070
P2 -0.00147 0.00681 0.00826
S1 0.00100 0.00141 -0.00001
S2 -0.00145 0.00025 0.00264
S3 -0.00346 0.00731 0.00611
S4 0.00176 -0.00018 0.00112
S5 -0.00027 -0.00284 0.00092
S6 0.00567 -0.00115 -0.00034
S7 0.03818 0.00663 0.07308
S8 0.00091 -0.00142 -0.00010
S9 -0.00117 -0.00063 -0.00035
S10 0.00287 -0.00055 0.00103
S11 -0.00048 0.00052 0.00071
S12 0.00178 0.00031 0.00100
S13 0.00163 -0.00003 0.00046
S14 -0.00080 -0.00041 -0.00146
S15 0.00891 0.01044 0.01453
S16 0.00036 -0.00071 -0.00113
S17 -0.00135 -0.00049 -0.00032
S18 0.00078 0.00129 0.00109
S19 0.00039 -0.00008 -0.00074
S20 0.00131 -0.00308 -0.00288
S21 0.00103 0.00028 -0.00096
S22 -0.00092 0.00019 -0.00221
S23 0.00069 0.00343 -0.00273
S24 -0.00050 -0.00081 0.00042
S25 0.00019 0.00093 -0.00086
S26 -0.00080 0.00087 0.00122
S27 0.00273 0.00086 -0.00191
S28 -0.00004 -0.00036 0.00057
S29 0.00106 -0.00071 -0.00200
S30 0.00079 0.00034 -0.00023
S31 0.00167 0.00348 -0.00484
S32 0.00017 0.00063 -0.00281
Cl1 0.00292 0.00602 0.00603
Cl2 0.00057 -0.00051 0.00009
Cl3 0.02855 0.00373 0.04432
Cl4 -0.00108 0.00035 0.00374
Cl5 0.00111 0.00276 -0.00240
Cl6 -0.00345 0.00440 0.00849
Cl7 0.00081 0.00240 -0.00013
Cl8 0.00114 0.00032 -0.00096
Ti1 -0.00109 0.00238 -0.00263
Ti2 -0.00268 -0.00021 -0.00245
Ti3 -0.04890 -0.01203 -0.16756
Ti4 -0.00785 -0.02025 0.00788
Ti5 -0.00077 -0.00101 0.00295
Ti6 -0.00478 -0.00436 0.00305
Ti7 -0.00031 -0.00043 0.00172
Ti8 -0.00774 -0.02769 0.00455
V1 0.00037 0.00045 0.00210
V2 -0.00272 0.00453 -0.00150
Nb1 -0.00151 -0.00206 -0.00338
Nb2 0.00125 0.00105 0.00174
Ta1 -0.01391 0.00757 0.00616
Ta2 0.00088 -0.00091 0.00017

Ti3 moved by -0.00506 -0.00205 -0.01397; energy -94052.814939
P1 -0.00057 -0.00046 0.00251
P2 0.00416 -0.00629 -0.00987
S1 0.00020 -0.00046 -0.00157
S2 -0.00029 -0.00127 0.00031
S3 0.00224 -0.00698 -0.00780
S4 0.00055 0.00040 -0.00048
S5 -0.00183 0.00104 -0.00060
S6 -0.00245 0.00287 0.00098
S7 -0.04165 -0.00510 -0.07934
S8 0.00066 0.00052 -0.00107
S9 -0.00034 -0.00037 -0.00121
S10 -0.00395 0.00095 0.00144
S11 0.00029 -0.00137 -0.00138
S12 -0.00205 -0.00063 0.00021
S13 0.00090 0.00032 -0.00086
S14 0.00053 0.00071 0.00052
S15 -0.00927 -0.01591 -0.01368
S16 -0.00006 -0.00098 -0.00299
S17 -0.00030 -0.00057 0.00006
S18 -0.00052 0.00093 0.00211
S19 0.00025 -0.00064 -0.00089
S20 -0.00242 0.00262 0.00254
S21 0.00025 -0.00032 -0.00063
S22 -0.00051 0.00087 -0.00035
S23 -0.00074 -0.00240 -0.00084
S24 -0.00040 0.00048 0.00125
S25 -0.00040 -0.00077 -0.00025
S26 0.00044 0.00074 0.00090
S27 -0.00267 0.00078 0.00126
S28 0.00000 0.00075 -0.00013
S29 -0.00059 -0.00090 0.00259
S30 -0.00097 0.00136 -0.00088
S31 0.00029 -0.00484 0.00345
S32 0.00020 0.00095 0.00318
Cl1 -0.00404 -0.00610 -0.00796
Cl2 -0.00144 -0.00015 0.00120
Cl3 -0.02571 -0.00545 -0.03691
Cl4 0.00167 -0.00161 -0.00285
Cl5 -0.00058 -0.00229 0.00196
Cl6 0.00373 -0.00304 -0.00637
Cl7 -0.00165 -0.00246 0.00265
Cl8 -0.00080 0.00041 0.00133
Ti1 -0.00164 -0.00209 0.00358
Ti2 0.00399 -0.00017 0.00129
Ti3 0.05074 0.01538 0.16444
Ti4 0.01030 0.02494 -0.00500
Ti5 0.00074 0.00147 -0.00237
Ti6 -0.00080 0.00384 -0.00195
Ti7 0.00402 -0.00033 -0.00350
Ti8 0.00903 0.02919 -0.00310
V1 0.00138 -0.00108 -0.00223
V2 -0.00054 -0.00595 0.00133
Nb1 -0.00257 -0.00023 0.00047
Nb2 0.00092 -0.00382 -0.00082
Ta1 0.01292 -0.00652 -0.00606
Ta2 0.00139 0.00003 0.00228

Ti4 moved by 0.01500 -0.00025 -0.00019; energy -94052.815207
P1 -0.00073 0.00030 0.00224
P2 -0.00194 -0.00426 -0.00107
S1 0.00147 0.00015 -0.00044
S2 -0.00059 -0.00123 0.00267
S3 0.00047 0.00012 -0.00054
S4 0.00045 0.00039 0.00001
S5 -0.00070 -0.00090 0.00000
S6 0.00347 0.00065 -0.00039
S7 0.00066 0.00151 0.00022
S8 0.00097 -0.00128 -0.00008
S9 -0.00098 0.00047 0.00058
S10 -0.00062 0.00014 0.00111
S11 0.03335 -0.01464 -0.01462
S12 -0.00007 0.00043 0.00191
S13 0.00275 0.00115 0.00039
S14 -0.00014 0.00028 -0.00029
S15 0.00085 -0.00238 0.00117
S16 -0.00023 -0.00052 -0.00204
S17 0.00059 0.00068 -0.00049
S18 0.00000 0.00125 0.00142
S19 0.00071 0.00161 -0.00030
S20 0.00009 -0.00095 -0.00094
S21 0.00162 -0.00056 -0.00121
S22 -0.00053 0.00071 -0.00117
S23 0.02048 0.02375 -0.00825
S24 -0.00068 0.00265 0.00121
S25 -0.00101 0.00072 -0.00031
S26 -0.00021 0.00283 0.00092
S27 -0.00007 0.00101 -0.00026
S28 -0.00023 0.00172 -0.00088
S29 0.00220 -0.00155 -0.00018
S30 0.00272 -0.00018 -0.00149
S31 0.03116 0.00321 0.03463
S32 0.00026 0.00170 0.00109
Cl1 0.01544 0.00061 0.01168
Cl2 0.00310 -0.00348 0.00054
Cl3 0.01614 0.01395 -0.00338
Cl4 0.00040 -0.00061 0.00027
Cl5 0.00082 0.00228 0.00003
Cl6 0.00142 0.00160 0.00095
Cl7 -0.00035 0.00192 -0.00003
Cl8 0.04538 -0.01479 -0.00677
Ti1 -0.00879 0.00387 -0.00330
Ti2 0.00062 0.00059 -0.00135
Ti3 -0.00887 -0.00308 -0.00809
Ti4 -0.13542 0.00882 -0.00354
Ti5 -0.00021 -0.00066 0.00001
Ti6 -0.01363 -0.01431 0.00008
Ti7 0.00234 -0.00153 -0.00078
Ti8 -0.00021 -0.00066 0.00049
V1 -0.00879 0.00254 -0.00871
V2 -0.00213 -0.00120 -0.00002
Nb1 0.00492 0.00024 -0.00192
Nb2 0.00286 -0.00238 0.00156
Ta1 -0.00027 0.00075 -0.00068
Ta2 -0.01037 -0.01349 0.00823

Ti4 moved by -0.01500 0.00025 0.00019; energy -94052.815174
P1 -0.00176 0.00019 0.00089
P2 0.00471 0.00486 -0.00045
S1 -0.00021 0.00077 -0.00117
S2 -0.00116 0.00020 0.00018
S3 -0.00139 0.00004 -0.00141
S4 0.00187 -0.00005 0.00065
S5 -0.00140 -0.00086 0.00025
S6 -0.00025 0.00107 0.00096
S7 -0.00162 0.00011 -0.00033
S8 0.00046 0.00044 -0.00102
S9 -0.00045 -0.00153 -0.00217
S10 -0.00048 0.00001 0.00118
S11 -0.03185 0.01297 0.01299
S12 -0.00015 -0.00064 -0.00067
S13 -0.00021 -0.00093 -0.00070
S14 -0.00034 -0.00014 -0.00084
S15 -0.00097 -0.00283 -0.00012
S16 0.00052 -0.00120 -0.00206
S17 -0.00220 -0.00179 0.00014
S18 0.00025 0.00087 0.00177
S19 -0.00003 -0.00233 -0.00149
S20 -0.00111 0.00049 0.00068
S21 -0.00039 0.00063 -0.00046
S22 -0.00096 0.00026 -0.00141
S23 -0.02001 -0.02326 0.00502
S24 -0.00022 -0.00303 0.00041
S25 0.00082 -0.00062 -0.00083
S26 -0.00014 -0.00126 0.00120
S27 0.00036 0.00064 -0.00037
S28 0.00014 -0.00134 0.00132
S29 -0.00178 -0.00011 0.00084
S30 -0.00301 0.00189 0.00046
S31 -0.02908 -0.00522 -0.03409
S32 0.00000 -0.00006 -0.00078
Cl1 -0.01698 -0.00085 -0.01418
Cl2 -0.00414 0.00307 0.00075
Cl3 -0.01523 -0.01510 0.00686
Cl4 0.00021 -0.00060 0.00062
Cl5 -0.00028 -0.00188 -0.00031
Cl6 -0.00133 -0.00015 0.00134
Cl7 -0.00052 -0.00208 0.00271
Cl8 -0.04688 0.01701 0.00775
Ti1 0.00577 -0.00354 0.00420
Ti2 0.00093 -0.00062 0.00007
Ti3 0.01035 0.00550 0.00264
Ti4 0.13711 -0.00408 0.00552
Ti5 0.00007 0.00114 0.00059
Ti6 0.00856 0.01452 0.00053
Ti7 0.00145 0.00077 -0.00058
Ti8 0.00137 0.00194 0.00083
V1 0.01080 -0.00328 0.00877
V2 -0.00113 -0.00014 -0.00019
Nb1 -0.00892 -0.00254 -0.00105
Nb2 -0.00072 -0.00032 -0.00058
Ta1 -0.00098 0.00044 0.00086
Ta2 0.01251 0.01255 -0.00579

Ti4 moved by 0.00502 0.01413 -0.00019; energy -94052.815001
P1 -0.00234 -0.00060 0.00234
P2 -0.00123 0.00755 0.00332
S1 0.00023 0.00091 -0.00102
S2 -0.00125 0.00059 0.00156
S3 -0.00062 0.00144 0.00003
S4 0.00196 0.00021 -0.00019
S5 -0.00065 -0.00034 0.00001
S6 0.00436 -0.00008 -0.00078
S7 0.00033 0.00072 0.00311
S8 0.00087 0.00073 -0.00089
S9 -0.00030 0.00027 -0.00036
S10 -0.00085 0.00013 0.00146
S11 -0.00235 0.01220 0.00589
S12 -0.00013 -0.00032 0.00035
S13 0.00193 0.00045 -0.00180
S14 0.00035 0.00026 -0.00080
S15 0.00092 -0.00542 0.00435
S16 0.00033 -0.00076 -0.00298
S17 -0.00036 0.00015 0.00045
S18 0.00036 0.00076 0.00180
S19 0.00225 -0.00098 -0.00042
S20 0.00084 -0.00300 -0.00177
S21 0.00172 -0.00239 -0.00030
S22 -0.00072 -0.00028 -0.00155
S23 0.02647 0.06250 -0.00519
S24 -0.00055 -0.00214 0.00093
S25 -0.00058 -0.00004 -0.00064
S26 0.00306 -0.00040 0.00052
S27 0.00008 0.00080 -0.00004
S28 0.00000 0.00071 0.00065
S29 0.00067 -0.00063 0.00063
S30 -0.00080 -0.00027 -0.00051
S31 0.01152 0.01568 0.00943
S32 0.00033 0.00016 -0.00039
Cl1 0.00467 0.00731 0.00457
Cl2 -0.00108 0.00249 0.00119
Cl3 0.02458 0.03992 -0.00024
Cl4 0.00104 -0.00110 0.00033
Cl5 0.00109 -0.00096 0.00242
Cl6 0.00146 -0.00069 0.00126
Cl7 0.00047 -0.00088 0.00338
Cl8 -0.00343 0.01272 0.00202
Ti1 -0.00115 -0.00196 0.00307
Ti2 0.00186 -0.00120 -0.00102
Ti3 -0.00900 0.00348 -0.02582
Ti4 -0.04097 -0.15934 0.01012
Ti5 -0.00053 0.00197 -0.00115
Ti6 -0.00945 -0.00206 -0.02448
Ti7 0.00134 0.00081 -0.00028
Ti8 -0.00090 0.00172 -0.00232
V1 0.00002 -0.00020 0.00425
V2 -0.00180 0.00121 0.00002
Nb1 -0.00395 -0.00239 -0.00213
Nb2 0.00076 0.00211 0.00049
Ta1 -0.00102 -0.00067 -0.00010
Ta2 -0.00989 0.00902 0.00709

Ti4 moved by -0.00502 -0.01413 0.00019; energy -94052.814910
P1 -0.00016 0.00116 0.00082
P2 0.00395 -0.00706 -0.00491
S1 0.00099 0.00007 -0.00056
S2 -0.00049 -0.00162 0.00136
S3 -0.00040 -0.00128 -0.00194
S4 0.00035 0.00003 0.00084
S5 -0.00143 -0.00146 0.00030
S6 -0.00115 0.00181 0.00141
S7 -0.00134 0.00080 -0.00305
S8 0.00067 -0.00164 -0.00024
S9 -0.00122 -0.00130 -0.00121
S10 -0.00023 0.00022 0.00099
S11 0.00216 -0.01282 -0.00655
S12 -0.00011 0.00006 0.00088
S13 0.00058 -0.00017 0.00142
S14 -0.00062 0.00000 -0.00019
S15 -0.00092 0.00006 -0.00317
S16 -0.00002 -0.00096 -0.00111
S17 -0.00126 -0.00123 -0.00076
S18 -0.00009 0.00143 0.00139
S19 -0.00166 0.00024 -0.00122
S20 -0.00194 0.00255 0.00146
S21 -0.00044 0.00235 -0.00129
S22 -0.00074 0.00132 -0.00102
S23 -0.02824 -0.06680 0.00228
S24 -0.00036 0.00181 0.00071
S25 0.00036 0.00021 -0.00049
S26 -0.00343 0.00198 0.00161
S27 0.00012 0.00096 -0.00057
S28 -0.00002 -0.00035 -0.00021
S29 -0.00021 -0.00099 -0.00001
S30 0.00057 0.00199 -0.00057
S31 -0.00999 -0.01738 -0.01121
S32 0.00003 0.00144 0.00072
Cl1 -0.00577 -0.00764 -0.00613
Cl2 0.00018 -0.00312 0.00013
Cl3 -0.02203 -0.03786 0.00270
Cl4 -0.00038 -0.00014 0.00044
Cl5 -0.00055 0.00145 -0.00278
Cl6 -0.00137 0.00216 0.00097
Cl7 -0.00138 0.00085 -0.00084
Cl8 0.00396 -0.01214 -0.00177
Ti1 -0.00162 0.00223 -0.00210
Ti2 -0.00045 0.00086 -0.00014
Ti3 0.01052 -0.00065 0.02008
Ti4 0.04322 0.16637 -0.00678
Ti5 0.00048 -0.00154 0.00174
Ti6 0.00410 0.00169 0.02576
Ti7 0.00233 -0.00158 -0.00145
Ti8 0.00189 -0.00050 0.00361
V1 0.00175 -0.00046 -0.00441
V2 -0.00144 -0.00258 -0.00020
Nb1 -0.00014 0.00010 -0.00077
Nb2 0.00142 -0.00486 0.00045
Ta1 -0.00026 0.00179 0.00021
Ta2 0.01220 -0.00996 -0.00468

Ti4 moved by 0.00506 0.00205 0.01397; energy -94052.814934
P1 -0.00132 0.00107 0.00481
P2 0.00068 0.00143 -0.00280
S1 0.00100 0.00123 -0.00100
S2 0.00194 -0.00066 0.00119
S3 0.00189 0.00031 -0.00269
S4 0.00167 -0.00025 0.00002
S5 0.00026 -0.00139 -0.00089
S6 0.00061 0.00047 -0.00047
S7 0.00027 0.00351 -0.00328
S8 0.00089 -0.00093 -0.00310
S9 -0.00032 0.00046 0.00034
S10 -0.00031 0.00046 0.00126
S11 -0.00347 0.00651 0.00726
S12 0.00130 -0.00089 -0.00048
S13 0.00201 -0.00078 0.00007
S14 0.00005 0.00004 -0.00072
S15 0.00042 -0.00008 -0.00125
S16 -0.00041 -0.00146 -0.00342
S17 -0.00056 -0.00055 0.00097
S18 0.00016 0.00143 0.00174
S19 -0.00073 0.00190 0.00277
S20 -0.00072 -0.00009 0.00021
S21 0.00063 -0.00025 -0.00039
S22 -0.00001 0.00020 -0.00130
S23 0.00767 0.01567 0.00958
S24 -0.00021 -0.00052 0.00137
S25 -0.00066 0.00055 -0.00135
S26 -0.00154 0.00221 0.00286
S27 0.00030 0.00105 -0.00094
S28 0.00000 -0.00116 0.00155
S29 0.00059 -0.00065 0.00012
S30 0.00572 -0.00186 -0.00288
S31 0.05182 0.01078 0.07788
S32 0.00140 -0.00098 0.00056
Cl1 0.02529 0.00115 0.03185
Cl2 0.00526 -0.00298 -0.00198
Cl3 0.00461 0.00540 0.00747
Cl4 0.00008 -0.00047 0.00009
Cl5 0.00101 0.00469 -0.00066
Cl6 -0.00020 0.00248 0.00189
Cl7 -0.00014 0.00438 -0.00333
Cl8 -0.00294 0.00595 0.01182
Ti1 -0.01233 0.00774 0.00844
Ti2 -0.00070 0.00001 0.00105
Ti3 -0.00762 -0.01753 0.00307
Ti4 -0.05117 -0.01172 -0.16549
Ti5 -0.00044 -0.00020 -0.00036
Ti6 -0.01970 -0.03717 0.00975
Ti7 0.00069 -0.00070 0.00005
Ti8 0.00034 -0.00327 0.00294
V1 -0.00880 0.00776 0.00849
V2 -0.00209 -0.00105 -0.00005
Nb1 -0.00454 -0.00144 -0.00291
Nb2 0.00141 -0.00206 -0.00079
Ta1 -0.00098 -0.00071 0.00374
Ta2 0.00197 0.00293 -0.00280

Ti4 moved by -0.00506 -0.00205 -0.01397; energy -94052.814884
P1 -0.00119 -0.00049 -0.00158
P2 0.00198 -0.00106 0.00109
S1 0.00022 -0.00024 -0.00057
S2 -0.00367 -0.00039 0.00174
S3 -0.00297 -0.00016 0.00082
S4 0.00065 0.00045 0.00062
S5 -0.00236 -0.00043 0.00121
S6 0.00258 0.00126 0.00113
S7 -0.00127 -0.00192 0.00325
S8 0.00070 0.00001 0.00192
S9 -0.00122 -0.00146 -0.00188
S10 -0.00077 -0.00003 0.00126
S11 0.00312 -0.00730 -0.00781
S12 -0.00151 0.00059 0.00171
S13 0.00051 0.00107 -0.00048
S14 -0.00024 0.00026 -0.00021
S15 -0.00057 -0.00517 0.00222
S16 0.00073 -0.00026 -0.00072
S17 -0.00104 -0.00050 -0.00125
S18 0.00012 0.00079 0.00145
S19 0.00128 -0.00249 -0.00430
S20 -0.00042 -0.00032 -0.00053
S21 0.00066 0.00022 -0.00118
S22 -0.00143 0.00086 -0.00127
S23 -0.00739 -0.01420 -0.01352
S24 -0.00069 0.00024 0.00029
S25 0.00044 -0.00037 0.00025
S26 0.00121 -0.00062 -0.00074
S27 -0.00013 0.00068 0.00032
S28 -0.00004 0.00155 -0.00112
S29 -0.00011 -0.00097 0.00048
S30 -0.00596 0.00356 0.00176
S31 -0.04657 -0.01211 -0.07344
S32 -0.00101 0.00254 -0.00019
Cl1 -0.02829 -0.00133 -0.03757
Cl2 -0.00586 0.00204 0.00316
Cl3 -0.00423 -0.00720 -0.00424
Cl4 0.00051 -0.00073 0.00075
Cl5 -0.00049 -0.00418 0.00031
Cl6 0.00030 -0.00102 0.00035
Cl7 -0.00071 -0.00426 0.00574
Cl8 0.00342 -0.00531 -0.01135
Ti1 0.00973 -0.00756 -0.00756
Ti2 0.00202 -0.00046 -0.00214
Ti3 0.00938 0.02041 -0.00837
Ti4 0.05243 0.01682 0.16628
Ti5 0.00036 0.00061 0.00097
Ti6 0.01366 0.03612 -0.00834
Ti7 0.00293 -0.00005 -0.00193
Ti8 0.00082 0.00443 -0.00166
V1 0.01040 -0.00820 -0.00856
V2 -0.00116 -0.00031 -0.00010
Nb1 0.00045 -0.00077 -0.00001
Nb2 0.00083 -0.00072 0.00174
Ta1 -0.00030 0.00186 -0.00367
Ta2 0.00018 -0.00382 0.00534

Ti5 moved by 0.01500 -0.00025 -0.00019; energy -94052.815535
P1 -0.00148 -0.00043 0.00109
P2 0.01109 -0.00859 -0.00554
S1 0.00118 -0.00019 0.00116
S2 -0.00085 -0.00039 0.00153
S3 0.00000 0.00145 -0.00089
S4 0.00139 0.00010 0.00048
S5 -0.00144 -0.00037 -0.00073
S6 0.00187 0.00081 0.00036
S7 0.00007 0.00056 0.00068
S8 0.00075 -0.00006 -0.00052
S9 -0.00006 0.00164 -0.00197
S10 -0.00073 0.00071 0.00141
S11 0.00059 -0.00001 0.00080
S12 0.00022 0.00030 -0.00013
S13 0.00093 -0.00048 0.00025
S14 0.00088 0.00033 -0.00019
S15 0.00059 -0.00292 0.00142
S16 0.00016 -0.00069 -0.00177
S17 0.03036 0.00028 0.02861
S18 0.00130 0.00022 0.00048
S19 0.01080 0.00971 -0.00051
S20 0.00218 0.00460 0.00423
S21 0.00747 -0.00269 -0.01194
S22 -0.00206 0.00030 -0.00206
S23 0.00042 0.00089 -0.00223
S24 -0.00341 -0.00271 0.00315
S25 0.03315 0.03110 -0.00570
S26 -0.00013 -0.00010 0.00171
S27 0.01160 0.00327 0.01182
S28 0.00021 -0.00118 0.00172
S29 0.00693 -0.01331 -0.00017
S30 0.00006 0.00041 -0.00019
S31 0.00167 -0.00004 -0.00073
S32 -0.00205 0.00203 -0.00387
Cl1 -0.00066 -0.00002 -0.00074
Cl2 -0.00067 0.00174 0.00092
Cl3 -0.00038 0.00027 0.00269
Cl4 0.00034 -0.00013 0.00220
Cl5 0.00827 0.00832 0.00595
Cl6 -0.00017 0.00085 0.00154
Cl7 0.00093 0.00056 0.00194
Cl8 0.00006 0.00079 0.00019
Ti1 -0.00274 -0.00097 -0.00004
Ti2 0.00060 -0.00092 0.00013
Ti3 0.00071 0.00124 -0.00358
Ti4 0.00116 0.00191 0.00117
Ti5 -0.09092 -0.02785 -0.02423
Ti6 -0.00985 -0.00855 0.00469
Ti7 0.00220 -0.00045 0.00635
Ti8 -0.00655 0.00360 -0.00808
V1 0.00036 -0.00133 0.00006
V2 -0.00210 -0.00068 -0.00112
Nb1 -0.00206 -0.00048 -0.00235
Nb2 0.00311 0.01128 -0.00103
Ta1 -0.00789 -0.00600 -0.00507
Ta2 -0.00739 -0.00774 -0.00345

Ti5 moved by -0.01500 0.00025 0.00019; energy -94052.815534
P1 -0.00099 0.00095 0.00210
P2 -0.00820 0.00899 0.00387
S1 0.00006 0.00107 -0.00276
S2 -0.00097 -0.00063 0.00133
S3 -0.00091 -0.00129 -0.00105
S4 0.00095 0.00023 0.00015
S5 -0.00067 -0.00134 0.00099
S6 0.00137 0.00089 0.00019
S7 -0.00104 0.00098 -0.00059
S8 0.00068 -0.00080 -0.00054
S9 -0.00141 -0.00269 0.00031
S10 -0.00036 -0.00065 0.00081
S11 -0.00077 -0.00081 -0.00138
S12 -0.00043 -0.00052 0.00140
S13 0.00157 0.00075 -0.00054
S14 -0.00144 -0.00024 -0.00098
S15 -0.00046 -0.00249 -0.00018
S16 0.00014 -0.00102 -0.00234
S17 -0.03264 -0.00096 -0.03035
S18 -0.00107 0.00189 0.00273
S19 -0.01011 -0.01020 -0.00119
S20 -0.00190 -0.00511 -0.00456
S21 -0.00620 0.00277 0.01037
S22 0.00059 0.00066 -0.00053
S23 -0.00044 0.00006 -0.00118
S24 0.00250 0.00236 -0.00150
S25 -0.03402 -0.03241 0.00519
S26 -0.00022 0.00168 0.00041
S27 -0.01129 -0.00147 -0.01214
S28 -0.00025 0.00155 -0.00131
S29 -0.00648 0.01171 0.00088
S30 -0.00027 0.00130 -0.00091
S31 0.00052 -0.00150 -0.00047
S32 0.00228 -0.00034 0.00421
Cl1 -0.00066 -0.00030 -0.00113
Cl2 -0.00022 -0.00242 0.00036
Cl3 0.00100 -0.00153 0.00093
Cl4 0.00044 -0.00117 -0.00157
Cl5 -0.00848 -0.00747 -0.00604
Cl6 0.00025 0.00064 0.00068
Cl7 -0.00183 -0.00047 0.00076
Cl8 0.00038 -0.00014 0.00001
Ti1 -0.00013 0.00121 0.00097
Ti2 0.00099 0.00105 -0.00143
Ti3 0.00095 0.00166 -0.00203
Ti4 0.00116 0.00307 0.00156
Ti5 0.09127 0.02878 0.02510
Ti6 0.00428 0.00820 -0.00373
Ti7 0.00161 -0.00037 -0.00748
Ti8 0.00731 -0.00233 0.00937
V1 0.00145 0.00064 -0.00023
V2 -0.00110 -0.00072 0.00088
Nb1 -0.00200 -0.00179 -0.00049
Nb2 -0.00093 -0.01386 0.00194
Ta1 0.00655 0.00712 0.00516
Ta2 0.00957 0.00681 0.00588

Ti5 moved by 0.00502 0.01413 -0.00019; energy -94052.814874
P1 -0.00132 0.00113 0.00154
P2 0.00497 -0.00241 -0.00193
S1 0.00164 -0.00070 0.00061
S2 -0.00114 -0.00066 0.00186
S3 0.00076 0.00241 -0.00003
S4 0.00141 -0.00047 0.00059
S5 -0.00171 -0.00131 0.00168
S6 0.00218 0.00000 0.00046
S7 -0.00027 0.00270 0.00110
S8 0.00077 -0.00098 -0.00042
S9 0.00020 -0.00009 -0.00058
S10 0.00021 0.00013 0.00099
S11 0.00031 -0.00113 0.00186
S12 0.00071 0.00086 0.00132
S13 0.00111 0.00048 0.00039
S14 0.00014 0.00003 -0.00032
S15 0.00021 -0.00150 0.00158
S16 0.00004 -0.00096 -0.00171
S17 0.00779 0.00778 0.00235
S18 -0.00027 0.00181 0.00084
S19 0.01472 0.04476 -0.00281
S20 0.00300 0.00397 0.00361
S21 0.00066 0.01048 0.00486
S22 -0.00033 0.00076 -0.00113
S23 0.00017 -0.00090 -0.00085
S24 -0.00032 0.00054 0.00116
S25 0.03426 0.04508 -0.00793
S26 -0.00165 0.00095 0.00197
S27 0.00608 0.01294 0.00375
S28 0.00014 -0.00129 0.00085
S29 -0.00039 0.04238 0.00202
S30 0.00068 0.00181 -0.00037
S31 0.00133 -0.00312 -0.00040
S32 -0.00174 0.00193 -0.00229
Cl1 -0.00075 -0.00020 -0.00032
Cl2 0.00038 -0.00092 0.00024
Cl3 -0.00022 -0.00040 0.00274
Cl4 0.00017 -0.00071 0.00000
Cl5 0.00195 0.00632 -0.00281
Cl6 -0.00032 0.00126 0.00147
Cl7 -0.00030 -0.00011 0.00032
Cl8 0.00177 -0.00036 -0.00033
Ti1 -0.00252 -0.00049 -0.00173
Ti2 0.00012 0.00019 -0.00103
Ti3 0.00056 0.00077 -0.00420
Ti4 0.00033 0.00436 0.00087
Ti5 -0.05920 -0.16772 0.02206
Ti6 -0.00809 0.00689 0.00345
Ti7 0.00017 -0.00184 0.00206
Ti8 0.00201 -0.00166 0.00387
V1 0.00023 0.00020 0.00002
V2 -0.00139 -0.00116 -0.00056
Nb1 -0.00144 0.00117 -0.00274
Nb2 0.00933 -0.00212 0.00038
Ta1 -0.01027 -0.00806 -0.02060
Ta2 -0.00687 -0.00286 -0.01783

Ti5 moved by -0.00502 -0.01413 0.00019; energy -94052.814854
P1 -0.00115 -0.00060 0.00167
P2 -0.00222 0.00295 0.00027
S1 -0.00038 0.00158 -0.00229
S2 -0.00066 -0.00036 0.00100
S3 -0.00170 -0.00225 -0.00196
S4 0.00098 0.00079 0.00004
S5 -0.00045 -0.00036 -0.00148
S6 0.00104 0.00171 0.00012
S7 -0.00070 -0.00119 -0.00102
S8 0.00069 0.00011 -0.00066
S9 -0.00165 -0.00096 -0.00112
S10 -0.00130 -0.00003 0.00124
S11 -0.00050 0.00030 -0.00242
S12 -0.00093 -0.00108 -0.00007
S13 0.00137 -0.00022 -0.00066
S14 -0.00067 0.00009 -0.00081
S15 -0.00003 -0.00394 -0.00031
S16 0.00027 -0.00075 -0.00241
S17 -0.00936 -0.00881 -0.00248
S18 0.00050 0.00034 0.00239
S19 -0.01283 -0.04195 0.00060
S20 -0.00397 -0.00458 -0.00380
S21 0.00073 -0.01041 -0.00635
S22 -0.00111 0.00021 -0.00144
S23 -0.00017 0.00188 -0.00256
S24 -0.00056 -0.00086 0.00047
S25 -0.03652 -0.04809 0.00804
S26 0.00131 0.00065 0.00015
S27 -0.00587 -0.01126 -0.00455
S28 -0.00017 0.00168 -0.00042
S29 0.00104 -0.04728 -0.00096
S30 -0.00087 -0.00009 -0.00073
S31 0.00089 0.00160 -0.00080
S32 0.00202 -0.00028 0.00265
Cl1 -0.00059 -0.00009 -0.00153
Cl2 -0.00128 0.00023 0.00103
Cl3 0.00085 -0.00087 0.00088
Cl4 0.00061 -0.00060 0.00062
Cl5 -0.00152 -0.00566 0.00255
Cl6 0.00040 0.00023 0.00075
Cl7 -0.00057 0.00023 0.00239
Cl8 -0.00136 0.00101 0.00054
Ti1 -0.00038 0.00070 0.00273
Ti2 0.00145 -0.00012 -0.00025
Ti3 0.00110 0.00214 -0.00140
Ti4 0.00197 0.00061 0.00183
Ti5 0.05950 0.17099 -0.02295
Ti6 0.00237 -0.00727 -0.00246
Ti7 0.00366 0.00105 -0.00336
Ti8 -0.00137 0.00293 -0.00268
V1 0.00158 -0.00090 -0.00020
V2 -0.00181 -0.00025 0.00033
Nb1 -0.00264 -0.00346 -0.00010
Nb2 -0.00710 -0.00060 0.00054
Ta1 0.00907 0.00935 0.02100
Ta2 0.00902 0.00184 0.02031

Ti5 moved by 0.00506 0.00205 0.01397; energy -94052.814897
P1 -0.00150 0.00025 0.00258
P2 0.00412 -0.00172 -0.00189
S1 0.00170 0.00083 -0.00043
S2 -0.00132 0.00018 0.00118
S3 -0.00015 0.00269 -0.00262
S4 0.00169 0.00034 -0.00025
S5 -0.00124 -0.00021 0.00051
S6 0.00236 0.00084 -0.00031
S7 -0.00032 0.00127 -0.00150
S8 0.00064 -0.00004 -0.00079
S9 0.00033 0.00149 -0.00277
S10 -0.00206 0.00146 0.00131
S11 0.00103 0.00091 0.00161
S12 -0.00079 0.00032 -0.00050
S13 0.00088 0.00186 -0.00110
S14 0.00113 0.00052 0.00087
S15 0.00016 -0.00326 -0.00209
S16 0.00029 -0.00089 -0.00254
S17 0.03177 0.00073 0.04267
S18 -0.00073 0.00116 0.00291
S19 0.00566 0.00377 0.00927
S20 0.00333 0.00394 0.00109
S21 0.00195 0.00843 0.03841
S22 0.00036 0.00095 -0.00082
S23 0.00011 0.00202 0.00010
S24 -0.00228 -0.00184 0.00209
S25 0.00891 0.00540 0.00721
S26 0.00054 0.00077 0.00115
S27 0.01525 0.00738 0.04694
S28 0.00091 0.00069 0.00128
S29 0.00093 0.00751 0.01036
S30 0.00035 0.00071 -0.00023
S31 0.00134 0.00021 0.00051
S32 0.00067 0.00056 0.00052
Cl1 -0.00076 0.00045 -0.00106
Cl2 -0.00071 -0.00065 0.00071
Cl3 -0.00025 0.00005 0.00166
Cl4 0.00134 -0.00131 -0.00027
Cl5 0.00169 -0.00173 0.00649
Cl6 0.00144 0.00015 0.00042
Cl7 -0.00027 -0.00109 0.00156
Cl8 -0.00012 0.00072 0.00049
Ti1 -0.00288 -0.00298 0.00049
Ti2 0.00098 -0.00145 0.00140
Ti3 0.00032 0.00154 -0.00043
Ti4 0.00071 0.00132 0.00081
Ti5 -0.05967 -0.00499 -0.16581
Ti6 -0.00148 0.00289 -0.00236
Ti7 0.01166 0.00021 -0.00282
Ti8 -0.00517 0.00546 0.00724
V1 0.00123 -0.00088 -0.00055
V2 -0.00228 -0.00041 0.00047
Nb1 -0.00251 -0.00209 -0.00101
Nb2 -0.00049 0.00065 -0.00123
Ta1 -0.00885 -0.02152 0.00182
Ta2 -0.00990 -0.02364 -0.00285

Ti5 moved by -0.00506 -0.00205 -0.01397; energy -94052.814877
P1 -0.00097 0.00029 0.00062
P2 -0.00137 0.00218 0.00031
S1 -0.00043 0.00004 -0.00119
S2 -0.00048 -0.00121 0.00167
S3 -0.00078 -0.00250 0.00065
S4 0.00070 -0.00002 0.00087
S5 -0.00089 -0.00149 -0.00025
S6 0.00086 0.00087 0.00088
S7 -0.00063 0.00028 0.00161
S8 0.00082 -0.00084 -0.00029
S9 -0.00178 -0.00259 0.00110
S10 0.00098 -0.00134 0.00095
S11 -0.00122 -0.00176 -0.00217
S12 0.00055 -0.00051 0.00178
S13 0.00158 -0.00164 0.00086
S14 -0.00162 -0.00040 -0.00198
S15 0.00002 -0.00216 0.00334
S16 0.00002 -0.00082 -0.00158
S17 -0.03536 -0.00103 -0.04608
S18 0.00096 0.00098 0.00033
S19 -0.00509 -0.00472 -0.01096
S20 -0.00439 -0.00436 -0.00154
S21 -0.00043 -0.00852 -0.04314
S22 -0.00180 0.00003 -0.00175
S23 -0.00013 -0.00108 -0.00352
S24 0.00140 0.00150 -0.00047
S25 -0.00904 -0.00500 -0.00835
S26 -0.00090 0.00084 0.00096
S27 -0.01368 -0.00552 -0.04379
S28 -0.00095 -0.00030 -0.00088
S29 -0.00034 -0.00896 -0.00967
S30 -0.00055 0.00102 -0.00086
S31 0.00087 -0.00175 -0.00173
S32 -0.00039 0.00111 -0.00014
Cl1 -0.00057 -0.00073 -0.00079
Cl2 -0.00019 -0.00004 0.00056
Cl3 0.00089 -0.00132 0.00195
Cl4 -0.00054 -0.00001 0.00089
Cl5 -0.00124 0.00232 -0.00678
Cl6 -0.00139 0.00135 0.00181
Cl7 -0.00061 0.00119 0.00116
Cl8 0.00057 -0.00008 -0.00029
Ti1 -0.00003 0.00324 0.00042
Ti2 0.00056 0.00150 -0.00268
Ti3 0.00136 0.00134 -0.00519
Ti4 0.00159 0.00368 0.00191
Ti5 0.05978 0.00429 0.16892
Ti6 -0.00417 -0.00332 0.00334
Ti7 -0.00771 -0.00101 0.00151
Ti8 0.00575 -0.00413 -0.00596
V1 0.00058 0.00019 0.00037
V2 -0.00092 -0.00100 -0.00071
Nb1 -0.00155 -0.00021 -0.00183
Nb2 0.00268 -0.00341 0.00216
Ta1 0.00747 0.02256 -0.00179
Ta2 0.01219 0.02296 0.00537

Ti6 moved by 0.01500 -0.00025 -0.00019; energy -94052.815159
P1 -0.00545 -0.00027 -0.00289
P2 0.00194 0.00080 -0.00090
S1 -0.00034 0.00082 -0.00012
S2 -0.00098 -0.00070 0.00164
S3 -0.00066 0.00012 -0.00079
S4 0.00200 -0.00101 -0.00053
S5 0.00105 -0.00153 -0.00052
S6 0.00173 0.00100 0.00052
S7 0.00035 0.00093 0.00126
S8 0.00085 0.00058 0.00021
S9 0.00061 -0.00068 0.00050
S10 -0.00061 0.00007 0.00118
S11 0.00030 0.00031 0.00134
S12 -0.00015 0.00128 0.00099
S13 0.00234 -0.00039 -0.00067
S14 -0.00012 0.00034 -0.00041
S15 0.00094 -0.00208 0.00073
S16 -0.00005 -0.00003 0.00081
S17 -0.00104 0.00089 0.00057
S18 0.00026 0.00214 0.00081
S19 0.03340 -0.01669 -0.01100
S20 -0.00134 -0.00046 0.00023
S21 0.00201 0.00068 0.00011
S22 0.00136 -0.00029 -0.00141
S23 0.02106 -0.00184 0.02245
S24 -0.00082 -0.00012 0.00111
S25 0.00069 0.00027 -0.00096
S26 -0.00023 0.00101 0.00303
S27 0.00132 0.00142 -0.00027
S28 -0.00032 -0.00060 0.00194
S29 0.00055 -0.00090 0.00035
S30 0.00264 -0.00014 -0.00142
S31 0.02891 0.03382 -0.00394
S32 0.00034 0.00121 -0.00074
Cl1 -0.00021 0.00015 0.00104
Cl2 0.04573 -0.00894 -0.01174
Cl3 0.00074 -0.00128 0.00411
Cl4 0.00171 -0.00080 0.00139
Cl5 0.01585 0.01162 -0.00057
Cl6 0.00018 0.00055 0.00119
Cl7 0.01608 -0.00460 0.01753
Cl8 0.00354 -0.00042 -0.00311
Ti1 -0.00158 -0.00020 -0.00034
Ti2 0.00118 -0.00021 -0.00172
Ti3 -0.00007 0.00105 -0.00444
Ti4 -0.00975 -0.00032 -0.01138
Ti5 -0.00702 -0.00291 0.00439
Ti6 -0.13793 -0.00193 0.00356
Ti7 0.00168 -0.00107 0.00002
Ti8 -0.00898 -0.00480 -0.00370
V1 -0.00860 -0.00809 0.00398
V2 -0.00201 -0.00072 -0.00060
Nb1 -0.00010 -0.00021 -0.00242
Nb2 0.00793 -0.00160 0.00179
Ta1 -0.00043 0.00009 0.00040
Ta2 -0.01047 0.00465 -0.01263

Ti6 moved by -0.01500 0.00025 0.00019; energy -94052.815243
P1 0.00301 0.00101 0.00624
P2 0.00080 -0.00040 -0.00077
S1 0.00157 0.00002 -0.00146
S2 -0.00080 -0.00035 0.00123
S3 -0.00030 0.00000 -0.00113
S4 0.00036 0.00125 0.00114
S5 -0.00314 -0.00016 0.00079
S6 0.00146 0.00068 0.00006
S7 -0.00128 0.00063 -0.00132
S8 0.00059 -0.00152 -0.00129
S9 -0.00214 -0.00037 -0.00219
S10 -0.00047 0.00011 0.00111
S11 -0.00043 -0.00130 -0.00198
S12 -0.00011 -0.00156 0.00028
S13 0.00022 0.00062 0.00050
S14 -0.00033 -0.00019 -0.00067
S15 -0.00102 -0.00305 0.00027
S16 0.00033 -0.00171 -0.00500
S17 -0.00053 -0.00201 -0.00090
S18 0.00000 -0.00001 0.00242
S19 -0.03109 0.01497 0.00900
S20 0.00021 0.00007 -0.00045
S21 -0.00070 -0.00061 -0.00175
S22 -0.00278 0.00126 -0.00116
S23 -0.02058 0.00312 -0.02657
S24 -0.00012 -0.00019 0.00053
S25 -0.00086 -0.00013 -0.00024
S26 -0.00011 0.00056 -0.00097
S27 -0.00104 0.00024 -0.00037
S28 0.00018 0.00101 -0.00152
S29 -0.00010 -0.00076 0.00035
S30 -0.00298 0.00196 0.00032
S31 -0.02695 -0.03332 0.00140
S32 -0.00013 0.00045 0.00113
Cl1 -0.00112 -0.00045 -0.00311
Cl2 -0.04832 0.00916 0.01440
Cl3 -0.00018 0.00016 -0.00083
Cl4 -0.00114 -0.00040 -0.00049
Cl5 -0.01552 -0.01175 0.00047
Cl6 -0.00005 0.00091 0.00107
Cl7 -0.01673 0.00449 -0.01512
Cl8 -0.00337 0.00114 0.00364
Ti1 -0.00131 0.00047 0.00128
Ti2 0.00031 0.00022 0.00050
Ti3 0.00170 0.00167 -0.00083
Ti4 0.01287 0.00501 0.01517
Ti5 0.00662 0.00337 -0.00367
Ti6 0.13180 0.00018 -0.00234
Ti7 0.00215 0.00024 -0.00147
Ti8 0.00993 0.00584 0.00468
V1 0.01068 0.00772 -0.00432
V2 -0.00123 -0.00068 0.00047
Nb1 -0.00401 -0.00198 -0.00035
Nb2 -0.00567 -0.00121 -0.00088
Ta1 -0.00078 0.00112 -0.00032
Ta2 0.01262 -0.00560 0.01500

Ti6 moved by 0.00502 0.01413 -0.00019; energy -94052.814929
P1 -0.00206 -0.00172 0.00323
P2 0.00134 0.00322 -0.00064
S1 0.00005 -0.00020 -0.00024
S2 -0.00084 -0.00034 0.00173
S3 -0.00031 -0.00043 -0.00064
S4 0.00098 0.00049 0.00041
S5 -0.00069 -0.00107 0.00036
S6 0.00229 0.00085 0.00001
S7 0.00048 -0.00163 0.00297
S8 0.00200 -0.00021 -0.00241
S9 -0.00053 0.00063 -0.00102
S10 -0.00031 0.00021 0.00147
S11 -0.00121 0.00359 0.00105
S12 0.00128 -0.00133 0.00004
S13 0.00136 0.00051 -0.00051
S14 0.00001 -0.00018 -0.00063
S15 0.00023 -0.00355 0.00321
S16 0.00038 -0.00032 -0.00250
S17 -0.00046 0.00059 0.00059
S18 0.00271 0.00081 0.00164
S19 -0.00370 0.00854 0.00485
S20 -0.00007 -0.00052 -0.00043
S21 0.00130 0.00010 -0.00166
S22 -0.00162 -0.00032 -0.00156
S23 0.00817 0.01372 0.01230
S24 -0.00092 -0.00155 0.00045
S25 0.00017 0.00002 0.00012
S26 -0.00146 0.00288 0.00209
S27 0.00298 -0.00105 0.00008
S28 0.00008 0.00133 -0.00133
S29 0.00148 -0.00183 0.00000
S30 0.00567 -0.00193 -0.00271
S31 0.05075 0.07814 -0.00277
S32 0.00031 -0.00175 0.00011
Cl1 -0.00006 0.00014 0.00356
Cl2 -0.00388 0.01231 0.00426
Cl3 0.00111 -0.00388 0.00719
Cl4 -0.00014 0.00096 0.00294
Cl5 0.02460 0.02931 -0.00295
Cl6 0.00004 0.00014 0.00138
Cl7 0.00444 0.00678 0.00681
Cl8 0.00584 -0.00268 -0.00200
Ti1 -0.00169 -0.00068 0.00025
Ti2 -0.00042 0.00081 -0.00107
Ti3 -0.00055 0.00234 -0.00731
Ti4 -0.01643 0.00440 -0.03602
Ti5 -0.00990 0.00902 0.00624
Ti6 -0.05220 -0.16231 0.01189
Ti7 0.00039 0.00125 -0.00083
Ti8 -0.00797 0.00327 -0.02013
V1 -0.00890 0.00931 0.00640
V2 -0.00216 -0.00064 -0.00044
Nb1 -0.00163 -0.00258 -0.00199
Nb2 -0.00157 -0.00309 0.00039
Ta1 -0.00074 0.00400 -0.00161
Ta2 0.00197 -0.00385 0.00530

Ti6 moved by -0.00502 -0.01413 0.00019; energy -94052.814975
P1 -0.00048 0.00217 -0.00011
P2 0.00138 -0.00273 -0.00099
S1 0.00117 0.00121 -0.00134
S2 -0.00092 -0.00070 0.00118
S3 -0.00072 0.00058 -0.00124
S4 0.00131 -0.00023 0.00025
S5 -0.00139 -0.00076 -0.00004
S6 0.00094 0.00087 0.00062
S7 -0.00147 0.00322 -0.00302
S8 -0.00045 -0.00067 0.00125
S9 -0.00095 -0.00164 -0.00053
S10 -0.00078 0.00013 0.00097
S11 0.00093 -0.00433 -0.00163
S12 -0.00149 0.00106 0.00119
S13 0.00117 -0.00022 0.00011
S14 -0.00029 0.00044 -0.00036
S15 -0.00034 -0.00173 -0.00215
S16 -0.00007 -0.00137 -0.00158
S17 -0.00119 -0.00163 -0.00088
S18 -0.00243 0.00137 0.00154
S19 0.00418 -0.00915 -0.00642
S20 -0.00104 0.00008 0.00012
S21 -0.00004 -0.00013 0.00007
S22 0.00014 0.00138 -0.00100
S23 -0.00790 -0.01299 -0.01538
S24 0.00002 0.00121 0.00120
S25 -0.00037 0.00015 -0.00123
S26 0.00113 -0.00127 0.00002
S27 -0.00282 0.00277 -0.00072
S28 -0.00012 -0.00094 0.00177
S29 -0.00105 0.00021 0.00061
S30 -0.00591 0.00362 0.00161
S31 -0.04564 -0.07370 0.00032
S32 0.00005 0.00334 0.00024
Cl1 -0.00126 -0.00050 -0.00543
Cl2 0.00319 -0.01294 -0.00316
Cl3 -0.00051 0.00253 -0.00365
Cl4 0.00075 -0.00219 -0.00210
Cl5 -0.02563 -0.03233 0.00340
Cl6 0.00005 0.00131 0.00088
Cl7 -0.00550 -0.00709 -0.00479
Cl8 -0.00528 0.00328 0.00218
Ti1 -0.00105 0.00091 0.00065
Ti2 0.00181 -0.00113 -0.00009
Ti3 0.00220 0.00040 0.00186
Ti4 0.01870 0.00071 0.03841
Ti5 0.00992 -0.00858 -0.00569
Ti6 0.04516 0.15967 -0.01014
Ti7 0.00330 -0.00199 -0.00089
Ti8 0.00913 -0.00195 0.02156
V1 0.01051 -0.00984 -0.00637
V2 -0.00108 -0.00072 0.00026
Nb1 -0.00238 0.00033 -0.00091
Nb2 0.00377 0.00033 0.00060
Ta1 -0.00053 -0.00286 0.00172
Ta2 0.00017 0.00304 -0.00285

Ti6 moved by 0.00506 0.00205 0.01397; energy -94052.814931
P1 -0.00486 0.00634 0.00890
P2 0.00031 0.00080 -0.00179
S1 0.00014 0.00035 -0.00083
S2 -0.00056 -0.00044 0.00115
S3 -0.00053 0.00025 -0.00108
S4 0.00287 -0.00242 -0.00248
S5 -0.00047 -0.00070 0.00020
S6 0.00154 0.00037 -0.00044
S7 0.00005 0.00286 -0.00026
S8 0.00096 -0.00112 -0.00099
S9 -0.00025 0.00031 -0.00020
S10 -0.00082 0.00050 0.00117
S11 0.00185 -0.00022 -0.00090
S12 -0.00016 -0.00039 0.00053
S13 0.00246 0.00024 -0.00258
S14 0.00044 -0.00017 -0.00031
S15 0.00005 0.00039 -0.00319
S16 0.00002 -0.00098 -0.00388
S17 -0.00047 0.00003 0.00043
S18 -0.00045 0.00154 0.00275
S19 -0.00149 0.00820 0.01034
S20 0.00023 -0.00060 -0.00006
S21 0.00141 -0.00149 -0.00019
S22 0.00242 -0.00099 -0.00214
S23 0.02674 0.00740 0.05793
S24 -0.00030 -0.00104 0.00106
S25 -0.00046 -0.00003 -0.00014
S26 0.00302 -0.00015 -0.00021
S27 -0.00018 0.00188 0.00083
S28 0.00013 0.00077 0.00048
S29 0.00054 -0.00091 0.00084
S30 -0.00101 0.00095 -0.00170
S31 0.01107 0.01025 0.01420
S32 0.00027 0.00075 0.00139
Cl1 0.00005 0.00200 -0.00273
Cl2 -0.00308 0.00321 0.01192
Cl3 0.00118 0.00140 0.00054
Cl4 0.00142 -0.00068 -0.00063
Cl5 0.00524 0.00646 0.00673
Cl6 0.00064 0.00076 0.00069
Cl7 0.02551 0.00301 0.04475
Cl8 -0.00052 0.00128 0.00263
Ti1 -0.00202 -0.00095 0.00234
Ti2 0.00005 0.00077 0.00041
Ti3 0.00003 -0.00139 -0.00096
Ti4 -0.00540 -0.02249 0.00495
Ti5 0.00035 0.00216 -0.00202
Ti6 -0.04813 -0.01565 -0.16287
Ti7 0.00283 -0.00101 -0.00185
Ti8 -0.00679 -0.01916 0.00574
V1 0.00015 0.00362 -0.00083
V2 -0.00200 -0.00015 0.00182
Nb1 -0.00224 -0.00036 0.00253
Nb2 -0.00062 -0.00251 -0.00062
Ta1 -0.00100 0.00053 -0.00100
Ta2 -0.01009 0.00661 0.00950

Ti6 moved by -0.00506 -0.00205 -0.01397; energy -94052.814938
P1 0.00239 -0.00574 -0.00566
P2 0.00241 -0.00037 0.00019
S1 0.00106 0.00054 -0.00077
S2 -0.00122 -0.00058 0.00176
S3 -0.00047 -0.00009 -0.00084
S4 -0.00052 0.00267 0.00311
S5 -0.00161 -0.00103 0.00006
S6 0.00170 0.00134 0.00105
S7 -0.00103 -0.00125 0.00030
S8 0.00056 0.00021 -0.00012
S9 -0.00124 -0.00138 -0.00145
S10 -0.00025 -0.00022 0.00121
S11 -0.00210 -0.00061 0.00027
S12 -0.00008 0.00014 0.00071
S13 0.00007 0.00001 0.00226
S14 -0.00080 0.00039 -0.00072
S15 0.00000 -0.00571 0.00432
S16 0.00029 -0.00073 -0.00025
S17 -0.00117 -0.00113 -0.00077
S18 0.00071 0.00064 0.00046
S19 0.00215 -0.00888 -0.01185
S20 -0.00130 0.00017 -0.00023
S21 -0.00017 0.00152 -0.00145
S22 -0.00387 0.00201 -0.00042
S23 -0.02854 -0.00678 -0.06659
S24 -0.00061 0.00075 0.00057
S25 0.00027 0.00014 -0.00101
S26 -0.00339 0.00175 0.00230
S27 0.00040 -0.00015 -0.00139
S28 -0.00016 -0.00037 -0.00009
S29 -0.00010 -0.00074 -0.00016
S30 0.00078 0.00079 0.00062
S31 -0.00945 -0.01226 -0.01560
S32 0.00004 0.00089 -0.00104
Cl1 -0.00134 -0.00231 0.00086
Cl2 0.00239 -0.00398 -0.01075
Cl3 -0.00061 -0.00273 0.00296
Cl4 -0.00070 -0.00059 0.00134
Cl5 -0.00454 -0.00557 -0.00709
Cl6 -0.00056 0.00071 0.00154
Cl7 -0.02427 -0.00342 -0.03840
Cl8 0.00090 -0.00058 -0.00235
Ti1 -0.00080 0.00118 -0.00142
Ti2 0.00138 -0.00096 -0.00163
Ti3 0.00164 0.00422 -0.00457
Ti4 0.00804 0.02775 -0.00215
Ti5 -0.00050 -0.00163 0.00266
Ti6 0.04222 0.01611 0.16555
Ti7 0.00090 0.00021 0.00026
Ti8 0.00758 0.02016 -0.00447
V1 0.00164 -0.00429 0.00066
V2 -0.00122 -0.00122 -0.00201
Nb1 -0.00183 -0.00192 -0.00540
Nb2 0.00279 -0.00027 0.00151
Ta1 -0.00024 0.00066 0.00111
Ta2 0.01243 -0.00751 -0.00708

Ti7 moved by 0.01500 -0.00025 -0.00019; energy -94052.815206
P1 -0.00141 -0.00031 0.00096
P2 -0.00576 0.00928 -0.01655
S1 -0.00017 -0.00124 0.00035
S2 -0.00056 0.00031 0.00030
S3 0.00183 -0.00208 0.00053
S4 0.00097 0.00121 0.00060
S5 -0.00010 -0.00073 0.00035
S6 0.00113 -0.00007 -0.00036
S7 -0.00304 -0.00052 0.00214
S8 0.00091 -0.00009 0.00089
S9 -0.00041 -0.00071 -0.00074
S10 0.03940 -0.00568 0.02340
S11 0.00005 -0.00037 0.00006
S12 0.01590 0.00565 0.00388
S13 0.00122 0.00019 0.00002
S14 0.00254 -0.00422 -0.01651
S15 -0.00003 -0.00246 0.00387
S16 0.00043 -0.00069 -0.00177
S17 -0.00052 -0.00006 -0.00085
S18 0.02986 0.01942 0.00172
S19 0.00194 -0.00131 -0.00109
S20 0.01479 -0.00032 0.01474
S21 0.00150 0.00033 -0.00045
S22 0.00571 -0.00614 -0.00288
S23 -0.00001 0.00070 -0.00154
S24 -0.00017 -0.00405 0.00245
S25 0.00138 -0.00136 -0.00213
S26 0.00045 0.00069 0.00449
S27 0.02202 -0.00160 -0.00228
S28 0.00008 0.00182 0.00033
S29 -0.00191 -0.00165 -0.00078
S30 0.00062 0.00061 -0.00186
S31 0.00096 0.00068 -0.00047
S32 0.02068 -0.00174 0.00619
Cl1 -0.00067 -0.00017 -0.00028
Cl2 -0.00012 -0.00047 0.00026
Cl3 0.00080 -0.00105 0.00226
Cl4 -0.00143 0.00033 0.00112
Cl5 -0.00234 0.00175 -0.00152
Cl6 0.00016 0.00160 0.00440
Cl7 -0.00018 0.00161 0.00080
Cl8 0.00066 0.00142 0.00078
Ti1 -0.00165 0.00046 -0.00018
Ti2 -0.00725 0.00068 -0.00854
Ti3 0.00156 0.00200 -0.00560
Ti4 0.00156 0.00175 0.00007
Ti5 0.00025 -0.00158 0.01083
Ti6 -0.00311 -0.00163 0.00190
Ti7 -0.13597 -0.00939 -0.00795
Ti8 0.00730 -0.00645 -0.00587
V1 -0.00360 -0.00573 0.00377
V2 -0.00159 -0.00108 -0.00166
Nb1 -0.00328 -0.00095 -0.00207
Nb2 -0.00821 -0.00532 -0.00556
Ta1 0.00620 0.02008 -0.00450
Ta2 0.00066 -0.00139 0.00046

Ti7 moved by -0.01500 0.00025 0.00019; energy -94052.815144
P1 -0.00105 0.00079 0.00223
P2 0.00846 -0.00861 0.01499
S1 0.00142 0.00216 -0.00199
S2 -0.00130 -0.00131 0.00243
S3 -0.00265 0.00223 -0.00250
S4 0.00139 -0.00077 -0.00002
S5 -0.00201 -0.00094 -0.00013
S6 0.00209 0.00172 0.00084
S7 0.00207 0.00205 -0.00203
S8 0.00043 -0.00071 -0.00188
S9 -0.00104 -0.00038 -0.00092
S10 -0.03938 0.00523 -0.02006
S11 -0.00025 -0.00044 -0.00063
S12 -0.01628 -0.00627 -0.00244
S13 0.00127 0.00007 -0.00028
S14 -0.00320 0.00406 0.01559
S15 0.00021 -0.00297 -0.00262
S16 -0.00011 -0.00101 -0.00236
S17 -0.00108 -0.00107 0.00049
S18 -0.02893 -0.01623 0.00093
S19 -0.00130 0.00067 -0.00061
S20 -0.01601 0.00004 -0.01547
S21 -0.00027 -0.00024 -0.00113
S22 -0.00735 0.00727 0.00019
S23 -0.00001 0.00028 -0.00187
S24 -0.00069 0.00360 -0.00079
S25 -0.00162 0.00143 0.00097
S26 -0.00083 0.00091 -0.00246
S27 -0.02521 0.00356 0.00181
S28 -0.00012 -0.00141 0.00005
S29 0.00236 0.00001 0.00151
S30 -0.00081 0.00111 0.00078
S31 0.00126 -0.00218 -0.00073
S32 -0.01884 0.00280 -0.00639
Cl1 -0.00066 -0.00013 -0.00158
Cl2 -0.00076 -0.00020 0.00101
Cl3 -0.00019 -0.00022 0.00134
Cl4 0.00223 -0.00164 -0.00049
Cl5 0.00278 -0.00120 0.00119
Cl6 -0.00006 -0.00010 -0.00212
Cl7 -0.00069 -0.00150 0.00192
Cl8 -0.00022 -0.00076 -0.00056
Ti1 -0.00127 -0.00024 0.00113
Ti2 0.00877 -0.00022 0.00716
Ti3 0.00013 0.00092 -0.00002
Ti4 0.00076 0.00321 0.00264
Ti5 -0.00046 0.00207 -0.01030
Ti6 -0.00253 0.00119 -0.00093
Ti7 0.14097 0.00841 0.00684
Ti8 -0.00672 0.00772 0.00708
V1 0.00536 0.00492 -0.00391
V2 -0.00162 -0.00033 0.00139
Nb1 -0.00077 -0.00134 -0.00067
Nb2 0.01031 0.00251 0.00664
Ta1 -0.00756 -0.01905 0.00466
Ta2 0.00162 0.00051 0.00203

Ti7 moved by 0.00502 0.01413 -0.00019; energy -94052.814924
P1 -0.00100 0.00277 0.00093
P2 0.00379 -0.00294 0.00462
S1 -0.00156 -0.00057 0.00043
S2 0.00061 -0.00192 0.00328
S3 -0.00075 -0.00044 0.00051
S4 0.00098 -0.00183 0.00276
S5 -0.00054 -0.00015 0.00038
S6 0.00083 0.00080 0.00183
S7 -0.00065 0.00199 0.00035
S8 0.00069 -0.00172 0.00073
S9 -0.00121 -0.00064 -0.00024
S10 0.00928 0.00862 0.00780
S11 0.00010 -0.00079 -0.00014
S12 0.01521 0.04229 0.00593
S13 0.00201 -0.00002 -0.00027
S14 0.00149 0.01142 0.00676
S15 -0.00019 -0.00188 0.00131
S16 -0.00004 -0.00101 -0.00124
S17 0.00004 0.00009 -0.00034
S18 0.03296 0.02945 -0.00229
S19 0.00158 -0.00002 -0.00033
S20 0.00388 0.01015 0.00547
S21 0.00119 0.00000 -0.00097
S22 -0.00885 0.03186 0.00603
S23 0.00029 -0.00015 -0.00132
S24 -0.00099 0.00299 0.00104
S25 -0.00084 0.00093 -0.00141
S26 0.00049 -0.00041 0.00416
S27 0.00750 0.01371 0.00025
S28 0.00065 0.00002 0.00299
S29 0.00060 -0.00060 0.00046
S30 0.00038 0.00041 0.00199
S31 0.00176 -0.00151 -0.00052
S32 -0.00018 0.01964 -0.00386
Cl1 -0.00065 -0.00043 -0.00060
Cl2 -0.00065 -0.00294 0.00004
Cl3 0.00008 -0.00063 0.00238
Cl4 -0.00087 -0.00006 0.00021
Cl5 -0.00153 0.00159 -0.00089
Cl6 0.00008 0.00147 0.00160
Cl7 0.00185 0.00007 0.00082
Cl8 0.00114 -0.00038 -0.00088
Ti1 -0.00093 0.00184 -0.00059
Ti2 -0.00958 0.00328 -0.03226
Ti3 0.00149 0.00037 -0.00375
Ti4 0.00030 0.00379 0.00077
Ti5 -0.00009 -0.00179 0.00472
Ti6 -0.00363 0.00109 0.00032
Ti7 -0.05534 -0.16303 0.01475
Ti8 0.00303 -0.00322 -0.00157
V1 -0.00593 0.00468 0.00411
V2 -0.00157 -0.00087 -0.00073
Nb1 -0.00219 0.00187 -0.00641
Nb2 -0.00797 -0.00708 -0.02689
Ta1 0.01318 0.00069 -0.00198
Ta2 0.00031 -0.00086 -0.00034

Ti7 moved by -0.00502 -0.01413 0.00019; energy -94052.814925
P1 -0.00148 -0.00224 0.00230
P2 -0.00107 0.00337 -0.00625
S1 0.00280 0.00148 -0.00210
S2 -0.00242 0.00094 -0.00040
S3 -0.00022 0.00060 -0.00256
S4 0.00141 0.00212 -0.00216
S5 -0.00160 -0.00152 -0.00018
S6 0.00243 0.00092 -0.00124
S7 -0.00032 -0.00048 -0.00027
S8 0.00082 0.00081 -0.00188
S9 -0.00026 -0.00046 -0.00141
S10 -0.01056 -0.00831 -0.00580
S11 -0.00031 -0.00006 -0.00041
S12 -0.01684 -0.04655 -0.00442
S13 0.00047 0.00025 0.00001
S14 -0.00189 -0.01117 -0.00813
S15 0.00038 -0.00355 -0.00005
S16 0.00036 -0.00070 -0.00290
S17 -0.00164 -0.00121 -0.00003
S18 -0.03049 -0.02445 0.00420
S19 -0.00095 -0.00059 -0.00141
S20 -0.00477 -0.01049 -0.00536
S21 0.00003 0.00007 -0.00069
S22 0.00678 -0.02806 -0.00894
S23 -0.00030 0.00112 -0.00209
S24 0.00012 -0.00331 0.00063
S25 0.00066 -0.00090 0.00026
S26 -0.00087 0.00204 -0.00212
S27 -0.00745 -0.01181 -0.00080
S28 -0.00068 0.00037 -0.00257
S29 -0.00019 -0.00109 0.00026
S30 -0.00058 0.00133 -0.00310
S31 0.00044 0.00000 -0.00067
S32 0.00065 -0.01783 0.00405
Cl1 -0.00069 0.00015 -0.00125
Cl2 -0.00024 0.00230 0.00124
Cl3 0.00056 -0.00066 0.00121
Cl4 0.00164 -0.00124 0.00040
Cl5 0.00197 -0.00102 0.00058
Cl6 0.00000 0.00002 0.00060
Cl7 -0.00271 0.00004 0.00191
Cl8 -0.00072 0.00104 0.00112
Ti1 -0.00197 -0.00161 0.00155
Ti2 0.01122 -0.00353 0.03156
Ti3 0.00016 0.00255 -0.00183
Ti4 0.00201 0.00118 0.00193
Ti5 -0.00009 0.00229 -0.00412
Ti6 -0.00202 -0.00154 0.00064
Ti7 0.05890 0.16028 -0.01497
Ti8 -0.00240 0.00447 0.00278
V1 0.00786 -0.00548 -0.00434
V2 -0.00163 -0.00054 0.00050
Nb1 -0.00187 -0.00417 0.00358
Nb2 0.01023 0.00426 0.02800
Ta1 -0.01463 0.00053 0.00221
Ta2 0.00200 0.00004 0.00288

Ti7 moved by 0.00506 0.00205 0.01397; energy -94052.814835
P1 -0.00094 -0.00213 0.00222
P2 -0.00755 0.00493 0.00809
S1 0.00134 0.00052 -0.00069
S2 -0.00197 0.00059 -0.00338
S3 0.00460 -0.00069 0.00000
S4 0.00159 0.00555 -0.00256
S5 -0.00044 -0.00075 0.00049
S6 0.00095 0.00188 -0.00405
S7 -0.00159 -0.00005 0.00107
S8 -0.00272 0.00297 0.00242
S9 -0.00058 -0.00039 -0.00116
S10 0.04514 -0.01551 0.02531
S11 0.00002 -0.00019 -0.00083
S12 0.00846 0.01491 0.01319
S13 0.00141 0.00021 -0.00052
S14 -0.02780 0.00944 0.04284
S15 0.00132 -0.00350 0.00052
S16 0.00001 -0.00078 -0.00257
S17 -0.00186 -0.00037 -0.00050
S18 0.00642 0.00319 0.01332
S19 -0.00031 -0.00017 -0.00125
S20 0.01735 0.00993 0.03968
S21 0.00129 0.00055 0.00020
S22 0.00235 0.00421 0.01052
S23 0.00009 0.00075 -0.00180
S24 -0.00061 0.00205 0.00046
S25 -0.00102 0.00035 0.00036
S26 0.00028 0.00215 0.00020
S27 0.01605 0.00384 0.01009
S28 0.00070 0.00548 -0.00429
S29 0.00114 -0.00076 0.00080
S30 0.00023 0.00290 -0.00104
S31 0.00101 -0.00060 -0.00037
S32 -0.00257 0.00606 0.01567
Cl1 -0.00058 -0.00016 -0.00137
Cl2 -0.00065 0.00027 0.00091
Cl3 0.00139 -0.00239 -0.00045
Cl4 0.00011 -0.00023 0.00055
Cl5 0.00053 0.00012 0.00011
Cl6 0.00089 0.00026 0.00090
Cl7 -0.00054 0.00041 0.00178
Cl8 0.00016 -0.00020 -0.00011
Ti1 -0.00250 -0.00084 0.00094
Ti2 -0.00130 -0.00906 0.00112
Ti3 0.00045 0.00261 -0.00108
Ti4 0.00107 0.00307 0.00187
Ti5 0.00667 -0.00021 -0.00040
Ti6 -0.00237 -0.00070 -0.00026
Ti7 -0.05604 -0.01093 -0.17634
Ti8 0.00116 -0.00094 -0.00139
V1 0.00185 0.00081 -0.00146
V2 -0.00201 -0.00082 0.00134
Nb1 -0.00287 -0.00586 0.00460
Nb2 -0.00739 -0.03327 0.00520
Ta1 -0.00159 0.00319 -0.00241
Ta2 0.00186 -0.00170 0.00345

Ti7 moved by -0.00506 -0.00205 -0.01397; energy -94052.814868
P1 -0.00149 0.00251 0.00100
P2 0.01027 -0.00423 -0.00895
S1 -0.00001 0.00036 -0.00090
S2 0.00012 -0.00133 0.00595
S3 -0.00516 0.00084 -0.00176
S4 0.00080 -0.00481 0.00300
S5 -0.00174 -0.00091 -0.00021
S6 0.00235 0.00008 0.00432
S7 0.00044 0.00157 -0.00074
S8 0.00401 -0.00360 -0.00329
S9 -0.00089 -0.00066 -0.00051
S10 -0.04418 0.01542 -0.01813
S11 -0.00017 -0.00062 0.00020
S12 -0.00866 -0.01554 -0.01108
S13 0.00110 0.00004 0.00021
S14 0.02823 -0.00933 -0.03884
S15 -0.00091 -0.00200 0.00088
S16 0.00026 -0.00094 -0.00159
S17 0.00010 -0.00069 0.00019
S18 -0.00566 -0.00070 -0.01037
S19 0.00088 -0.00047 -0.00059
S20 -0.01960 -0.01019 -0.04475
S21 -0.00005 -0.00058 -0.00198
S22 -0.00422 -0.00252 -0.01316
S23 -0.00011 0.00025 -0.00168
S24 -0.00025 -0.00237 0.00103
S25 0.00073 -0.00030 -0.00153
S26 -0.00064 -0.00043 0.00173
S27 -0.01722 -0.00217 -0.01001
S28 -0.00075 -0.00488 0.00440
S29 -0.00064 -0.00087 -0.00008
S30 -0.00047 -0.00109 -0.00019
S31 0.00123 -0.00091 -0.00089
S32 0.00405 -0.00546 -0.01577
Cl1 -0.00075 -0.00012 -0.00056
Cl2 -0.00017 -0.00090 0.00038
Cl3 -0.00074 0.00111 0.00396
Cl4 0.00065 -0.00105 0.00015
Cl5 -0.00008 0.00042 -0.00045
Cl6 -0.00099 0.00111 0.00115
Cl7 -0.00044 -0.00026 0.00101
Cl8 0.00027 0.00083 0.00024
Ti1 -0.00046 0.00101 -0.00004
Ti2 0.00231 0.00754 -0.00232
Ti3 0.00125 0.00032 -0.00453
Ti4 0.00123 0.00189 0.00102
Ti5 -0.00662 0.00075 0.00126
Ti6 -0.00331 0.00020 0.00126
Ti7 0.05853 0.01142 0.16868
Ti8 -0.00037 0.00206 0.00212
V1 0.00002 -0.00150 0.00117
V2 -0.00118 -0.00050 -0.00143
Nb1 -0.00126 0.00310 -0.00697
Nb2 0.00965 0.03000 -0.00355
Ta1 0.00033 -0.00175 0.00219
Ta2 0.00043 0.00086 -0.00073

Ti8 moved by 0.01500 -0.00025 -0.00019; energy -94052.815191
P1 -0.00495 -0.00382 0.00152
P2 0.00140 0.00016 -0.00036
S1 0.00183 0.00138 -0.00107
S2 -0.00089 -0.00026 0.00146
S3 0.00016 0.00130 -0.00089
S4 0.00197 -0.00075 -0.00019
S5 -0.00022 -0.00126 -0.00023
S6 0.00175 0.00106 0.00060
S7 0.01875 0.02142 -0.00392
S8 0.00088 0.00231 -0.00045
S9 -0.00186 0.00029 -0.00055
S10 -0.00122 0.00221 0.00159
S11 -0.00030 -0.00024 -0.00028
S12 -0.00072 0.00126 0.00008
S13 0.00351 -0.00065 -0.00076
S14 0.00303 -0.00066 -0.00060
S15 0.02987 0.00052 0.03993
S16 0.00022 -0.00005 -0.00106
S17 -0.00005 -0.00098 0.00029
S18 0.00036 0.00073 0.00275
S19 0.00130 -0.00039 -0.00073
S20 -0.00074 -0.00033 -0.00046
S21 0.00103 -0.00005 -0.00085
S22 0.00121 0.00065 -0.00180
S23 0.00065 0.00143 -0.00183
S24 -0.00026 -0.00065 0.00121
S25 -0.00035 0.00115 0.00055
S26 -0.00019 0.00076 0.00114
S27 0.03496 -0.01490 -0.01735
S28 0.00007 0.00056 0.00118
S29 0.00167 0.00039 0.00118
S30 0.00000 0.00086 -0.00020
S31 0.00202 -0.00043 0.00012
S32 -0.00027 0.00102 0.00038
Cl1 -0.00002 0.00144 -0.00121
Cl2 0.00057 0.00082 0.00028
Cl3 0.00080 0.00056 0.00111
Cl4 0.04245 -0.01459 -0.00485
Cl5 0.01539 0.00109 0.01079
Cl6 0.00235 -0.00054 0.00179
Cl7 0.01799 0.01490 -0.00435
Cl8 0.00033 0.00038 -0.00003
Ti1 -0.00131 -0.00069 0.00004
Ti2 0.00167 -0.00145 -0.00006
Ti3 -0.00716 -0.01073 -0.00684
Ti4 0.00051 0.00127 0.00159
Ti5 -0.00680 0.00429 -0.00389
Ti6 -0.01201 -0.00602 -0.00262
Ti7 0.00906 0.00008 -0.00264
Ti8 -0.13670 0.00903 -0.00627
V1 0.00055 -0.00089 -0.00006
V2 -0.01175 0.00242 -0.00847
Nb1 -0.00177 -0.00236 -0.00211
Nb2 0.00080 -0.00039 -0.00045
Ta1 -0.01106 -0.01252 0.00700
Ta2 0.00152 -0.00023 0.00080

Ti8 moved by -0.01500 0.00025 0.00019; energy -94052.815178
P1 0.00251 0.00446 0.00171
P2 0.00133 0.00024 -0.00131
S1 -0.00060 -0.00044 -0.00055
S2 -0.00088 -0.00079 0.00141
S3 -0.00108 -0.00114 -0.00116
S4 0.00037 0.00102 0.00080
S5 -0.00187 -0.00048 0.00049
S6 0.00144 0.00065 -0.00003
S7 -0.01924 -0.02047 0.00439
S8 0.00059 -0.00325 -0.00065
S9 0.00039 -0.00133 -0.00103
S10 0.00014 -0.00203 0.00071
S11 0.00012 -0.00061 -0.00036
S12 0.00047 -0.00147 0.00119
S13 -0.00101 0.00093 0.00040
S14 -0.00350 0.00084 -0.00044
S15 -0.02963 -0.00632 -0.03693
S16 0.00007 -0.00168 -0.00308
S17 -0.00154 -0.00011 -0.00060
S18 -0.00010 0.00140 0.00045
S19 -0.00062 -0.00031 -0.00093
S20 -0.00036 -0.00009 0.00023
S21 0.00021 0.00005 -0.00076
S22 -0.00267 0.00035 -0.00076
S23 -0.00068 -0.00044 -0.00169
S24 -0.00067 0.00035 0.00041
S25 0.00020 -0.00102 -0.00166
S26 -0.00015 0.00082 0.00097
S27 -0.03308 0.01570 0.01562
S28 -0.00011 -0.00018 -0.00080
S29 -0.00120 -0.00203 -0.00053
S30 -0.00022 0.00085 -0.00092
S31 -0.00012 -0.00105 -0.00144
S32 0.00053 0.00063 -0.00002
Cl1 -0.00127 -0.00191 -0.00060
Cl2 -0.00150 -0.00143 0.00107
Cl3 -0.00015 -0.00194 0.00257
Cl4 -0.04376 0.01477 0.00618
Cl5 -0.01500 -0.00042 -0.01160
Cl6 -0.00237 0.00212 0.00039
Cl7 -0.01852 -0.01445 0.00683
Cl8 0.00004 0.00033 0.00035
Ti1 -0.00151 0.00094 0.00093
Ti2 -0.00021 0.00138 -0.00114
Ti3 0.00885 0.01432 0.00076
Ti4 0.00205 0.00377 0.00111
Ti5 0.00655 -0.00375 0.00444
Ti6 0.00653 0.00527 0.00366
Ti7 -0.00526 -0.00089 0.00111
Ti8 0.13714 -0.00832 0.00696
V1 0.00123 0.00027 -0.00011
V2 0.00878 -0.00390 0.00839
Nb1 -0.00230 0.00016 -0.00069
Nb2 0.00139 -0.00238 0.00138
Ta1 0.00958 0.01352 -0.00688
Ta2 0.00072 -0.00060 0.00170

Ti8 moved by 0.00502 0.01413 -0.00019; energy -94052.815020
P1 -0.00452 0.00823 0.00540
P2 0.00092 -0.00051 -0.00021
S1 0.00106 0.00115 -0.00027
S2 -0.00027 -0.00102 0.00162
S3 0.00176 -0.00114 -0.00078
S4 0.00265 -0.00257 -0.00160
S5 0.00005 -0.00312 0.00048
S6 0.00133 0.00001 0.00016
S7 0.02566 0.05354 0.00001
S8 0.00078 -0.00261 -0.00031
S9 -0.00111 -0.00053 -0.00082
S10 0.00183 -0.00037 0.00073
S11 -0.00007 -0.00028 -0.00015
S12 0.00033 0.00051 0.00083
S13 0.00169 0.00024 -0.00004
S14 -0.00042 -0.00096 -0.00132
S15 0.01084 0.01300 0.00958
S16 0.00017 -0.00131 -0.00214
S17 -0.00118 -0.00008 -0.00043
S18 -0.00005 0.00188 0.00184
S19 0.00006 0.00055 -0.00051
S20 0.00015 0.00036 -0.00051
S21 0.00099 0.00055 -0.00095
S22 0.00204 -0.00030 -0.00272
S23 0.00064 0.00015 0.00064
S24 -0.00016 0.00066 0.00058
S25 0.00022 0.00067 -0.00038
S26 -0.00068 0.00077 0.00092
S27 -0.00089 0.01417 0.00432
S28 0.00018 0.00026 -0.00050
S29 0.00064 -0.00063 -0.00093
S30 0.00048 0.00105 -0.00104
S31 0.00184 -0.00359 0.00353
S32 0.00015 0.00107 -0.00070
Cl1 -0.00029 -0.00164 0.00168
Cl2 0.00026 -0.00116 0.00069
Cl3 0.00166 -0.00130 0.00480
Cl4 -0.00272 0.01095 0.00206
Cl5 0.00531 0.00733 0.00476
Cl6 -0.00014 0.00276 0.00215
Cl7 0.02466 0.04163 -0.00263
Cl8 0.00092 -0.00012 0.00007
Ti1 -0.00190 0.00206 -0.00063
Ti2 -0.00088 0.00230 -0.00092
Ti3 -0.00879 0.00434 -0.03130
Ti4 -0.00021 0.00361 -0.00225
Ti5 0.00063 -0.00172 0.00320
Ti6 -0.01083 0.00212 -0.01956
Ti7 -0.00247 -0.00171 -0.00036
Ti8 -0.03978 -0.15513 0.01197
V1 0.00053 0.00123 0.00014
V2 -0.00332 -0.00074 0.00409
Nb1 -0.00178 0.00049 0.00045
Nb2 0.00167 -0.00314 0.00057
Ta1 -0.01041 0.00955 0.00534
Ta2 0.00079 -0.00158 0.00131

Ti8 moved by -0.00502 -0.01413 0.00019; energy -94052.814992
P1 0.00202 -0.00763 -0.00218
P2 0.00180 0.00099 -0.00145
S1 0.00018 -0.00018 -0.00134
S2 -0.00149 -0.00001 0.00130
S3 -0.00282 0.00129 -0.00105
S4 -0.00032 0.00280 0.00221
S5 -0.00212 0.00129 -0.00016
S6 0.00189 0.00171 0.00046
S7 -0.02835 -0.05659 0.00028
S8 0.00075 0.00170 -0.00082
S9 -0.00040 -0.00047 -0.00074
S10 -0.00291 0.00066 0.00170
S11 -0.00014 -0.00054 -0.00051
S12 -0.00054 -0.00081 0.00043
S13 0.00085 0.00004 -0.00036
S14 0.00009 0.00122 0.00033
S15 -0.01123 -0.01841 -0.00897
S16 0.00014 -0.00038 -0.00198
S17 -0.00044 -0.00097 0.00014
S18 0.00033 0.00031 0.00136
S19 0.00060 -0.00126 -0.00110
S20 -0.00128 -0.00081 0.00022
S21 0.00027 -0.00058 -0.00064
S22 -0.00349 0.00134 0.00014
S23 -0.00068 0.00084 -0.00410
S24 -0.00076 -0.00098 0.00108
S25 -0.00043 -0.00053 -0.00072
S26 0.00032 0.00084 0.00120
S27 0.00110 -0.01229 -0.00490
S28 -0.00023 0.00013 0.00092
S29 -0.00020 -0.00099 0.00155
S30 -0.00068 0.00066 -0.00007
S31 0.00004 0.00212 -0.00488
S32 0.00020 0.00053 0.00106
Cl1 -0.00095 0.00128 -0.00357
Cl2 -0.00113 0.00054 0.00064
Cl3 -0.00107 -0.00001 -0.00135
Cl4 0.00356 -0.01235 -0.00133
Cl5 -0.00460 -0.00679 -0.00482
Cl6 0.00022 -0.00133 0.00002
Cl7 -0.02354 -0.03817 0.00411
Cl8 -0.00056 0.00083 0.00026
Ti1 -0.00084 -0.00184 0.00155
Ti2 0.00230 -0.00256 -0.00026
Ti3 0.01062 -0.00148 0.02621
Ti4 0.00277 0.00136 0.00505
Ti5 -0.00072 0.00222 -0.00257
Ti6 0.00528 -0.00269 0.02040
Ti7 0.00616 0.00090 -0.00132
Ti8 0.04027 0.15762 -0.00979
V1 0.00122 -0.00185 -0.00028
V2 0.00015 -0.00065 -0.00429
Nb1 -0.00230 -0.00275 -0.00331
Nb2 0.00052 0.00038 0.00038
Ta1 0.00911 -0.00847 -0.00532
Ta2 0.00147 0.00070 0.00116

Ti8 moved by 0.00506 0.00205 0.01397; energy -94052.814846
P1 -0.00196 0.00133 -0.00098
P2 0.00128 0.00012 0.00189
S1 0.00060 0.00027 0.00042
S2 -0.00098 -0.00057 0.00129
S3 -0.00129 0.00097 0.00184
S4 0.00114 0.00029 0.00042
S5 -0.00109 -0.00115 0.00047
S6 0.00200 0.00040 0.00031
S7 0.00777 0.01348 0.01411
S8 0.00073 -0.00069 0.00027
S9 -0.00145 0.00008 -0.00178
S10 -0.00142 0.00068 0.00244
S11 0.00010 -0.00018 -0.00073
S12 0.00054 -0.00132 0.00180
S13 0.00158 0.00023 -0.00027
S14 0.00396 -0.00253 -0.00327
S15 0.05273 0.00351 0.09250
S16 0.00120 -0.00245 -0.00122
S17 -0.00053 0.00017 -0.00012
S18 0.00272 0.00047 0.00122
S19 0.00263 -0.00053 -0.00260
S20 -0.00010 -0.00033 -0.00046
S21 0.00190 -0.00041 -0.00167
S22 -0.00168 -0.00021 -0.00217
S23 0.00068 0.00234 -0.00457
S24 -0.00016 -0.00025 -0.00158
S25 0.00032 0.00105 0.00028
S26 0.00029 0.00077 0.00079
S27 -0.00347 0.00812 0.00828
S28 0.00136 -0.00050 -0.00115
S29 0.00092 -0.00170 0.00042
S30 -0.00048 0.00065 -0.00104
S31 0.00109 0.00153 -0.00180
S32 -0.00079 0.00081 -0.00106
Cl1 -0.00004 0.00320 -0.00168
Cl2 -0.00115 0.00277 0.00168
Cl3 0.00036 0.00261 -0.00155
Cl4 -0.00029 0.00267 0.01094
Cl5 0.02380 0.00354 0.02703
Cl6 0.00396 0.00134 0.00010
Cl7 0.00427 0.00443 0.00727
Cl8 0.00013 0.00041 -0.00042
Ti1 -0.00143 -0.00002 -0.00052
Ti2 0.00148 -0.00002 -0.00182
Ti3 -0.01116 -0.03186 0.00304
Ti4 0.00072 -0.00058 0.00370
Ti5 -0.00973 0.00726 0.00808
Ti6 -0.01093 -0.02047 0.00622
Ti7 -0.00276 -0.00042 -0.00081
Ti8 -0.05413 -0.00872 -0.17649
V1 0.00020 -0.00061 0.00000
V2 -0.01351 0.00801 0.00937
Nb1 -0.00275 -0.00076 -0.00008
Nb2 0.00040 -0.00087 0.00257
Ta1 0.00105 0.00517 -0.00388
Ta2 0.00141 -0.00157 0.00492

Ti8 moved by -0.00506 -0.00205 -0.01397; energy -94052.814841
P1 -0.00054 -0.00088 0.00412
P2 0.00143 0.00032 -0.00353
S1 0.00065 0.00072 -0.00202
S2 -0.00079 -0.00047 0.00158
S3 0.00030 -0.00079 -0.00376
S4 0.00118 0.00001 0.00022
S5 -0.00100 -0.00067 -0.00017
S6 0.00119 0.00131 0.00028
S7 -0.00844 -0.01177 -0.01402
S8 0.00077 -0.00016 -0.00136
S9 -0.00006 -0.00112 0.00024
S10 0.00036 -0.00047 -0.00009
S11 -0.00031 -0.00066 0.00009
S12 -0.00076 0.00111 -0.00052
S13 0.00094 0.00004 -0.00013
S14 -0.00439 0.00270 0.00221
S15 -0.04915 -0.00928 -0.08444
S16 -0.00087 0.00072 -0.00288
S17 -0.00110 -0.00123 -0.00017
S18 -0.00246 0.00166 0.00196
S19 -0.00203 -0.00018 0.00094
S20 -0.00100 -0.00012 0.00021
S21 -0.00065 0.00038 0.00006
S22 0.00019 0.00122 -0.00039
S23 -0.00074 -0.00137 0.00107
S24 -0.00072 -0.00007 0.00321
S25 -0.00052 -0.00092 -0.00139
S26 -0.00065 0.00083 0.00133
S27 0.00370 -0.00620 -0.00869
S28 -0.00136 0.00087 0.00156
S29 -0.00049 0.00008 0.00019
S30 0.00028 0.00105 -0.00006
S31 0.00086 -0.00300 0.00045
S32 0.00110 0.00083 0.00143
Cl1 -0.00125 -0.00353 -0.00023
Cl2 0.00027 -0.00345 -0.00039
Cl3 0.00024 -0.00390 0.00510
Cl4 0.00132 -0.00402 -0.01025
Cl5 -0.02486 -0.00288 -0.03068
Cl6 -0.00383 0.00015 0.00213
Cl7 -0.00532 -0.00483 -0.00475
Cl8 0.00022 0.00031 0.00076
Ti1 -0.00131 0.00025 0.00144
Ti2 0.00003 -0.00011 0.00062
Ti3 0.01264 0.03439 -0.00851
Ti4 0.00186 0.00553 -0.00089
Ti5 0.00975 -0.00688 -0.00751
Ti6 0.00548 0.02017 -0.00512
Ti7 0.00651 -0.00033 -0.00075
Ti8 0.05287 0.01056 0.17391
V1 0.00158 -0.00005 -0.00015
V2 0.01005 -0.00924 -0.00944
Nb1 -0.00132 -0.00147 -0.00280
Nb2 0.00179 -0.00188 -0.00160
Ta1 -0.00244 -0.00404 0.00405
Ta2 0.00085 0.00072 -0.00246

V1 moved by 0.01500 -0.00025 -0.00019; energy -94052.815413
P1 -0.00378 -0.00372 0.00073
P2 -0.00109 -0.00123 -0.00458
S1 0.00061 0.00009 0.00001
S2 -0.00014 -0.00070 0.00187
S3 -0.00047 -0.00013 -0.00038
S4 0.00188 -0.00020 0.00014
S5 -0.00051 -0.00078 -0.00031
S6 0.00183 0.00056 0.00035
S7 -0.00064 0.00083 0.00012
S8 0.01463 0.00160 0.01236
S9 -0.00067 -0.00053 -0.00060
S10 -0.00077 0.00037 0.00137
S11 -0.00003 0.00017 0.00044
S12 0.03043 -0.01509 -0.01220
S13 0.00134 0.00012 0.00010
S14 0.00017 0.00048 -0.00022
S15 0.00011 -0.00258 0.00079
S16 0.00040 0.00025 -0.00255
S17 -0.00073 -0.00035 -0.00021
S18 0.00084 0.00148 0.00138
S19 0.00039 0.00049 -0.00045
S20 0.00019 -0.00042 -0.00042
S21 0.00070 0.00026 -0.00085
S22 -0.00048 0.00051 -0.00160
S23 0.00111 0.00133 -0.00104
S24 -0.00022 -0.00051 0.00199
S25 -0.00009 0.00080 -0.00106
S26 -0.00079 0.00145 0.00161
S27 0.00011 0.00136 -0.00052
S28 -0.00004 0.00021 0.00020
S29 0.00077 -0.00126 0.00050
S30 0.00221 0.00009 -0.00118
S31 0.03463 -0.01090 -0.00932
S32 0.01378 0.01339 0.00033
Cl1 0.00000 -0.00044 -0.00117
Cl2 0.01835 0.01242 -0.00353
Cl3 0.00086 -0.00084 0.00276
Cl4 0.00060 -0.00048 0.00063
Cl5 0.00088 0.00002 -0.00032
Cl6 0.00024 0.00110 0.00123
Cl7 0.00002 0.00095 0.00092
Cl8 0.01921 -0.00184 0.01382
Ti1 -0.00201 0.00065 -0.00014
Ti2 -0.00382 0.00255 -0.00688
Ti3 0.00042 0.00095 -0.00316
Ti4 -0.00847 0.00489 -0.00611
Ti5 -0.00062 -0.00028 0.00094
Ti6 -0.01226 -0.00733 0.00410
Ti7 -0.00261 -0.00622 0.00277
Ti8 -0.00002 0.00036 0.00008
V1 -0.10711 0.00933 0.00713
V2 -0.00190 -0.00123 -0.00055
Nb1 -0.00191 -0.00046 -0.00145
Nb2 0.00117 -0.00132 0.00112
Ta1 0.00288 0.00112 0.00046
Ta2 0.00044 -0.00136 0.00049

V1 moved by -0.01500 0.00025 0.00019; energy -94052.815385
P1 0.00131 0.00428 0.00243
P2 0.00382 0.00166 0.00296
S1 0.00063 0.00078 -0.00165
S2 -0.00165 -0.00033 0.00101
S3 -0.00048 0.00030 -0.00157
S4 0.00051 0.00050 0.00049
S5 -0.00160 -0.00093 0.00054
S6 0.00140 0.00115 0.00024
S7 -0.00034 0.00072 -0.00001
S8 -0.01315 -0.00251 -0.01320
S9 -0.00081 -0.00055 -0.00105
S10 -0.00031 -0.00021 0.00090
S11 -0.00017 -0.00101 -0.00101
S12 -0.03218 0.01600 0.01443
S13 0.00115 0.00011 -0.00036
S14 -0.00065 -0.00033 -0.00088
S15 0.00007 -0.00284 0.00047
S16 -0.00009 -0.00197 -0.00155
S17 -0.00087 -0.00076 -0.00014
S18 -0.00061 0.00067 0.00182
S19 0.00027 -0.00114 -0.00130
S20 -0.00121 -0.00002 0.00018
S21 0.00053 -0.00021 -0.00081
S22 -0.00097 0.00048 -0.00098
S23 -0.00112 -0.00037 -0.00238
S24 -0.00069 0.00021 -0.00036
S25 -0.00008 -0.00073 -0.00011
S26 0.00047 0.00013 0.00049
S27 0.00017 0.00037 -0.00001
S28 0.00000 0.00017 0.00021
S29 -0.00035 -0.00042 0.00019
S30 -0.00248 0.00164 0.00011
S31 -0.03097 0.00827 0.00718
S32 -0.01351 -0.01150 -0.00002
Cl1 -0.00133 0.00014 -0.00069
Cl2 -0.01939 -0.01362 0.00488
Cl3 -0.00023 -0.00045 0.00085
Cl4 0.00018 -0.00083 -0.00001
Cl5 -0.00042 0.00054 0.00000
Cl6 -0.00017 0.00040 0.00099
Cl7 -0.00090 -0.00083 0.00179
Cl8 -0.01892 0.00246 -0.01415
Ti1 -0.00088 -0.00040 0.00110
Ti2 0.00532 -0.00256 0.00561
Ti3 0.00124 0.00195 -0.00246
Ti4 0.01077 0.00009 0.00877
Ti5 0.00044 0.00078 -0.00033
Ti6 0.00662 0.00683 -0.00313
Ti7 0.00639 0.00540 -0.00413
Ti8 0.00069 0.00090 0.00112
V1 0.10923 -0.00974 -0.00706
V2 -0.00129 -0.00018 0.00032
Nb1 -0.00213 -0.00181 -0.00141
Nb2 0.00102 -0.00143 -0.00019
Ta1 -0.00411 0.00016 -0.00024
Ta2 0.00185 0.00053 0.00202

V1 moved by 0.00502 0.01413 -0.00019; energy -94052.815325
P1 -0.00595 -0.00487 -0.00677
P2 -0.00263 0.00495 -0.01365
S1 0.00095 0.00104 -0.00067
S2 -0.00140 -0.00002 0.00132
S3 -0.00014 0.00025 -0.00198
S4 0.00181 0.00030 0.00000
S5 -0.00044 -0.00104 -0.00045
S6 0.00188 0.00108 0.00033
S7 -0.00052 0.00026 -0.00041
S8 0.00693 0.01108 0.00659
S9 -0.00066 -0.00061 -0.00077
S10 -0.00036 0.00023 0.00220
S11 0.00033 -0.00094 -0.00084
S12 -0.00286 0.01025 0.00685
S13 0.00135 0.00004 -0.00045
S14 0.00023 0.00080 -0.00050
S15 0.00024 -0.00301 0.00090
S16 0.00084 0.00154 -0.00210
S17 -0.00052 -0.00064 -0.00008
S18 0.00038 0.00195 0.00165
S19 0.00159 -0.00111 -0.00105
S20 0.00034 -0.00187 -0.00025
S21 0.00055 -0.00043 -0.00074
S22 0.00019 -0.00065 -0.00128
S23 0.00061 -0.00034 -0.00316
S24 0.00026 -0.00313 0.00301
S25 0.00113 -0.00004 -0.00039
S26 0.00100 0.00009 0.00110
S27 0.00030 0.00106 -0.00021
S28 0.00026 -0.00038 0.00078
S29 -0.00031 -0.00122 0.00041
S30 -0.00139 0.00123 0.00014
S31 0.00110 0.00888 -0.00163
S32 0.01849 0.03359 0.00225
Cl1 -0.00046 0.00004 -0.00144
Cl2 0.02161 0.03324 -0.00468
Cl3 0.00053 0.00002 0.00128
Cl4 0.00087 -0.00095 0.00090
Cl5 0.00060 -0.00157 -0.00009
Cl6 0.00033 0.00109 0.00170
Cl7 0.00016 -0.00094 0.00211
Cl8 0.00449 0.00624 0.00463
Ti1 -0.00162 -0.00020 0.00055
Ti2 0.00215 -0.00140 0.00162
Ti3 0.00069 0.00136 -0.00218
Ti4 0.00062 0.00248 0.00600
Ti5 -0.00119 0.00095 0.00020
Ti6 -0.01360 0.00983 0.00664
Ti7 -0.00456 0.00455 0.00239
Ti8 -0.00022 0.00230 0.00002
V1 -0.02809 -0.11556 -0.00761
V2 -0.00209 -0.00101 -0.00121
Nb1 -0.00222 -0.00117 -0.00116
Nb2 0.00050 0.00212 0.00004
Ta1 -0.00252 -0.00067 -0.00096
Ta2 0.00047 0.00091 0.00103

V1 moved by -0.00502 -0.01413 0.00019; energy -94052.815322
P1 0.00348 0.00543 0.00992
P2 0.00537 -0.00438 0.01196
S1 0.00028 -0.00015 -0.00095
S2 -0.00041 -0.00101 0.00153
S3 -0.00079 -0.00010 0.00002
S4 0.00055 0.00000 0.00064
S5 -0.00167 -0.00067 0.00069
S6 0.00135 0.00062 0.00025
S7 -0.00045 0.00128 0.00051
S8 -0.00550 -0.01196 -0.00768
S9 -0.00083 -0.00046 -0.00088
S10 -0.00071 -0.00010 0.00006
S11 -0.00053 0.00012 0.00026
S12 0.00263 -0.01064 -0.00556
S13 0.00115 0.00021 0.00017
S14 -0.00074 -0.00066 -0.00059
S15 -0.00008 -0.00241 0.00035
S16 -0.00053 -0.00326 -0.00200
S17 -0.00109 -0.00047 -0.00026
S18 -0.00016 0.00018 0.00156
S19 -0.00093 0.00044 -0.00067
S20 -0.00138 0.00142 0.00001
S21 0.00069 0.00048 -0.00089
S22 -0.00165 0.00164 -0.00130
S23 -0.00063 0.00132 -0.00026
S24 -0.00117 0.00283 -0.00141
S25 -0.00131 0.00014 -0.00077
S26 -0.00133 0.00149 0.00101
S27 -0.00003 0.00069 -0.00034
S28 -0.00030 0.00076 -0.00037
S29 0.00073 -0.00044 0.00028
S30 0.00114 0.00049 -0.00122
S31 0.00100 -0.01037 0.00046
S32 -0.01724 -0.02903 -0.00218
Cl1 -0.00086 -0.00036 -0.00043
Cl2 -0.02420 -0.03732 0.00643
Cl3 0.00009 -0.00130 0.00231
Cl4 -0.00009 -0.00035 -0.00026
Cl5 -0.00012 0.00212 -0.00025
Cl6 -0.00025 0.00040 0.00053
Cl7 -0.00106 0.00105 0.00059
Cl8 -0.00397 -0.00559 -0.00425
Ti1 -0.00125 0.00046 0.00041
Ti2 -0.00060 0.00143 -0.00290
Ti3 0.00098 0.00155 -0.00343
Ti4 0.00172 0.00251 -0.00327
Ti5 0.00102 -0.00045 0.00043
Ti6 0.00805 -0.01038 -0.00569
Ti7 0.00838 -0.00527 -0.00374
Ti8 0.00093 -0.00105 0.00119
V1 0.03057 0.11531 0.00718
V2 -0.00110 -0.00039 0.00099
Nb1 -0.00185 -0.00109 -0.00171
Nb2 0.00168 -0.00486 0.00090
Ta1 0.00124 0.00190 0.00110
Ta2 0.00180 -0.00177 0.00146

V1 moved by 0.00506 0.00205 0.01397; energy -94052.815312
P1 -0.00512 -0.01183 0.00813
P2 -0.00320 -0.00856 -0.00471
S1 0.00181 0.00065 -0.00094
S2 -0.00063 -0.00036 0.00228
S3 -0.00038 0.00016 -0.00087
S4 0.00194 -0.00022 -0.00127
S5 -0.00158 -0.00084 -0.00028
S6 0.00254 0.00065 -0.00089
S7 -0.00057 0.00029 -0.00060
S8 0.01955 0.00667 0.03277
S9 -0.00046 -0.00046 -0.00089
S10 -0.00035 0.00113 0.00107
S11 0.00119 -0.00080 -0.00096
S12 -0.00277 0.00766 0.00984
S13 0.00120 0.00013 -0.00058
S14 0.00020 0.00020 0.00013
S15 0.00013 -0.00256 0.00031
S16 0.00083 0.00084 -0.00521
S17 -0.00071 -0.00054 -0.00026
S18 -0.00037 0.00102 0.00209
S19 0.00076 -0.00097 -0.00126
S20 0.00012 -0.00048 0.00003
S21 0.00071 -0.00028 -0.00087
S22 -0.00048 0.00055 -0.00109
S23 0.00062 -0.00106 -0.00232
S24 0.00020 0.00009 0.00324
S25 0.00027 0.00029 -0.00004
S26 0.00098 0.00061 0.00029
S27 0.00054 -0.00003 0.00001
S28 0.00026 0.00067 -0.00045
S29 0.00081 -0.00144 0.00023
S30 -0.00144 0.00165 -0.00030
S31 0.00135 -0.00021 0.00904
S32 0.00632 0.00967 0.01052
Cl1 -0.00033 -0.00047 -0.00280
Cl2 0.00386 0.00491 0.00568
Cl3 0.00087 -0.00004 0.00061
Cl4 0.00076 0.00004 0.00062
Cl5 0.00045 -0.00018 0.00015
Cl6 0.00047 0.00126 0.00069
Cl7 -0.00020 -0.00026 0.00213
Cl8 0.02258 0.00031 0.03468
Ti1 -0.00252 0.00015 0.00116
Ti2 -0.00579 0.00397 0.00388
Ti3 0.00052 0.00127 -0.00055
Ti4 -0.00978 0.01043 0.01038
Ti5 -0.00029 0.00026 -0.00004
Ti6 -0.00341 0.00414 -0.00039
Ti7 0.00327 0.00153 -0.00223
Ti8 0.00014 0.00100 0.00036
V1 -0.02918 -0.02575 -0.11459
V2 -0.00210 -0.00184 -0.00025
Nb1 -0.00256 -0.00090 0.00212
Nb2 0.00094 -0.00105 0.00046
Ta1 -0.00241 -0.00071 -0.00087
Ta2 0.00047 -0.00043 0.00254

V1 moved by -0.00506 -0.00205 -0.01397; energy -94052.815303
P1 0.00265 0.01234 -0.00480
P2 0.00593 0.00900 0.00310
S1 -0.00057 0.00023 -0.00069
S2 -0.00117 -0.00067 0.00059
S3 -0.00059 0.00000 -0.00109
S4 0.00046 0.00051 0.00189
S5 -0.00054 -0.00086 0.00049
S6 0.00068 0.00105 0.00148
S7 -0.00040 0.00124 0.00070
S8 -0.01705 -0.00741 -0.03088
S9 -0.00100 -0.00063 -0.00077
S10 -0.00072 -0.00100 0.00117
S11 -0.00138 -0.00004 0.00040
S12 0.00256 -0.00789 -0.00875
S13 0.00129 0.00010 0.00032
S14 -0.00072 -0.00004 -0.00125
S15 0.00005 -0.00287 0.00096
S16 -0.00053 -0.00259 0.00110
S17 -0.00089 -0.00058 -0.00010
S18 0.00060 0.00110 0.00112
S19 -0.00010 0.00032 -0.00049
S20 -0.00114 0.00004 -0.00027
S21 0.00052 0.00033 -0.00079
S22 -0.00098 0.00043 -0.00150
S23 -0.00064 0.00203 -0.00109
S24 -0.00110 -0.00040 -0.00161
S25 -0.00044 -0.00022 -0.00112
S26 -0.00132 0.00098 0.00181
S27 -0.00024 0.00173 -0.00054
S28 -0.00029 -0.00028 0.00086
S29 -0.00041 -0.00023 0.00047
S30 0.00119 0.00008 -0.00078
S31 0.00078 -0.00126 -0.01021
S32 -0.00608 -0.00800 -0.01015
Cl1 -0.00100 0.00018 0.00097
Cl2 -0.00468 -0.00543 -0.00443
Cl3 -0.00024 -0.00124 0.00301
Cl4 0.00002 -0.00134 0.00000
Cl5 0.00001 0.00074 -0.00047
Cl6 -0.00041 0.00024 0.00153
Cl7 -0.00068 0.00038 0.00060
Cl8 -0.02389 0.00025 -0.03794
Ti1 -0.00039 0.00010 -0.00021
Ti2 0.00734 -0.00392 -0.00506
Ti3 0.00115 0.00162 -0.00506
Ti4 0.01214 -0.00549 -0.00778
Ti5 0.00009 0.00023 0.00065
Ti6 -0.00223 -0.00458 0.00136
Ti7 0.00057 -0.00235 0.00091
Ti8 0.00052 0.00026 0.00084
V1 0.03167 0.02489 0.11485
V2 -0.00109 0.00043 0.00001
Nb1 -0.00150 -0.00137 -0.00498
Nb2 0.00125 -0.00171 0.00047
Ta1 0.00115 0.00193 0.00109
Ta2 0.00183 -0.00040 -0.00003

V2 moved by 0.01500 -0.00025 -0.00019; energy -94052.815328
P1 -0.00340 -0.00095 -0.00187
P2 -0.00071 -0.00346 -0.00159
S1 0.00063 0.00058 -0.00083
S2 -0.00006 0.00008 0.00113
S3 -0.00064 0.00059 -0.00063
S4 0.00192 0.00020 -0.00025
S5 -0.00098 -0.00062 0.00019
S6 0.00214 0.00068 0.00011
S7 0.00040 0.00149 0.00053
S8 0.00099 -0.00070 0.00051
S9 -0.00080 0.00032 -0.00134
S10 -0.00127 0.00074 0.00170
S11 0.00005 -0.00003 -0.00066
S12 -0.00014 -0.00009 0.00065
S13 0.00177 -0.00028 0.00003
S14 0.00204 -0.00035 -0.00083
S15 0.04035 -0.02068 -0.00962
S16 0.01364 0.01130 -0.00229
S17 -0.00091 -0.00095 0.00069
S18 0.00097 0.00089 0.00231
S19 0.00049 -0.00063 -0.00041
S20 0.00019 -0.00072 0.00006
S21 0.00113 0.00011 -0.00122
S22 -0.00015 0.00031 -0.00144
S23 -0.00015 0.00050 -0.00168
S24 0.01292 0.00147 0.01233
S25 -0.00005 0.00009 -0.00042
S26 -0.00079 0.00128 0.00147
S27 0.00009 0.00158 0.00064
S28 0.02941 -0.01353 -0.01195
S29 0.00033 -0.00071 0.00057
S30 0.00060 0.00186 0.00029
S31 0.00115 -0.00070 -0.00049
S32 0.00034 0.00186 -0.00024
Cl1 -0.00022 -0.00016 -0.00099
Cl2 -0.00024 -0.00008 0.00066
Cl3 0.00095 -0.00011 0.00134
Cl4 0.01977 -0.00269 0.01461
Cl5 0.00090 -0.00004 -0.00028
Cl6 0.01627 0.01424 -0.00217
Cl7 0.00009 -0.00039 0.00237
Cl8 0.00045 0.00038 0.00038
Ti1 -0.00181 -0.00031 0.00083
Ti2 0.00063 -0.00042 -0.00045
Ti3 -0.00431 -0.00280 -0.00148
Ti4 0.00068 0.00243 0.00108
Ti5 -0.00058 0.00065 -0.00031
Ti6 -0.00326 -0.00057 0.00025
Ti7 0.00196 -0.00038 -0.00111
Ti8 -0.00961 0.00228 -0.00878
V1 0.00061 -0.00075 -0.00044
V2 -0.11585 0.01446 0.01231
Nb1 -0.00733 -0.00816 0.00234
Nb2 -0.00417 0.00112 -0.00707
Ta1 -0.00112 -0.00038 -0.00037
Ta2 0.00475 0.00011 0.00175

V2 moved by -0.01500 0.00025 0.00019; energy -94052.815376
P1 0.00092 0.00146 0.00508
P2 0.00344 0.00393 -0.00007
S1 0.00060 0.00031 -0.00078
S2 -0.00173 -0.00109 0.00177
S3 -0.00036 -0.00042 -0.00131
S4 0.00043 0.00009 0.00090
S5 -0.00113 -0.00110 0.00007
S6 0.00109 0.00103 0.00048
S7 -0.00135 0.00004 -0.00044
S8 0.00052 -0.00018 -0.00163
S9 -0.00069 -0.00138 -0.00032
S10 0.00022 -0.00053 0.00063
S11 -0.00025 -0.00079 0.00006
S12 -0.00010 -0.00016 0.00059
S13 0.00074 0.00052 -0.00032
S14 -0.00249 0.00056 -0.00022
S15 -0.03850 0.01397 0.00966
S16 -0.01336 -0.01280 -0.00187
S17 -0.00070 -0.00017 -0.00102
S18 -0.00073 0.00128 0.00090
S19 0.00017 -0.00005 -0.00129
S20 -0.00125 0.00029 -0.00032
S21 0.00012 -0.00008 -0.00041
S22 -0.00130 0.00069 -0.00113
S23 0.00012 0.00047 -0.00175
S24 -0.01382 -0.00179 -0.01047
S25 -0.00014 0.00002 -0.00074
S26 0.00043 0.00033 0.00064
S27 0.00016 0.00015 -0.00120
S28 -0.03099 0.01501 0.01333
S29 0.00010 -0.00094 0.00012
S30 -0.00081 -0.00015 -0.00138
S31 0.00104 -0.00083 -0.00074
S32 -0.00004 -0.00023 0.00061
Cl1 -0.00111 -0.00015 -0.00089
Cl2 -0.00065 -0.00061 0.00062
Cl3 -0.00034 -0.00114 0.00224
Cl4 -0.01920 0.00141 -0.01448
Cl5 -0.00042 0.00056 -0.00006
Cl6 -0.01638 -0.01333 0.00449
Cl7 -0.00096 0.00048 0.00030
Cl8 -0.00002 0.00027 -0.00016
Ti1 -0.00104 0.00057 0.00011
Ti2 0.00086 0.00031 -0.00078
Ti3 0.00589 0.00570 -0.00407
Ti4 0.00167 0.00254 0.00167
Ti5 0.00044 -0.00018 0.00094
Ti6 -0.00236 0.00017 0.00073
Ti7 0.00181 -0.00041 -0.00039
Ti8 0.01046 -0.00104 0.00996
V1 0.00120 0.00007 0.00028
V2 0.11281 -0.01531 -0.01204
Nb1 0.00325 0.00586 -0.00522
Nb2 0.00633 -0.00389 0.00797
Ta1 -0.00012 0.00156 0.00050
Ta2 -0.00244 -0.00091 0.00079

V2 moved by 0.00502 0.01413 -0.00019; energy -94052.815292
P1 -0.00430 0.00479 -0.01080
P2 -0.00273 -0.00477 -0.00874
S1 0.00094 0.00034 -0.00075
S2 0.00004 -0.00001 0.00168
S3 0.00052 -0.00085 -0.00107
S4 0.00176 -0.00131 0.00029
S5 -0.00111 -0.00126 0.00021
S6 0.00248 -0.00073 0.00073
S7 -0.00005 -0.00002 -0.00183
S8 0.00142 -0.00335 0.00151
S9 0.00036 -0.00063 -0.00058
S10 0.00014 0.00034 0.00141
S11 0.00050 -0.00009 -0.00035
S12 0.00022 -0.00063 0.00076
S13 0.00080 -0.00035 -0.00011
S14 -0.00032 0.00058 0.00011
S15 -0.00258 0.00779 0.00178
S16 0.01779 0.03117 -0.00053
S17 -0.00053 0.00006 -0.00007
S18 -0.00013 0.00171 0.00146
S19 0.00087 -0.00029 -0.00181
S20 0.00007 0.00031 -0.00050
S21 0.00138 -0.00016 -0.00148
S22 -0.00068 0.00087 -0.00122
S23 -0.00012 -0.00012 -0.00213
S24 0.00499 0.01089 0.00668
S25 0.00002 -0.00003 -0.00053
S26 -0.00045 0.00135 0.00163
S27 0.00038 0.00050 -0.00071
S28 -0.00240 0.00913 0.00608
S29 0.00029 -0.00092 0.00004
S30 0.00026 0.00174 -0.00087
S31 0.00120 -0.00110 -0.00036
S32 0.00091 0.00308 0.00015
Cl1 -0.00024 -0.00174 -0.00095
Cl2 -0.00005 0.00010 0.00135
Cl3 0.00123 -0.00179 0.00255
Cl4 0.00464 0.00552 0.00528
Cl5 0.00042 0.00053 -0.00064
Cl6 0.02084 0.03589 -0.00375
Cl7 -0.00029 0.00080 0.00089
Cl8 0.00075 -0.00003 0.00065
Ti1 -0.00253 0.00091 0.00023
Ti2 -0.00075 0.00176 -0.00098
Ti3 -0.00882 0.01592 0.00343
Ti4 0.00058 0.00453 0.00076
Ti5 -0.00023 -0.00007 0.00046
Ti6 -0.00299 -0.00035 0.00094
Ti7 0.00158 -0.00044 -0.00086
Ti8 -0.00015 0.00016 0.00512
V1 0.00030 -0.00061 -0.00115
V2 -0.02771 -0.11916 -0.00850
Nb1 -0.00848 0.00341 0.00285
Nb2 0.00232 -0.00344 0.00199
Ta1 -0.00141 0.00183 0.00002
Ta2 -0.00090 -0.00180 0.00014

V2 moved by -0.00502 -0.01413 0.00019; energy -94052.815323
P1 0.00185 -0.00414 0.01396
P2 0.00546 0.00524 0.00708
S1 0.00030 0.00054 -0.00089
S2 -0.00186 -0.00102 0.00119
S3 -0.00145 0.00102 -0.00088
S4 0.00061 0.00164 0.00032
S5 -0.00100 -0.00044 0.00002
S6 0.00074 0.00244 -0.00017
S7 -0.00092 0.00156 0.00196
S8 0.00002 0.00249 -0.00261
S9 -0.00183 -0.00044 -0.00108
S10 -0.00120 -0.00025 0.00081
S11 -0.00071 -0.00073 -0.00023
S12 -0.00045 0.00041 0.00051
S13 0.00170 0.00059 -0.00016
S14 -0.00026 -0.00046 -0.00125
S15 0.00275 -0.01308 -0.00051
S16 -0.01655 -0.02998 -0.00388
S17 -0.00108 -0.00118 -0.00027
S18 0.00035 0.00042 0.00175
S19 -0.00020 -0.00038 0.00006
S20 -0.00111 -0.00077 0.00030
S21 -0.00014 0.00021 -0.00016
S22 -0.00078 0.00008 -0.00136
S23 0.00010 0.00108 -0.00129
S24 -0.00592 -0.01118 -0.00504
S25 -0.00020 0.00011 -0.00063
S26 0.00009 0.00025 0.00048
S27 -0.00007 0.00123 0.00017
S28 0.00238 -0.00889 -0.00563
S29 0.00012 -0.00075 0.00066
S30 -0.00047 -0.00001 -0.00021
S31 0.00102 -0.00043 -0.00085
S32 -0.00067 -0.00141 0.00023
Cl1 -0.00108 0.00146 -0.00092
Cl2 -0.00084 -0.00079 -0.00006
Cl3 -0.00061 0.00052 0.00104
Cl4 -0.00378 -0.00681 -0.00449
Cl5 0.00004 0.00002 0.00031
Cl6 -0.02251 -0.03790 0.00645
Cl7 -0.00060 -0.00068 0.00182
Cl8 -0.00031 0.00067 -0.00045
Ti1 -0.00035 -0.00066 0.00072
Ti2 0.00232 -0.00167 -0.00030
Ti3 0.01049 -0.01326 -0.00905
Ti4 0.00173 0.00045 0.00196
Ti5 0.00005 0.00056 0.00017
Ti6 -0.00264 -0.00007 0.00003
Ti7 0.00226 -0.00038 -0.00041
Ti8 0.00085 0.00113 -0.00392
V1 0.00151 -0.00008 0.00098
V2 0.02521 0.11828 0.00800
Nb1 0.00447 -0.00565 -0.00573
Nb2 -0.00012 0.00069 -0.00109
Ta1 0.00016 -0.00063 0.00013
Ta2 0.00318 0.00100 0.00235

V2 moved by 0.00506 0.00205 0.01397; energy -94052.815336
P1 -0.00550 -0.00823 -0.00205
P2 -0.00161 -0.01094 0.00534
S1 0.00069 0.00045 -0.00091
S2 -0.00116 -0.00053 0.00208
S3 -0.00030 -0.00027 -0.00113
S4 0.00174 -0.00010 0.00087
S5 -0.00097 -0.00111 0.00011
S6 0.00171 0.00100 0.00069
S7 -0.00006 -0.00034 -0.00082
S8 0.00158 -0.00017 0.00162
S9 -0.00046 -0.00037 -0.00025
S10 0.00023 0.00031 0.00133
S11 0.00039 -0.00130 -0.00009
S12 0.00019 -0.00012 0.00012
S13 0.00203 -0.00053 -0.00022
S14 -0.00047 0.00098 -0.00007
S15 -0.00015 0.00033 0.01195
S16 0.00576 0.00706 0.00775
S17 0.00024 -0.00037 -0.00030
S18 0.00107 0.00146 0.00213
S19 0.00091 -0.00033 -0.00055
S20 0.00006 -0.00051 -0.00153
S21 0.00017 -0.00002 -0.00128
S22 0.00011 0.00069 -0.00282
S23 -0.00014 -0.00004 -0.00222
S24 0.01621 0.00611 0.02994
S25 0.00021 0.00010 -0.00068
S26 -0.00044 0.00154 0.00155
S27 0.00130 0.00030 -0.00113
S28 -0.00289 0.00762 0.00827
S29 0.00015 -0.00079 -0.00003
S30 0.00029 0.00068 0.00035
S31 0.00118 -0.00057 -0.00097
S32 0.00081 0.00240 -0.00302
Cl1 -0.00032 -0.00048 -0.00064
Cl2 0.00009 0.00015 0.00026
Cl3 0.00060 -0.00092 0.00252
Cl4 0.02271 -0.00010 0.03615
Cl5 0.00058 -0.00005 -0.00194
Cl6 0.00440 0.00615 0.00641
Cl7 0.00025 0.00071 0.00018
Cl8 0.00060 0.00103 0.00042
Ti1 -0.00156 0.00021 0.00014
Ti2 0.00042 -0.00020 -0.00063
Ti3 -0.00109 0.00565 -0.00383
Ti4 0.00099 0.00289 0.00112
Ti5 -0.00117 0.00021 0.00111
Ti6 -0.00339 -0.00047 0.00258
Ti7 0.00044 -0.00049 0.00101
Ti8 -0.01049 0.00810 0.00969
V1 0.00030 -0.00143 -0.00018
V2 -0.02814 -0.02758 -0.11024
Nb1 -0.00093 -0.00008 -0.00368
Nb2 -0.00511 0.00336 0.00404
Ta1 -0.00119 0.00061 0.00132
Ta2 -0.00085 -0.00168 0.00006

V2 moved by -0.00506 -0.00205 -0.01397; energy -94052.815353
P1 0.00301 0.00874 0.00526
P2 0.00435 0.01137 -0.00687
S1 0.00054 0.00043 -0.00072
S2 -0.00065 -0.00051 0.00080
S3 -0.00064 0.00043 -0.00081
S4 0.00063 0.00042 -0.00025
S5 -0.00114 -0.00059 0.00012
S6 0.00152 0.00071 -0.00012
S7 -0.00093 0.00190 0.00091
S8 -0.00012 -0.00071 -0.00271
S9 -0.00103 -0.00071 -0.00141
S10 -0.00129 -0.00018 0.00092
S11 -0.00057 0.00046 -0.00050
S12 -0.00042 -0.00012 0.00114
S13 0.00047 0.00077 -0.00006
S14 -0.00007 -0.00084 -0.00104
S15 0.00016 -0.00564 -0.01064
S16 -0.00548 -0.00877 -0.01183
S17 -0.00185 -0.00075 -0.00004
S18 -0.00085 0.00070 0.00108
S19 -0.00026 -0.00033 -0.00117
S20 -0.00110 0.00006 0.00130
S21 0.00108 0.00007 -0.00037
S22 -0.00157 0.00029 0.00025
S23 0.00012 0.00100 -0.00120
S24 -0.01623 -0.00628 -0.02557
S25 -0.00039 -0.00001 -0.00048
S26 0.00008 0.00006 0.00056
S27 -0.00101 0.00142 0.00059
S28 0.00286 -0.00721 -0.00801
S29 0.00027 -0.00087 0.00073
S30 -0.00051 0.00105 -0.00142
S31 0.00103 -0.00095 -0.00025
S32 -0.00056 -0.00076 0.00340
Cl1 -0.00099 0.00018 -0.00122
Cl2 -0.00098 -0.00084 0.00102
Cl3 0.00003 -0.00036 0.00108
Cl4 -0.02377 -0.00126 -0.03899
Cl5 -0.00010 0.00060 0.00162
Cl6 -0.00427 -0.00450 -0.00420
Cl7 -0.00113 -0.00060 0.00253
Cl8 -0.00016 -0.00038 -0.00022
Ti1 -0.00132 0.00005 0.00080
Ti2 0.00112 0.00024 -0.00064
Ti3 0.00278 -0.00276 -0.00175
Ti4 0.00133 0.00209 0.00161
Ti5 0.00099 0.00027 -0.00048
Ti6 -0.00224 0.00004 -0.00159
Ti7 0.00338 -0.00033 -0.00234
Ti8 0.01130 -0.00691 -0.00858
V1 0.00150 0.00075 0.00001
V2 0.02586 0.02594 0.11066
Nb1 -0.00312 -0.00221 0.00080
Nb2 0.00732 -0.00612 -0.00307
Ta1 -0.00006 0.00059 -0.00118
Ta2 0.00312 0.00083 0.00248

Nb1 moved by 0.01500 -0.00025 -0.00019; energy -94052.814171
P1 -0.00432 0.00479 -0.01074
P2 0.00066 -0.00014 -0.00045
S1 0.00021 0.00086 -0.00131
S2 0.05560 0.03273 -0.00907
S3 0.00048 -0.00039 -0.00208
S4 0.02560 0.00194 0.02357
S5 -0.00007 -0.00095 0.00000
S6 0.01074 -0.02026 -0.00176
S7 -0.00044 0.00087 0.00017
S8 0.00146 -0.00139 0.00167
S9 0.00090 -0.00158 -0.00226
S10 -0.00023 -0.00043 0.00186
S11 0.05386 -0.00432 0.00069
S12 0.00023 0.00022 0.00185
S13 -0.00096 -0.00059 -0.00081
S14 -0.00045 -0.00021 -0.00117
S15 0.00016 -0.00157 0.00088
S16 0.04879 -0.01376 -0.01209
S17 -0.00170 -0.00222 0.00110
S18 0.00079 0.00126 0.00162
S19 0.00055 -0.00206 0.00001
S20 -0.00051 -0.00088 0.00198
S21 0.00156 -0.00006 -0.00057
S22 -0.00121 0.00015 -0.00067
S23 -0.00230 -0.00006 -0.00077
S24 0.00119 0.00039 0.00080
S25 0.00017 -0.00020 -0.00064
S26 0.05474 -0.00930 0.03729
S27 0.00052 0.00066 0.00003
S28 0.01832 0.00209 0.00460
S29 0.00051 -0.00038 0.00077
S30 0.00925 -0.00025 -0.02623
S31 0.00077 -0.00064 0.00206
S32 0.00040 0.00133 0.00033
Cl1 -0.00236 0.00034 -0.00160
Cl2 -0.00004 0.00096 0.00469
Cl3 0.00065 0.00072 0.00133
Cl4 0.00094 -0.00003 0.00072
Cl5 0.00009 0.00027 0.00028
Cl6 0.00083 0.00074 0.00078
Cl7 0.00079 -0.00167 -0.00018
Cl8 -0.00216 0.00061 0.00016
Ti1 0.00068 -0.00219 0.00880
Ti2 -0.00879 -0.00554 -0.00606
Ti3 0.00052 0.00109 -0.00202
Ti4 0.00812 -0.00206 -0.00302
Ti5 -0.00012 0.00086 -0.00030
Ti6 -0.00111 -0.00060 -0.00037
Ti7 0.00065 -0.00011 -0.00111
Ti8 0.00061 0.00071 -0.00035
V1 0.00098 -0.00057 -0.00073
V2 -0.00691 -0.00588 0.00376
Nb1 -0.26939 0.01797 0.00051
Nb2 -0.00717 -0.00657 -0.01250
Ta1 -0.00127 0.00062 0.00016
Ta2 0.00921 0.01465 -0.00364

Nb1 moved by -0.01500 0.00025 0.00019; energy -94052.814218
P1 0.00162 -0.00374 0.01406
P2 0.00202 0.00064 -0.00115
S1 0.00104 0.00000 -0.00036
S2 -0.05654 -0.03257 0.01154
S3 -0.00140 0.00056 0.00012
S4 -0.02359 -0.00140 -0.02404
S5 -0.00210 -0.00067 0.00029
S6 -0.00768 0.02267 0.00230
S7 -0.00054 0.00067 -0.00005
S8 0.00009 0.00022 -0.00264
S9 -0.00248 0.00050 0.00059
S10 -0.00084 0.00052 0.00037
S11 -0.05880 0.00387 -0.00092
S12 -0.00042 -0.00039 -0.00054
S13 0.00349 0.00087 0.00063
S14 -0.00006 0.00027 0.00001
S15 0.00001 -0.00383 0.00040
S16 -0.04607 0.01099 0.00705
S17 0.00011 0.00114 -0.00149
S18 -0.00059 0.00084 0.00163
S19 0.00007 0.00148 -0.00180
S20 -0.00052 0.00037 -0.00210
S21 -0.00035 0.00016 -0.00109
S22 -0.00021 0.00074 -0.00189
S23 0.00225 0.00105 -0.00262
S24 -0.00210 -0.00068 0.00082
S25 -0.00032 0.00025 -0.00052
S26 -0.05388 0.01026 -0.03363
S27 -0.00021 0.00108 -0.00054
S28 -0.01881 -0.00255 -0.00374
S29 -0.00012 -0.00127 -0.00005
S30 -0.00958 0.00206 0.02579
S31 0.00148 -0.00089 -0.00328
S32 -0.00012 0.00035 0.00002
Cl1 0.00097 -0.00063 -0.00024
Cl2 -0.00081 -0.00163 -0.00330
Cl3 0.00002 -0.00202 0.00226
Cl4 -0.00012 -0.00123 -0.00009
Cl5 0.00036 0.00031 -0.00059
Cl6 -0.00075 0.00076 0.00143
Cl7 -0.00173 0.00184 0.00292
Cl8 0.00258 0.00003 0.00005
Ti1 -0.00349 0.00237 -0.00811
Ti2 0.00980 0.00551 0.00444
Ti3 0.00116 0.00182 -0.00361
Ti4 -0.00597 0.00705 0.00576
Ti5 -0.00007 -0.00038 0.00087
Ti6 -0.00449 0.00011 0.00130
Ti7 0.00314 -0.00067 -0.00023
Ti8 0.00007 0.00051 0.00152
V1 0.00081 -0.00010 0.00050
V2 0.00361 0.00430 -0.00391
Nb1 0.26795 -0.01999 -0.00360
Nb2 0.00913 0.00378 0.01314
Ta1 0.00000 0.00055 0.00000
Ta2 -0.00698 -0.01592 0.00622

Nb1 moved by 0.00502 0.01413 -0.00019; energy -94052.814376
P1 0.00216 -0.00791 0.00116
P2 0.00112 0.00267 -0.00133
S1 0.00109 0.00102 -0.00084
S2 0.06454 0.03799 -0.01645
S3 0.00162 0.00165 0.00000
S4 0.00504 0.00696 0.01586
S5 -0.00088 -0.00056 -0.00049
S6 -0.03133 0.07078 0.00954
S7 -0.00004 -0.00012 0.00046
S8 0.00090 0.00632 0.00165
S9 -0.00170 0.00062 -0.00151
S10 0.00003 -0.00200 0.00200
S11 0.01747 0.02068 0.00138
S12 0.00033 -0.00229 0.00658
S13 0.00074 0.00073 0.00003
S14 -0.00094 -0.00172 0.00076
S15 0.00131 -0.00354 0.00029
S16 -0.00176 0.03214 0.00194
S17 -0.00243 -0.00125 0.00081
S18 0.00026 -0.00126 0.00525
S19 -0.00177 -0.00006 0.00025
S20 0.00101 -0.00455 0.00754
S21 0.00147 0.00070 -0.00042
S22 0.00019 -0.00071 0.00081
S23 0.00043 0.00183 -0.00199
S24 0.00005 -0.00128 0.00004
S25 -0.00073 -0.00004 0.00011
S26 0.01088 0.00488 0.00526
S27 0.00112 -0.00023 -0.00009
S28 0.02038 0.04568 0.01118
S29 0.00145 -0.00077 -0.00039
S30 -0.00082 0.01471 0.00585
S31 0.00097 0.00023 -0.00025
S32 -0.00039 0.00112 0.00162
Cl1 -0.00244 0.00117 -0.00145
Cl2 -0.00112 0.00048 0.00061
Cl3 0.00264 -0.00064 0.00161
Cl4 0.00127 -0.00216 -0.00122
Cl5 0.00021 -0.00006 0.00003
Cl6 0.00028 -0.00192 0.00060
Cl7 0.00056 -0.00121 0.00049
Cl8 -0.00138 0.00077 -0.00005
Ti1 -0.00033 -0.00210 0.00327
Ti2 -0.00936 0.00041 -0.02910
Ti3 -0.00059 0.00307 -0.00322
Ti4 0.00463 -0.00076 -0.00069
Ti5 0.00053 0.00254 -0.00137
Ti6 -0.00146 -0.00195 0.00089
Ti7 0.00168 0.00264 -0.00595
Ti8 -0.00067 0.00269 0.00074
V1 0.00156 -0.00070 -0.00029
V2 -0.00983 0.00444 0.00360
Nb1 -0.07785 -0.23092 0.01748
Nb2 -0.01444 0.00293 -0.04132
Ta1 -0.00211 0.00046 -0.00078
Ta2 0.01651 -0.00166 -0.00054

Nb1 moved by -0.00502 -0.01413 0.00019; energy -94052.814453
P1 -0.00461 0.00862 0.00235
P2 0.00155 -0.00207 -0.00023
S1 0.00015 -0.00015 -0.00082
S2 -0.06326 -0.03507 0.01803
S3 -0.00266 -0.00143 -0.00190
S4 -0.00218 -0.00617 -0.01439
S5 -0.00121 -0.00110 0.00072
S6 0.03377 -0.06461 -0.00933
S7 -0.00094 0.00168 -0.00036
S8 0.00081 -0.00731 -0.00263
S9 0.00017 -0.00176 -0.00018
S10 -0.00106 0.00226 0.00026
S11 -0.01839 -0.02131 -0.00193
S12 -0.00055 0.00206 -0.00533
S13 0.00172 -0.00051 -0.00026
S14 0.00049 0.00200 -0.00186
S15 -0.00116 -0.00186 0.00103
S16 0.00246 -0.03385 -0.00677
S17 0.00084 0.00015 -0.00118
S18 -0.00004 0.00347 -0.00205
S19 0.00247 -0.00066 -0.00209
S20 -0.00203 0.00404 -0.00775
S21 -0.00024 -0.00069 -0.00125
S22 -0.00162 0.00170 -0.00339
S23 -0.00048 -0.00092 -0.00142
S24 -0.00098 0.00088 0.00160
S25 0.00056 0.00010 -0.00127
S26 -0.01156 -0.00300 -0.00353
S27 -0.00086 0.00197 -0.00043
S28 -0.02194 -0.04966 -0.01018
S29 -0.00104 -0.00087 0.00111
S30 0.00080 -0.01293 -0.00729
S31 0.00122 -0.00174 -0.00094
S32 0.00068 0.00048 -0.00129
Cl1 0.00104 -0.00142 -0.00040
Cl2 0.00023 -0.00117 0.00066
Cl3 -0.00196 -0.00060 0.00202
Cl4 -0.00048 0.00091 0.00188
Cl5 0.00024 0.00061 -0.00035
Cl6 -0.00022 0.00345 0.00163
Cl7 -0.00145 0.00130 0.00224
Cl8 0.00182 -0.00008 0.00024
Ti1 -0.00252 0.00228 -0.00218
Ti2 0.01063 -0.00050 0.02707
Ti3 0.00227 -0.00021 -0.00244
Ti4 -0.00230 0.00560 0.00339
Ti5 -0.00073 -0.00205 0.00203
Ti6 -0.00420 0.00156 0.00005
Ti7 0.00215 -0.00344 0.00450
Ti8 0.00135 -0.00143 0.00039
V1 0.00023 0.00000 0.00010
V2 0.00676 -0.00590 -0.00388
Nb1 0.07328 0.22367 -0.01857
Nb2 0.01663 -0.00604 0.04250
Ta1 0.00088 0.00071 0.00096
Ta2 -0.01452 0.00097 0.00306

Nb1 moved by 0.00506 0.00205 0.01397; energy -94052.814244
P1 -0.01553 0.00084 0.01044
P2 0.00211 -0.00166 0.00076
S1 -0.00150 0.00075 -0.00105
S2 0.01187 0.00251 0.00783
S3 -0.00206 0.00148 -0.00205
S4 0.03043 0.01785 0.07062
S5 -0.00062 -0.00038 -0.00063
S6 -0.00081 0.00730 0.01292
S7 -0.00024 0.00074 -0.00022
S8 -0.00012 0.00793 0.00044
S9 -0.00201 0.00029 0.00071
S10 0.00009 0.00008 -0.00082
S11 0.02271 0.00436 0.01890
S12 0.00038 0.00405 -0.00222
S13 0.00140 0.00034 0.00147
S14 -0.00147 0.00092 -0.00104
S15 0.00018 -0.00290 0.00128
S16 0.00190 0.00400 0.02450
S17 0.00004 -0.00040 -0.00011
S18 0.00214 0.00235 -0.00090
S19 0.00263 -0.00061 0.00044
S20 -0.00096 0.00380 -0.00246
S21 0.00110 -0.00068 0.00009
S22 -0.00258 0.00323 -0.00320
S23 -0.00246 0.00020 0.00003
S24 -0.00029 0.00176 0.00081
S25 -0.00027 0.00032 -0.00082
S26 0.06020 -0.01286 0.03616
S27 0.00081 0.00094 -0.00141
S28 0.00639 0.01438 0.00351
S29 0.00055 -0.00141 -0.00084
S30 -0.02854 0.02083 0.06363
S31 0.00382 -0.00113 -0.00077
S32 -0.00006 0.00135 -0.00111
Cl1 0.00019 -0.00050 -0.00001
Cl2 -0.00088 -0.00081 -0.00064
Cl3 0.00043 -0.00056 0.00273
Cl4 0.00087 -0.00202 -0.00010
Cl5 0.00041 0.00012 -0.00107
Cl6 -0.00060 0.00096 0.00176
Cl7 0.00385 -0.00542 -0.00448
Cl8 -0.00116 0.00041 0.00021
Ti1 0.01093 -0.00264 -0.00128
Ti2 -0.00643 -0.03204 -0.00218
Ti3 0.00166 0.00133 -0.00491
Ti4 0.00321 0.00015 -0.00148
Ti5 -0.00086 -0.00023 0.00076
Ti6 -0.00315 -0.00068 0.00465
Ti7 0.00085 -0.00449 0.00515
Ti8 -0.00026 0.00305 0.00165
V1 0.00105 -0.00013 0.00318
V2 -0.00082 0.00158 -0.00242
Nb1 -0.09146 -0.01410 -0.24469
Nb2 -0.00671 -0.02518 0.00643
Ta1 -0.00023 -0.00047 0.00493
Ta2 -0.00009 0.00104 -0.00318

Nb1 moved by -0.00506 -0.00205 -0.01397; energy -94052.814323
P1 0.01373 0.00006 -0.00687
P2 0.00064 0.00210 -0.00238
S1 0.00276 0.00011 -0.00061
S2 -0.01394 -0.00410 -0.00487
S3 0.00116 -0.00138 0.00001
S4 -0.02995 -0.01779 -0.07591
S5 -0.00149 -0.00130 0.00082
S6 0.00401 -0.00606 -0.01230
S7 -0.00074 0.00080 0.00032
S8 0.00160 -0.00926 -0.00148
S9 0.00046 -0.00140 -0.00243
S10 -0.00113 0.00008 0.00306
S11 -0.02358 -0.00518 -0.01909
S12 -0.00060 -0.00431 0.00347
S13 0.00108 -0.00008 -0.00170
S14 0.00096 -0.00078 -0.00004
S15 -0.00001 -0.00254 -0.00004
S16 -0.00121 -0.00622 -0.02908
S17 -0.00164 -0.00073 -0.00026
S18 -0.00196 -0.00023 0.00414
S19 -0.00199 0.00001 -0.00218
S20 -0.00008 -0.00418 0.00214
S21 0.00016 0.00071 -0.00175
S22 0.00117 -0.00231 0.00065
S23 0.00237 0.00075 -0.00337
S24 -0.00060 -0.00204 0.00081
S25 0.00010 -0.00027 -0.00034
S26 -0.05746 0.01307 -0.03053
S27 -0.00052 0.00079 0.00090
S28 -0.00599 -0.01328 -0.00285
S29 -0.00015 -0.00026 0.00157
S30 0.02721 -0.01892 -0.06006
S31 -0.00154 -0.00041 -0.00041
S32 0.00035 0.00032 0.00145
Cl1 -0.00155 0.00021 -0.00185
Cl2 0.00001 0.00012 0.00195
Cl3 0.00020 -0.00071 0.00087
Cl4 -0.00007 0.00077 0.00069
Cl5 0.00004 0.00045 0.00075
Cl6 0.00067 0.00054 0.00046
Cl7 -0.00485 0.00567 0.00727
Cl8 0.00158 0.00023 0.00002
Ti1 -0.01406 0.00286 0.00237
Ti2 0.00780 0.03254 0.00066
Ti3 0.00001 0.00154 -0.00067
Ti4 -0.00091 0.00477 0.00406
Ti5 0.00068 0.00071 -0.00014
Ti6 -0.00250 0.00022 -0.00375
Ti7 0.00296 0.00371 -0.00645
Ti8 0.00094 -0.00184 -0.00043
V1 0.00073 -0.00052 -0.00342
V2 -0.00238 -0.00296 0.00218
Nb1 0.08715 0.01344 0.23883
Nb2 0.00904 0.02238 -0.00508
Ta1 -0.00104 0.00174 -0.00478
Ta2 0.00239 -0.00166 0.00555

Nb2 moved by 0.01500 -0.00025 -0.00019; energy -94052.814208
P1 -0.00184 0.00036 0.00092
P2 -0.00118 -0.01084 0.00555
S1 0.00087 0.00031 -0.00108
S2 -0.00018 -0.00052 0.00164
S3 -0.00016 0.00034 -0.00119
S4 0.00109 0.00197 -0.00048
S5 -0.00073 -0.00033 0.00054
S6 0.00111 0.00136 -0.00009
S7 -0.00045 0.00094 0.00010
S8 0.00100 -0.00006 -0.00001
S9 -0.00168 0.00046 -0.00270
S10 -0.00027 0.00075 0.00045
S11 0.00006 0.00021 -0.00211
S12 0.00021 0.00110 0.00082
S13 0.00218 0.00035 -0.00020
S14 -0.00043 -0.00060 -0.00071
S15 0.00016 -0.00239 0.00187
S16 0.00178 -0.00075 -0.00138
S17 0.00083 -0.00218 -0.00098
S18 0.05688 -0.00473 0.03638
S19 0.05552 -0.00005 -0.00511
S20 0.02370 0.02279 -0.00208
S21 -0.00159 -0.00074 -0.00136
S22 0.00849 -0.00461 -0.02166
S23 -0.00230 0.00128 -0.00235
S24 0.04770 -0.01232 -0.01044
S25 -0.00050 -0.00032 -0.00009
S26 0.05498 0.03503 -0.01499
S27 0.00108 -0.00043 -0.00051
S28 0.01857 0.00516 0.00162
S29 0.00121 -0.00093 0.00027
S30 0.00911 -0.02473 0.00243
S31 0.00083 0.00184 -0.00098
S32 0.00081 0.00296 -0.00116
Cl1 -0.00079 0.00027 -0.00097
Cl2 -0.00283 -0.00024 0.00081
Cl3 0.00108 -0.00195 0.00051
Cl4 0.00113 -0.00104 0.00032
Cl5 -0.00127 -0.00023 0.00048
Cl6 0.00065 0.00123 0.00176
Cl7 0.00001 -0.00016 0.00276
Cl8 0.00054 0.00423 0.00072
Ti1 -0.00144 -0.00035 0.00113
Ti2 -0.00052 -0.00035 -0.00031
Ti3 0.00123 0.00055 -0.00274
Ti4 0.00278 0.00152 0.00108
Ti5 0.00187 0.00812 -0.00329
Ti6 0.00408 -0.00539 -0.00307
Ti7 -0.00762 -0.00656 -0.00504
Ti8 0.00001 0.00137 -0.00014
V1 0.00095 -0.00107 -0.00016
V2 -0.00686 0.00241 -0.00557
Nb1 -0.01030 -0.01444 -0.00466
Nb2 -0.26764 0.00364 0.01845
Ta1 -0.00129 0.00061 0.00018
Ta2 0.00943 -0.00288 0.01676

Nb2 moved by -0.01500 0.00025 0.00019; energy -94052.814161
P1 -0.00068 0.00023 0.00231
P2 0.00368 0.01150 -0.00673
S1 0.00040 0.00056 -0.00058
S2 -0.00164 -0.00048 0.00119
S3 -0.00077 -0.00016 -0.00075
S4 0.00128 -0.00156 0.00102
S5 -0.00140 -0.00134 -0.00031
S6 0.00215 0.00034 0.00057
S7 -0.00053 0.00061 0.00001
S8 0.00048 -0.00085 -0.00106
S9 0.00022 -0.00157 0.00108
S10 -0.00081 -0.00066 0.00175
S11 -0.00030 -0.00108 0.00163
S12 -0.00040 -0.00127 0.00050
S13 0.00029 -0.00011 0.00000
S14 -0.00009 0.00067 -0.00047
S15 0.00000 -0.00302 -0.00058
S16 -0.00147 -0.00097 -0.00270
S17 -0.00254 0.00105 0.00064
S18 -0.05580 0.00664 -0.03189
S19 -0.05962 -0.00023 0.00372
S20 -0.02508 -0.02425 0.00225
S21 0.00287 0.00087 -0.00025
S22 -0.01008 0.00565 0.01978
S23 0.00225 -0.00030 -0.00104
S24 -0.04621 0.01091 0.01117
S25 0.00033 0.00037 -0.00108
S26 -0.05412 -0.03200 0.01624
S27 -0.00075 0.00216 0.00000
S28 -0.01906 -0.00445 -0.00214
S29 -0.00085 -0.00066 0.00048
S30 -0.00943 0.02709 -0.00354
S31 0.00141 -0.00339 -0.00022
S32 -0.00048 -0.00122 0.00125
Cl1 -0.00055 -0.00056 -0.00087
Cl2 0.00193 -0.00044 0.00047
Cl3 -0.00049 0.00069 0.00314
Cl4 -0.00033 -0.00027 0.00030
Cl5 0.00168 0.00080 -0.00081
Cl6 -0.00055 0.00029 0.00050
Cl7 -0.00086 0.00027 -0.00005
Cl8 -0.00005 -0.00348 -0.00052
Ti1 -0.00146 0.00056 -0.00018
Ti2 0.00203 0.00041 -0.00094
Ti3 0.00045 0.00233 -0.00293
Ti4 -0.00044 0.00343 0.00159
Ti5 -0.00197 -0.00789 0.00388
Ti6 -0.00988 0.00500 0.00405
Ti7 0.01092 0.00537 0.00373
Ti8 0.00067 -0.00012 0.00135
V1 0.00084 0.00033 0.00001
V2 0.00357 -0.00377 0.00517
Nb1 0.00602 0.01189 0.00180
Nb2 0.27244 -0.00655 -0.01726
Ta1 0.00001 0.00058 -0.00006
Ta2 -0.00720 0.00204 -0.01470

Nb2 moved by 0.00502 0.01413 -0.00019; energy -94052.814255
P1 -0.00053 0.00142 -0.00049
P2 -0.01183 0.00943 -0.00157
S1 0.00042 0.00023 -0.00042
S2 0.00090 -0.00264 0.00314
S3 0.00017 -0.00107 -0.00084
S4 0.00071 -0.00157 0.00475
S5 -0.00074 -0.00204 -0.00035
S6 0.00007 -0.00066 0.00307
S7 -0.00032 0.00038 0.00010
S8 0.00053 -0.00157 0.00016
S9 0.00011 -0.00048 -0.00073
S10 0.00007 -0.00183 0.00125
S11 0.00212 0.00086 -0.00077
S12 0.00041 -0.00237 0.00538
S13 0.00172 0.00094 -0.00101
S14 -0.00158 -0.00049 0.00035
S15 -0.00005 -0.00211 0.00029
S16 0.00037 -0.00054 -0.00018
S17 -0.00215 0.00110 0.00039
S18 0.01232 0.00786 0.00308
S19 0.02321 0.02007 0.00083
S20 0.02839 0.07057 0.00699
S21 0.00082 0.00180 -0.00073
S22 -0.00301 0.01388 0.00290
S23 -0.00247 0.00228 -0.00227
S24 0.00117 0.02583 0.00129
S25 -0.00217 -0.00010 -0.00022
S26 0.06122 0.03485 -0.01844
S27 -0.00115 -0.00005 0.00122
S28 0.00677 0.00571 0.01431
S29 0.00068 -0.00140 0.00092
S30 -0.02890 0.06777 0.00881
S31 0.00380 -0.00094 -0.00102
S32 -0.00078 0.00294 0.00782
Cl1 -0.00049 -0.00095 -0.00089
Cl2 -0.00182 -0.00022 0.00074
Cl3 0.00308 -0.00595 -0.00231
Cl4 -0.00014 -0.00002 0.00040
Cl5 0.00100 0.00107 -0.00074
Cl6 0.00088 0.00014 0.00003
Cl7 -0.00049 0.00094 0.00139
Cl8 -0.00011 -0.00095 -0.00019
Ti1 -0.00216 0.00046 -0.00007
Ti2 -0.00029 0.00531 -0.00570
Ti3 0.00057 0.00269 -0.00044
Ti4 0.00070 0.00597 0.00035
Ti5 0.01226 -0.00199 -0.00237
Ti6 -0.00082 -0.00358 -0.00150
Ti7 -0.00535 -0.00688 -0.03186
Ti8 0.00115 -0.00117 0.00081
V1 0.00101 0.00287 -0.00030
V2 -0.00091 -0.00256 0.00243
Nb1 -0.00968 0.00098 -0.02594
Nb2 -0.08856 -0.24470 0.02640
Ta1 -0.00007 0.00514 -0.00183
Ta2 -0.00003 -0.00472 0.00352

Nb2 moved by -0.00502 -0.01413 0.00019; energy -94052.814298
P1 -0.00192 -0.00089 0.00366
P2 0.01515 -0.00845 0.00029
S1 0.00083 0.00064 -0.00123
S2 -0.00275 0.00164 -0.00030
S3 -0.00112 0.00124 -0.00112
S4 0.00166 0.00182 -0.00406
S5 -0.00139 0.00039 0.00056
S6 0.00320 0.00239 -0.00257
S7 -0.00066 0.00115 0.00002
S8 0.00095 0.00068 -0.00122
S9 -0.00157 -0.00061 -0.00095
S10 -0.00112 0.00193 0.00100
S11 -0.00233 -0.00168 0.00027
S12 -0.00063 0.00213 -0.00414
S13 0.00080 -0.00072 0.00074
S14 0.00104 0.00063 -0.00148
S15 0.00023 -0.00334 0.00096
S16 -0.00004 -0.00118 -0.00389
S17 0.00048 -0.00229 -0.00076
S18 -0.01239 -0.00568 -0.00042
S19 -0.02322 -0.02037 -0.00262
S20 -0.03124 -0.07679 -0.00658
S21 0.00040 -0.00171 -0.00091
S22 0.00158 -0.01293 -0.00592
S23 0.00238 -0.00125 -0.00116
S24 -0.00167 -0.02674 -0.00008
S25 0.00202 0.00015 -0.00095
S26 -0.05847 -0.02990 0.01868
S27 0.00149 0.00168 -0.00181
S28 -0.00636 -0.00488 -0.01327
S29 -0.00026 -0.00030 -0.00020
S30 0.02763 -0.06140 -0.01047
S31 -0.00151 -0.00056 -0.00021
S32 0.00105 -0.00132 -0.00793
Cl1 -0.00084 0.00066 -0.00095
Cl2 0.00091 -0.00044 0.00053
Cl3 -0.00255 0.00478 0.00606
Cl4 0.00093 -0.00129 0.00023
Cl5 -0.00057 -0.00052 0.00043
Cl6 -0.00079 0.00134 0.00225
Cl7 -0.00039 -0.00082 0.00133
Cl8 0.00058 0.00164 0.00038
Ti1 -0.00073 -0.00021 0.00101
Ti2 0.00184 -0.00519 0.00444
Ti3 0.00110 0.00021 -0.00528
Ti4 0.00159 -0.00107 0.00234
Ti5 -0.01269 0.00262 0.00296
Ti6 -0.00482 0.00301 0.00243
Ti7 0.00903 0.00590 0.03109
Ti8 -0.00049 0.00247 0.00038
V1 0.00077 -0.00362 0.00018
V2 -0.00230 0.00116 -0.00264
Nb1 0.00573 -0.00290 0.02298
Nb2 0.09037 0.23890 -0.02344
Ta1 -0.00120 -0.00394 0.00205
Ta2 0.00234 0.00378 -0.00078

Nb2 moved by 0.00506 0.00205 0.01397; energy -94052.814398
P1 -0.00139 0.00000 0.00372
P2 0.00479 -0.00051 -0.00821
S1 -0.00003 0.00113 -0.00104
S2 -0.00059 0.00264 -0.00133
S3 0.00039 0.00026 -0.00198
S4 0.00263 0.00681 -0.00509
S5 0.00025 -0.00141 0.00037
S6 0.00247 0.00265 -0.00121
S7 -0.00019 0.00083 -0.00091
S8 0.00027 0.00119 -0.00030
S9 -0.00239 0.00035 -0.00169
S10 -0.00009 0.00079 -0.00106
S11 -0.00234 0.00083 -0.00012
S12 0.00033 0.00524 -0.00222
S13 0.00212 0.00062 0.00050
S14 -0.00076 0.00119 -0.00229
S15 0.00108 -0.00310 -0.00050
S16 0.00067 -0.00179 -0.00276
S17 -0.00182 -0.00103 0.00103
S18 0.06621 -0.01105 0.04314
S19 0.01847 0.00478 0.01969
S20 0.00384 0.01652 0.00423
S21 0.00007 0.00026 -0.00023
S22 -0.03418 0.02071 0.06725
S23 0.00044 0.00041 -0.00034
S24 -0.00249 0.00801 0.03273
S25 0.00039 0.00012 -0.00001
S26 0.01088 0.00495 0.00494
S27 0.00216 0.00221 0.00112
S28 0.02085 0.01925 0.04321
S29 0.00043 -0.00140 0.00071
S30 -0.00091 0.00974 0.01155
S31 0.00096 -0.00020 0.00024
S32 0.00035 0.00382 0.00603
Cl1 -0.00074 0.00005 -0.00122
Cl2 -0.00203 -0.00041 0.00091
Cl3 0.00084 -0.00129 0.00062
Cl4 0.00038 -0.00162 -0.00213
Cl5 -0.00142 -0.00013 0.00108
Cl6 0.00109 -0.00095 0.00007
Cl7 0.00225 -0.00059 0.00114
Cl8 -0.00040 0.00058 0.00088
Ti1 -0.00080 -0.00119 0.00294
Ti2 0.00039 -0.00491 0.00311
Ti3 0.00010 0.00134 -0.00079
Ti4 0.00254 0.00237 -0.00035
Ti5 0.00094 0.00266 -0.00242
Ti6 0.00052 -0.00280 -0.00227
Ti7 -0.00795 -0.02847 0.00356
Ti8 -0.00051 0.00095 0.00270
V1 0.00153 -0.00070 -0.00029
V2 -0.00984 0.00393 0.00418
Nb1 -0.01795 -0.04156 0.00950
Nb2 -0.07604 -0.01919 -0.23095
Ta1 -0.00224 -0.00040 0.00019
Ta2 0.01650 -0.00253 0.00030

Nb2 moved by -0.00506 -0.00205 -0.01397; energy -94052.814404
P1 -0.00115 0.00067 -0.00035
P2 -0.00206 0.00130 0.00667
S1 0.00127 -0.00026 -0.00062
S2 -0.00122 -0.00366 0.00428
S3 -0.00136 -0.00009 0.00002
S4 -0.00021 -0.00650 0.00563
S5 -0.00237 -0.00026 -0.00012
S6 0.00078 -0.00095 0.00180
S7 -0.00079 0.00072 0.00102
S8 0.00123 -0.00216 -0.00086
S9 0.00093 -0.00145 0.00006
S10 -0.00095 -0.00063 0.00342
S11 0.00220 -0.00178 -0.00049
S12 -0.00054 -0.00548 0.00349
S13 0.00037 -0.00042 -0.00079
S14 0.00030 -0.00101 0.00131
S15 -0.00093 -0.00228 0.00180
S16 -0.00039 0.00006 -0.00147
S17 0.00016 -0.00012 -0.00144
S18 -0.06291 0.01251 -0.03579
S19 -0.01853 -0.00538 -0.02125
S20 -0.00438 -0.01605 -0.00406
S21 0.00114 -0.00018 -0.00146
S22 0.03195 -0.01943 -0.06529
S23 -0.00049 0.00054 -0.00312
S24 0.00199 -0.00901 -0.03100
S25 -0.00055 -0.00008 -0.00116
S26 -0.01155 -0.00364 -0.00248
S27 -0.00196 -0.00042 -0.00159
S28 -0.02243 -0.01899 -0.04719
S29 0.00001 -0.00027 0.00004
S30 0.00090 -0.00838 -0.01253
S31 0.00123 -0.00132 -0.00143
S32 0.00014 -0.00207 -0.00575
Cl1 -0.00061 -0.00033 -0.00064
Cl2 0.00113 -0.00028 0.00043
Cl3 -0.00021 0.00001 0.00298
Cl4 0.00040 0.00035 0.00279
Cl5 0.00180 0.00071 -0.00136
Cl6 -0.00103 0.00250 0.00218
Cl7 -0.00309 0.00074 0.00164
Cl8 0.00085 0.00005 -0.00068
Ti1 -0.00211 0.00149 -0.00200
Ti2 0.00114 0.00482 -0.00434
Ti3 0.00160 0.00152 -0.00481
Ti4 -0.00027 0.00260 0.00312
Ti5 -0.00110 -0.00204 0.00295
Ti6 -0.00614 0.00233 0.00308
Ti7 0.01154 0.02690 -0.00492
Ti8 0.00117 0.00024 -0.00156
V1 0.00027 0.00000 0.00010
V2 0.00677 -0.00541 -0.00446
Nb1 0.01390 0.03950 -0.01275
Nb2 0.07768 0.01739 0.22657
Ta1 0.00102 0.00162 -0.00006
Ta2 -0.01451 0.00175 0.00237

Ta1 moved by 0.01500 -0.00025 -0.00019; energy -94052.814154
P1 -0.00192 -0.00014 0.00178
P2 0.00069 0.00040 -0.00131
S1 0.05604 0.03533 -0.01274
S2 -0.00207 0.00084 0.00018
S3 0.03052 -0.00051 0.01361
S4 0.00127 0.00023 -0.00026
S5 0.00827 -0.02261 -0.00029
S6 0.00335 0.00089 0.00052
S7 0.04335 -0.00672 -0.00349
S8 0.00012 0.00001 -0.00130
S9 -0.00062 -0.00080 -0.00060
S10 0.00144 -0.00012 0.00107
S11 0.00075 0.00046 0.00014
S12 0.05805 -0.00542 -0.00353
S13 0.00145 -0.00061 0.00086
S14 -0.00086 0.00049 -0.00014
S15 0.00223 -0.00076 0.00024
S16 -0.00006 -0.00044 -0.00234
S17 -0.00062 -0.00035 -0.00051
S18 -0.00116 0.00011 0.00309
S19 0.00114 0.00027 -0.00001
S20 -0.00033 -0.00087 0.00000
S21 0.00074 0.00092 -0.00171
S22 0.00096 0.00080 -0.00121
S23 -0.00015 0.00029 -0.00184
S24 -0.00063 -0.00039 0.00132
S25 0.05403 -0.00700 0.03437
S26 0.00020 0.00105 0.00123
S27 0.02885 0.01429 -0.00346
S28 0.00013 0.00045 0.00056
S29 0.00977 -0.00446 -0.02147
S30 0.00000 0.00128 -0.00009
S31 -0.00075 -0.00098 -0.00080
S32 -0.00047 0.00017 0.00087
Cl1 0.00008 0.00027 0.00033
Cl2 -0.00061 0.00091 0.00092
Cl3 0.00180 -0.00138 0.00166
Cl4 -0.00005 0.00063 0.00154
Cl5 0.00151 0.00110 0.00014
Cl6 -0.00005 0.00141 0.00288
Cl7 0.00086 -0.00059 0.00063
Cl8 -0.00004 0.00085 0.00133
Ti1 -0.00868 -0.00566 -0.00622
Ti2 0.00733 -0.00381 0.01278
Ti3 -0.01291 0.00688 -0.01299
Ti4 0.00161 0.00196 0.00097
Ti5 -0.00710 -0.00704 -0.00442
Ti6 -0.00255 -0.00045 0.00014
Ti7 0.00861 0.01208 -0.00624
Ti8 -0.00958 -0.00616 0.00715
V1 0.00431 -0.00351 -0.00268
V2 -0.00220 -0.00131 -0.00036
Nb1 -0.00270 -0.00248 -0.00064
Nb2 0.00041 -0.00063 -0.00112
Ta1 -0.27419 0.00240 0.00109
Ta2 0.00049 -0.00161 0.00028

Ta1 moved by -0.01500 0.00025 0.00019; energy -94052.814182
P1 -0.00060 0.00065 0.00143
P2 0.00202 0.00009 -0.00034
S1 -0.05602 -0.03596 0.01175
S2 0.00031 -0.00185 0.00274
S3 -0.03127 0.00049 -0.01453
S4 0.00104 0.00005 0.00087
S5 -0.01030 0.02017 0.00054
S6 -0.00009 0.00078 0.00005
S7 -0.04650 0.00929 0.00411
S8 0.00146 -0.00093 0.00013
S9 -0.00089 -0.00022 -0.00098
S10 -0.00246 0.00046 0.00138
S11 -0.00099 -0.00130 -0.00080
S12 -0.05344 0.00471 0.00436
S13 0.00106 0.00090 -0.00123
S14 0.00057 -0.00027 -0.00089
S15 -0.00239 -0.00444 0.00070
S16 0.00039 -0.00127 -0.00176
S17 -0.00101 -0.00072 0.00021
S18 0.00143 0.00208 0.00012
S19 -0.00052 -0.00100 -0.00166
S20 -0.00075 0.00040 -0.00028
S21 0.00050 -0.00092 0.00013
S22 -0.00238 0.00017 -0.00139
S23 0.00010 0.00068 -0.00163
S24 -0.00026 0.00007 0.00032
S25 -0.05544 0.00752 -0.03711
S26 -0.00058 0.00059 0.00091
S27 -0.02836 -0.01173 0.00253
S28 -0.00016 -0.00008 -0.00015
S29 -0.00928 0.00268 0.02151
S30 -0.00016 0.00040 -0.00103
S31 0.00273 -0.00050 -0.00048
S32 0.00086 0.00140 -0.00054
Cl1 -0.00143 -0.00057 -0.00229
Cl2 -0.00031 -0.00152 0.00040
Cl3 -0.00129 0.00016 0.00181
Cl4 0.00064 -0.00189 -0.00065
Cl5 -0.00098 -0.00069 -0.00051
Cl6 0.00020 -0.00001 -0.00062
Cl7 -0.00172 0.00054 0.00195
Cl8 0.00040 -0.00013 -0.00103
Ti1 0.00615 0.00591 0.00726
Ti2 -0.00594 0.00355 -0.01366
Ti3 0.01473 -0.00418 0.00788
Ti4 0.00094 0.00296 0.00183
Ti5 0.00725 0.00761 0.00502
Ti6 -0.00296 0.00000 0.00089
Ti7 -0.00494 -0.01254 0.00453
Ti8 0.01094 0.00759 -0.00591
V1 -0.00243 0.00287 0.00254
V2 -0.00107 -0.00001 0.00022
Nb1 -0.00138 0.00024 -0.00224
Nb2 0.00175 -0.00212 0.00210
Ta1 0.27102 -0.00095 -0.00078
Ta2 0.00180 0.00074 0.00219

Ta1 moved by 0.00502 0.01413 -0.00019; energy -94052.814209
P1 -0.00306 0.00151 0.00300
P2 0.00200 -0.00062 -0.00047
S1 0.05939 0.04077 -0.01290
S2 -0.00081 0.00011 0.00106
S3 0.00624 0.00577 0.01022
S4 0.00418 -0.00006 0.00078
S5 -0.02244 0.06360 0.00867
S6 0.00198 0.00153 -0.00051
S7 0.00074 0.02842 0.00262
S8 -0.00192 0.00157 -0.00085
S9 -0.00121 -0.00371 0.00242
S10 -0.00193 0.00228 0.00067
S11 0.00123 -0.00091 0.00370
S12 0.01678 0.01932 0.00143
S13 0.00214 -0.00363 0.00232
S14 0.00044 0.00083 0.00128
S15 0.00133 -0.00321 -0.00345
S16 0.00047 -0.00128 -0.00189
S17 0.00069 -0.00140 0.00130
S18 -0.00201 0.00128 0.00275
S19 0.00133 -0.00194 0.00271
S20 -0.00236 -0.00083 0.00012
S21 -0.00017 0.00034 0.00057
S22 0.00123 0.00111 -0.00067
S23 -0.00017 0.00007 -0.00122
S24 -0.00082 -0.00093 0.00108
S25 0.01238 0.00393 0.00313
S26 -0.00044 0.00042 0.00156
S27 0.02983 0.08448 0.00362
S28 0.00039 -0.00088 0.00088
S29 -0.00309 0.01065 0.00663
S30 0.00024 -0.00030 0.00039
S31 -0.00002 -0.00083 -0.00068
S32 0.00050 0.00149 0.00060
Cl1 -0.00113 0.00305 0.00124
Cl2 0.00109 -0.00083 0.00014
Cl3 0.00018 0.00046 0.00137
Cl4 0.00228 -0.00120 0.00000
Cl5 0.00192 -0.00208 0.00162
Cl6 0.00025 0.00063 0.00102
Cl7 -0.00019 -0.00330 0.00118
Cl8 -0.00008 0.00097 0.00083
Ti1 -0.00999 -0.00118 -0.02146
Ti2 0.00139 -0.00245 0.00253
Ti3 0.00102 -0.00072 -0.00044
Ti4 0.00137 0.00107 0.00000
Ti5 -0.00905 -0.00877 -0.02061
Ti6 -0.00310 0.00335 -0.00008
Ti7 0.02279 -0.00282 -0.00585
Ti8 -0.01546 0.01184 0.01000
V1 0.00244 -0.00281 -0.00220
V2 -0.00268 0.00066 -0.00009
Nb1 -0.00224 -0.00173 -0.00233
Nb2 0.00094 0.00343 -0.00178
Ta1 -0.09439 -0.24987 0.00104
Ta2 -0.00036 0.00331 -0.00707

Ta1 moved by -0.00502 -0.01413 0.00019; energy -94052.814185
P1 0.00059 -0.00097 0.00019
P2 0.00075 0.00106 -0.00114
S1 -0.06166 -0.04383 0.01251
S2 -0.00096 -0.00114 0.00187
S3 -0.00764 -0.00599 -0.01301
S4 -0.00185 0.00032 -0.00019
S5 0.02106 -0.07020 -0.00840
S6 0.00124 0.00019 0.00111
S7 -0.00210 -0.02678 -0.00225
S8 0.00351 -0.00252 -0.00028
S9 -0.00028 0.00262 -0.00407
S10 0.00091 -0.00195 0.00170
S11 -0.00145 0.00009 -0.00432
S12 -0.01644 -0.01986 -0.00016
S13 0.00035 0.00388 -0.00263
S14 -0.00079 -0.00059 -0.00231
S15 -0.00127 -0.00205 0.00454
S16 -0.00016 -0.00043 -0.00222
S17 -0.00231 0.00032 -0.00166
S18 0.00226 0.00089 0.00045
S19 -0.00066 0.00126 -0.00437
S20 0.00120 0.00042 -0.00035
S21 0.00142 -0.00029 -0.00222
S22 -0.00268 -0.00008 -0.00193
S23 0.00015 0.00090 -0.00221
S24 -0.00009 0.00061 0.00056
S25 -0.01218 -0.00378 -0.00368
S26 0.00009 0.00118 0.00056
S27 -0.02740 -0.07639 -0.00505
S28 -0.00043 0.00126 -0.00047
S29 0.00356 -0.01224 -0.00539
S30 -0.00044 0.00202 -0.00148
S31 0.00219 -0.00071 -0.00054
S32 -0.00018 0.00017 -0.00026
Cl1 -0.00020 -0.00338 -0.00315
Cl2 -0.00201 0.00015 0.00115
Cl3 0.00043 -0.00177 0.00218
Cl4 -0.00154 -0.00009 0.00070
Cl5 -0.00138 0.00257 -0.00195
Cl6 -0.00018 0.00086 0.00124
Cl7 -0.00067 0.00335 0.00149
Cl8 0.00052 -0.00032 -0.00062
Ti1 0.00736 0.00144 0.02300
Ti2 -0.00003 0.00233 -0.00383
Ti3 0.00061 0.00359 -0.00517
Ti4 0.00099 0.00390 0.00277
Ti5 0.00878 0.00917 0.02080
Ti6 -0.00253 -0.00377 0.00107
Ti7 -0.01857 0.00192 0.00426
Ti8 0.01599 -0.01049 -0.00852
V1 -0.00064 0.00220 0.00207
V2 -0.00054 -0.00203 -0.00011
Nb1 -0.00182 -0.00056 -0.00054
Nb2 0.00125 -0.00616 0.00273
Ta1 0.09331 0.25387 -0.00213
Ta2 0.00263 -0.00420 0.00957

Ta1 moved by 0.00506 0.00205 0.01397; energy -94052.814212
P1 -0.00046 0.00027 0.00046
P2 -0.00045 0.00199 0.00025
S1 0.01420 0.00507 0.00262
S2 -0.00303 0.00065 0.00149
S3 0.03032 0.01791 0.08208
S4 -0.00092 0.00028 -0.00017
S5 -0.00465 0.00751 0.01016
S6 0.00368 0.00144 0.00074
S7 0.00150 0.00718 0.02906
S8 0.00115 0.00010 0.00001
S9 0.00068 0.00087 -0.00203
S10 -0.00200 0.00006 0.00335
S11 0.00090 0.00301 -0.00251
S12 0.01713 0.00359 0.01948
S13 0.00045 0.00167 0.00001
S14 0.00037 0.00194 -0.00004
S15 0.00075 -0.00503 0.00083
S16 -0.00025 -0.00065 -0.00282
S17 -0.00138 0.00222 -0.00393
S18 0.00016 0.00083 0.00222
S19 0.00164 0.00356 -0.00194
S20 0.00272 0.00017 -0.00060
S21 0.00146 0.00197 -0.00497
S22 -0.00035 -0.00016 -0.00043
S23 -0.00016 0.00091 -0.00217
S24 -0.00016 -0.00004 0.00040
S25 0.05655 -0.00646 0.03851
S26 -0.00044 0.00120 0.00056
S27 0.00711 0.01341 0.00350
S28 0.00030 0.00074 -0.00090
S29 -0.02104 0.01834 0.06430
S30 0.00020 0.00158 -0.00180
S31 0.00004 -0.00082 -0.00076
S32 -0.00251 0.00084 0.00222
Cl1 0.00048 0.00127 -0.00291
Cl2 -0.00071 0.00042 0.00111
Cl3 0.00061 -0.00109 -0.00171
Cl4 0.00031 -0.00057 0.00084
Cl5 -0.00007 0.00261 0.00278
Cl6 0.00228 -0.00018 0.00057
Cl7 -0.00047 -0.00012 0.00218
Cl8 0.00173 -0.00029 -0.00031
Ti1 -0.01091 -0.02237 -0.00553
Ti2 0.02220 -0.00551 -0.00193
Ti3 -0.01589 0.00994 0.00418
Ti4 0.00070 0.00224 0.00499
Ti5 -0.00840 -0.02174 0.00221
Ti6 -0.00261 -0.00154 -0.00056
Ti7 0.00259 0.00217 -0.00367
Ti8 0.00126 0.00325 -0.00290
V1 0.00240 -0.00275 -0.00204
V2 -0.00230 -0.00058 0.00119
Nb1 -0.00212 -0.00244 0.00365
Nb2 0.00096 -0.00239 0.00005
Ta1 -0.09520 -0.03814 -0.24583
Ta2 -0.00028 -0.00839 0.00637

Ta1 moved by -0.00506 -0.00205 -0.01397; energy -94052.814201
P1 -0.00199 0.00028 0.00271
P2 0.00319 -0.00152 -0.00188
S1 -0.01257 -0.00359 -0.00428
S2 0.00125 -0.00168 0.00141
S3 -0.02908 -0.01764 -0.07744
S4 0.00319 0.00005 0.00082
S5 0.00259 -0.00863 -0.00995
S6 -0.00045 0.00025 -0.00011
S7 -0.00285 -0.00527 -0.02891
S8 0.00037 -0.00100 -0.00109
S9 -0.00217 -0.00197 0.00041
S10 0.00098 0.00018 -0.00094
S11 -0.00109 -0.00378 0.00191
S12 -0.01682 -0.00385 -0.01852
S13 0.00205 -0.00145 -0.00027
S14 -0.00074 -0.00174 -0.00100
S15 -0.00067 -0.00038 0.00047
S16 0.00056 -0.00106 -0.00130
S17 -0.00024 -0.00335 0.00355
S18 0.00009 0.00135 0.00098
S19 -0.00100 -0.00425 0.00021
S20 -0.00378 -0.00066 0.00033
S21 -0.00025 -0.00193 0.00332
S22 -0.00113 0.00116 -0.00214
S23 0.00014 0.00006 -0.00125
S24 -0.00075 -0.00028 0.00124
S25 -0.06012 0.00717 -0.04361
S26 0.00009 0.00041 0.00155
S27 -0.00730 -0.01255 -0.00426
S28 -0.00033 -0.00036 0.00130
S29 0.02221 -0.02074 -0.06860
S30 -0.00041 0.00014 0.00071
S31 0.00216 -0.00070 -0.00047
S32 0.00288 0.00077 -0.00191
Cl1 -0.00175 -0.00155 0.00103
Cl2 -0.00017 -0.00110 0.00016
Cl3 0.00002 -0.00019 0.00526
Cl4 0.00044 -0.00068 -0.00016
Cl5 0.00053 -0.00210 -0.00312
Cl6 -0.00218 0.00164 0.00164
Cl7 -0.00041 0.00021 0.00050
Cl8 -0.00131 0.00094 0.00052
Ti1 0.00790 0.02220 0.00648
Ti2 -0.02026 0.00533 0.00060
Ti3 0.01727 -0.00691 -0.00982
Ti4 0.00161 0.00273 -0.00225
Ti5 0.00844 0.02280 -0.00167
Ti6 -0.00302 0.00114 0.00155
Ti7 0.00111 -0.00305 0.00221
Ti8 -0.00046 -0.00213 0.00413
V1 -0.00059 0.00210 0.00193
V2 -0.00090 -0.00081 -0.00141
Nb1 -0.00192 0.00019 -0.00648
Nb2 0.00122 -0.00036 0.00087
Ta1 0.09389 0.03857 0.24888
Ta2 0.00255 0.00755 -0.00390

Ta2 moved by 0.01500 -0.00025 -0.00019; energy -94052.814208
P1 -0.00166 0.00003 0.00091
P2 0.00100 -0.00043 -0.00098
S1 0.00092 0.00064 -0.00118
S2 -0.00177 -0.00201 0.00265
S3 0.00050 0.00092 -0.00004
S4 0.00094 -0.00079 0.00143
S5 -0.00088 0.00009 -0.00108
S6 0.00240 0.00084 0.00071
S7 -0.00062 0.00067 -0.00015
S8 0.00044 -0.00074 -0.00003
S9 0.05712 -0.00838 0.03677
S10 -0.00017 0.00007 0.00114
S11 0.02704 0.00998 -0.00232
S12 0.00005 0.00007 0.00077
S13 0.01002 -0.00264 -0.01868
S14 -0.00015 0.00074 -0.00001
S15 -0.00201 -0.00316 0.00006
S16 -0.00086 -0.00100 -0.00106
S17 0.05585 0.03467 -0.01431
S18 -0.00075 0.00206 -0.00009
S19 0.02679 -0.00068 0.00915
S20 -0.00077 0.00072 -0.00125
S21 0.00973 -0.01933 -0.00049
S22 0.00006 0.00094 -0.00133
S23 0.04565 -0.00594 -0.00728
S24 -0.00152 0.00081 0.00057
S25 0.00023 -0.00027 -0.00037
S26 0.00209 -0.00029 0.00016
S27 0.00106 0.00196 0.00034
S28 0.05717 -0.00481 -0.00402
S29 0.00032 -0.00175 0.00146
S30 -0.00211 0.00068 -0.00066
S31 0.00284 0.00005 -0.00007
S32 -0.00015 0.00131 -0.00019
Cl1 0.00062 0.00115 -0.00033
Cl2 -0.00073 0.00098 0.00217
Cl3 0.00154 -0.00091 0.00112
Cl4 0.00018 -0.00014 0.00156
Cl5 0.00152 0.00103 0.00095
Cl6 -0.00021 0.00178 0.00141
Cl7 0.00080 -0.00082 0.00123
Cl8 -0.00011 0.00195 0.00117
Ti1 -0.00989 -0.00856 -0.00334
Ti2 0.00028 0.00079 -0.00139
Ti3 0.00086 0.00170 -0.00314
Ti4 -0.01022 -0.00519 0.00753
Ti5 -0.00843 -0.00500 -0.00718
Ti6 -0.01434 0.00466 -0.00815
Ti7 0.00141 -0.00106 0.00023
Ti8 0.00072 0.00012 0.00073
V1 0.00018 -0.00079 -0.00047
V2 0.00192 -0.00407 -0.00293
Nb1 0.00603 0.01252 -0.00764
Nb2 0.00937 -0.00533 0.01484
Ta1 -0.00131 -0.00074 -0.00095
Ta2 -0.26898 0.00086 0.00197

Ta2 moved by -0.01500 0.00025 0.00019; energy -94052.814189
P1 -0.00083 0.00054 0.00228
P2 0.00172 0.00090 -0.00063
S1 0.00033 0.00031 -0.00044
S2 -0.00002 0.00098 0.00027
S3 -0.00153 -0.00077 -0.00191
S4 0.00143 0.00102 -0.00076
S5 -0.00125 -0.00184 0.00135
S6 0.00087 0.00083 -0.00012
S7 -0.00036 0.00089 0.00026
S8 0.00109 -0.00017 -0.00110
S9 -0.05963 0.00769 -0.04011
S10 -0.00092 0.00021 0.00123
S11 -0.02684 -0.00998 0.00145
S12 -0.00028 -0.00035 0.00044
S13 -0.00745 0.00274 0.01770
S14 -0.00021 -0.00053 -0.00104
S15 0.00218 -0.00221 0.00120
S16 0.00122 -0.00074 -0.00309
S17 -0.05845 -0.03735 0.01462
S18 0.00098 0.00013 0.00329
S19 -0.02571 -0.00013 -0.01000
S20 -0.00027 -0.00114 0.00094
S21 -0.00844 0.01865 -0.00119
S22 -0.00147 0.00005 -0.00129
S23 -0.04771 0.00769 0.00453
S24 0.00067 -0.00117 0.00104
S25 -0.00040 0.00037 -0.00073
S26 -0.00239 0.00194 0.00200
S27 -0.00085 -0.00023 -0.00088
S28 -0.05214 0.00488 0.00416
S29 0.00008 0.00011 -0.00081
S30 0.00191 0.00097 -0.00048
S31 -0.00082 -0.00165 -0.00121
S32 0.00047 0.00030 0.00054
Cl1 -0.00195 -0.00153 -0.00150
Cl2 -0.00015 -0.00167 -0.00090
Cl3 -0.00095 -0.00042 0.00249
Cl4 0.00056 -0.00114 -0.00091
Cl5 -0.00105 -0.00046 -0.00136
Cl6 0.00026 -0.00028 0.00081
Cl7 -0.00173 0.00092 0.00142
Cl8 0.00057 -0.00132 -0.00096
Ti1 0.00728 0.00897 0.00424
Ti2 0.00117 -0.00096 0.00022
Ti3 0.00081 0.00118 -0.00247
Ti4 0.01283 0.01051 -0.00496
Ti5 0.00851 0.00546 0.00793
Ti6 0.00903 -0.00519 0.00948
Ti7 0.00233 0.00032 -0.00179
Ti8 0.00002 0.00111 0.00050
V1 0.00160 0.00015 0.00034
V2 -0.00505 0.00272 0.00274
Nb1 -0.01006 -0.01462 0.00477
Nb2 -0.00716 0.00259 -0.01374
Ta1 0.00003 0.00193 0.00110
Ta2 0.26814 -0.00124 0.00097

Ta2 moved by 0.00502 0.01413 -0.00019; energy -94052.814176
P1 0.00014 -0.00059 0.00144
P2 -0.00018 0.00180 0.00015
S1 0.00228 -0.00020 0.00062
S2 -0.00260 -0.00110 0.00346
S3 0.00054 -0.00189 0.00311
S4 -0.00121 0.00102 0.00062
S5 -0.00186 -0.00040 0.00166
S6 0.00342 0.00216 0.00079
S7 -0.00061 0.00033 0.00064
S8 0.00090 -0.00188 -0.00045
S9 0.01149 0.00316 0.00196
S10 -0.00112 0.00062 0.00221
S11 0.02975 0.07917 0.00509
S12 0.00020 -0.00088 0.00109
S13 -0.00209 0.01186 0.00520
S14 0.00122 -0.00013 -0.00064
S15 -0.00114 -0.00261 0.00032
S16 0.00017 0.00030 -0.00136
S17 0.06197 0.04212 -0.01467
S18 0.00044 0.00156 0.00152
S19 0.00765 0.00508 0.01082
S20 0.00236 0.00097 -0.00095
S21 -0.02136 0.06835 0.00829
S22 -0.00013 0.00168 -0.00188
S23 0.00190 0.03060 -0.00050
S24 -0.00262 0.00163 0.00022
S25 -0.00064 -0.00298 0.00257
S26 -0.00222 0.00361 0.00102
S27 0.00156 0.00048 0.00423
S28 0.01573 0.01670 0.00080
S29 0.00114 -0.00471 0.00278
S30 0.00148 0.00217 -0.00034
S31 0.00210 -0.00127 -0.00383
S32 0.00045 0.00036 0.00030
Cl1 0.00094 -0.00203 0.00094
Cl2 -0.00025 0.00028 0.00069
Cl3 0.00060 -0.00357 0.00181
Cl4 0.00013 0.00000 0.00098
Cl5 0.00003 0.00390 0.00172
Cl6 0.00154 0.00029 0.00060
Cl7 -0.00083 0.00103 0.00115
Cl8 0.00214 -0.00011 -0.00041
Ti1 -0.01012 -0.00916 -0.01779
Ti2 -0.00043 0.00232 -0.00253
Ti3 0.00020 0.00470 -0.00358
Ti4 -0.01489 0.01372 0.00946
Ti5 -0.00992 -0.00148 -0.02304
Ti6 -0.00223 -0.00367 0.00373
Ti7 0.00080 -0.00074 -0.00148
Ti8 0.00066 -0.00074 -0.00046
V1 -0.00022 0.00118 -0.00016
V2 0.00000 -0.00336 -0.00222
Nb1 0.01520 -0.00309 -0.00642
Nb2 0.00132 -0.00605 0.00436
Ta1 -0.00201 0.00429 -0.00862
Ta2 -0.09172 -0.25485 0.00486

Ta2 moved by -0.00502 -0.01413 0.00019; energy -94052.814159
P1 -0.00258 0.00111 0.00177
P2 0.00292 -0.00134 -0.00178
S1 -0.00105 0.00112 -0.00226
S2 0.00083 0.00005 -0.00054
S3 -0.00150 0.00205 -0.00499
S4 0.00350 -0.00070 0.00007
S5 -0.00024 -0.00130 -0.00144
S6 -0.00016 -0.00042 -0.00018
S7 -0.00037 0.00120 -0.00053
S8 0.00061 0.00097 -0.00067
S9 -0.01252 -0.00423 -0.00304
S10 0.00006 -0.00037 0.00015
S11 -0.02775 -0.07397 -0.00642
S12 -0.00043 0.00061 0.00015
S13 0.00460 -0.01159 -0.00500
S14 -0.00161 0.00033 -0.00039
S15 0.00128 -0.00284 0.00094
S16 0.00015 -0.00196 -0.00277
S17 -0.06720 -0.04744 0.01577
S18 -0.00021 0.00061 0.00170
S19 -0.00750 -0.00622 -0.01334
S20 -0.00343 -0.00143 0.00064
S21 0.02329 -0.07330 -0.00979
S22 -0.00134 -0.00069 -0.00067
S23 -0.00230 -0.02959 -0.00258
S24 0.00178 -0.00200 0.00142
S25 0.00046 0.00303 -0.00374
S26 0.00193 -0.00192 0.00111
S27 -0.00133 0.00127 -0.00479
S28 -0.01514 -0.01661 -0.00024
S29 -0.00074 0.00305 -0.00212
S30 -0.00167 -0.00047 -0.00074
S31 -0.00001 -0.00022 0.00256
S32 -0.00015 0.00127 0.00007
Cl1 -0.00220 0.00171 -0.00277
Cl2 -0.00066 -0.00091 0.00064
Cl3 0.00002 0.00226 0.00178
Cl4 0.00065 -0.00130 -0.00035
Cl5 0.00044 -0.00338 -0.00211
Cl6 -0.00152 0.00120 0.00162
Cl7 -0.00007 -0.00098 0.00153
Cl8 -0.00167 0.00077 0.00060
Ti1 0.00707 0.00923 0.01840
Ti2 0.00188 -0.00247 0.00131
Ti3 0.00146 -0.00180 -0.00202
Ti4 0.01693 -0.00862 -0.00657
Ti5 0.00997 0.00194 0.02424
Ti6 -0.00331 0.00324 -0.00288
Ti7 0.00295 -0.00003 -0.00008
Ti8 0.00007 0.00200 0.00171
V1 0.00201 -0.00184 -0.00001
V2 -0.00320 0.00203 0.00203
Nb1 -0.01894 0.00075 0.00343
Nb2 0.00086 0.00342 -0.00371
Ta1 0.00073 -0.00312 0.00876
Ta2 0.09437 0.25779 -0.00394

Ta2 moved by 0.00506 0.00205 0.01397; energy -94052.814203
P1 -0.00287 0.00149 0.00302
P2 0.00265 0.00002 -0.00149
S1 0.00012 0.00299 -0.00432
S2 -0.00053 -0.00052 0.00185
S3 0.00112 0.00426 -0.00222
S4 0.00397 -0.00042 0.00155
S5 -0.00011 0.00093 -0.00418
S6 0.00215 0.00039 0.00150
S7 -0.00070 0.00121 -0.00043
S8 0.00097 -0.00042 -0.00097
S9 0.06333 -0.00754 0.04467
S10 -0.00108 0.00109 0.00144
S11 0.00751 0.01205 0.00314
S12 0.00026 0.00020 -0.00012
S13 -0.02075 0.01968 0.06579
S14 0.00099 -0.00024 -0.00077
S15 -0.00114 -0.00313 0.00037
S16 -0.00195 -0.00119 -0.00028
S17 0.01091 0.00246 0.00298
S18 -0.00160 0.00294 0.00072
S19 0.02948 0.01736 0.07494
S20 -0.00279 0.00010 0.00075
S21 -0.00256 0.00722 0.00983
S22 0.00107 0.00119 0.00000
S23 0.00216 0.00640 0.02782
S24 -0.00043 0.00074 0.00179
S25 0.00158 0.00121 -0.00142
S26 -0.00231 0.00117 0.00379
S27 0.00107 0.00438 -0.00282
S28 0.01561 0.00334 0.01643
S29 -0.00063 0.00065 0.00054
S30 0.00149 0.00132 0.00077
S31 0.00211 -0.00377 -0.00058
S32 0.00023 0.00074 -0.00127
Cl1 -0.00089 0.00229 0.00251
Cl2 0.00151 -0.00090 0.00042
Cl3 0.00011 -0.00071 0.00284
Cl4 0.00198 -0.00124 -0.00001
Cl5 0.00172 0.00165 -0.00254
Cl6 -0.00029 0.00136 0.00164
Cl7 -0.00027 -0.00066 -0.00172
Cl8 0.00036 0.00042 0.00074
Ti1 -0.01122 -0.02336 0.00258
Ti2 -0.00031 -0.00050 -0.00090
Ti3 0.00079 0.00078 -0.00390
Ti4 0.00163 0.00542 -0.00262
Ti5 -0.00874 -0.01901 -0.00538
Ti6 -0.01873 0.00959 0.01007
Ti7 0.00086 -0.00197 0.00199
Ti8 0.00016 0.00055 0.00430
V1 -0.00018 -0.00019 0.00134
V2 0.00005 -0.00331 -0.00239
Nb1 -0.00182 0.00216 -0.00655
Nb2 0.01827 -0.00641 -0.00072
Ta1 -0.00199 -0.00707 0.00514
Ta2 -0.09229 -0.03721 -0.24973

Ta2 moved by -0.00506 -0.00205 -0.01397; energy -94052.814138
P1 0.00040 -0.00095 0.00018
P2 0.00012 0.00046 -0.00018
S1 0.00111 -0.00210 0.00265
S2 -0.00128 -0.00049 0.00105
S3 -0.00211 -0.00410 0.00027
S4 -0.00161 0.00066 -0.00094
S5 -0.00203 -0.00266 0.00442
S6 0.00106 0.00134 -0.00092
S7 -0.00028 0.00034 0.00052
S8 0.00054 -0.00047 -0.00015
S9 -0.06849 0.00719 -0.05077
S10 0.00001 -0.00086 0.00089
S11 -0.00822 -0.01376 -0.00409
S12 -0.00048 -0.00044 0.00135
S13 0.02393 -0.02009 -0.07097
S14 -0.00141 0.00046 -0.00031
S15 0.00130 -0.00228 0.00085
S16 0.00232 -0.00053 -0.00388
S17 -0.01207 -0.00303 -0.00345
S18 0.00185 -0.00076 0.00246
S19 -0.02665 -0.01778 -0.07073
S20 0.00167 -0.00048 -0.00096
S21 0.00379 -0.00671 -0.01154
S22 -0.00248 -0.00018 -0.00255
S23 -0.00256 -0.00508 -0.03124
S24 -0.00046 -0.00106 -0.00011
S25 -0.00176 -0.00113 0.00028
S26 0.00202 0.00045 -0.00159
S27 -0.00079 -0.00258 0.00228
S28 -0.01501 -0.00285 -0.01633
S29 0.00105 -0.00234 0.00017
S30 -0.00168 0.00040 -0.00188
S31 0.00000 0.00222 -0.00060
S32 0.00006 0.00090 0.00162
Cl1 -0.00043 -0.00264 -0.00439
Cl2 -0.00238 0.00020 0.00087
Cl3 0.00050 -0.00059 0.00073
Cl4 -0.00125 -0.00005 0.00065
Cl5 -0.00120 -0.00107 0.00219
Cl6 0.00036 0.00013 0.00058
Cl7 -0.00062 0.00075 0.00439
Cl8 0.00006 0.00028 -0.00049
Ti1 0.00855 0.02420 -0.00174
Ti2 0.00179 0.00034 -0.00030
Ti3 0.00088 0.00213 -0.00169
Ti4 0.00075 -0.00056 0.00537
Ti5 0.00839 0.01914 0.00587
Ti6 0.01282 -0.00984 -0.00901
Ti7 0.00289 0.00116 -0.00348
Ti8 0.00055 0.00069 -0.00308
V1 0.00198 -0.00050 -0.00150
V2 -0.00325 0.00195 0.00222
Nb1 -0.00224 -0.00469 0.00385
Nb2 -0.01577 0.00353 0.00160
Ta1 0.00071 0.00826 -0.00500
Ta2 0.09508 0.03543 0.25646
```

The force constants are Φ(iα, jβ) = −ΔF(jβ)/Δu(iα), with the forces at rest taken off. In the first cell the force on P1 changes by -0.16715 eV/Å along its shift, so its spring that way is 0.16715/0.015 = 11.143 eV/Å² from this one sense. The two senses are averaged, and symmetry supplies the other atoms.

An exact Φ is symmetric, and each row sums to zero over the atoms, since moving the whole crystal costs nothing. The raw one is asymmetric by 0.0033 eV/Å² in root mean square and 0.041 at most, and its sums miss zero by up to 0.0011. Both faults were taken out. That repair, weighted by the masses and applied to a mode's eigenvector, measures the mode's noise, which is taken as no less than the root-mean-square asymmetry divided by the mode's mean mass, weighted by the squared displacements. For the lowest mode its size is 0.000222 eV/Å²/amu, which is worth 521.47 × √0.000222 = 7.8 cm⁻¹. A mode whose frequency is under its own noise can't be told from zero.

Each site's own block of Φ gives the springs that hold it when all other atoms stand still, and the frequencies at which it would rattle alone:

| Site | Atoms | Principal springs (eV/Å²) | Lone frequencies (cm⁻¹) |
| --- | --- | --- | --- |
| P1 | 1 | 11.14 12.60 13.70 | 313 333 347 |
| P2 | 1 | 10.99 12.80 13.89 | 311 335 349 |
| S1 | 1 | 5.27 5.95 19.30 | 211 225 405 |
| S2 | 1 | 4.01 5.47 20.49 | 184 215 417 |
| S3 | 1 | 7.34 10.89 12.35 | 250 304 324 |
| S4 | 1 | 6.15 11.24 12.10 | 228 309 320 |
| S5 | 1 | 5.10 5.69 19.07 | 208 220 402 |
| S6 | 1 | 3.81 5.77 19.49 | 180 221 407 |
| S7 | 1 | 7.04 7.77 10.64 | 244 257 300 |
| S8 | 1 | 5.14 6.26 13.38 | 209 230 337 |
| S9 | 1 | 5.10 6.11 19.44 | 208 228 406 |
| S10 | 1 | 4.35 4.63 19.25 | 192 198 404 |
| S11 | 1 | 7.20 12.13 12.48 | 247 321 325 |
| S12 | 1 | 6.63 9.93 12.27 | 237 290 323 |
| S13 | 1 | 4.79 5.77 18.96 | 202 221 401 |
| S14 | 1 | 4.37 4.58 18.49 | 192 197 396 |
| S15 | 1 | 5.82 7.74 10.57 | 222 256 299 |
| S16 | 1 | 6.20 7.88 12.31 | 229 259 323 |
| S17 | 1 | 5.09 6.09 19.32 | 208 227 405 |
| S18 | 1 | 4.01 5.51 20.36 | 184 216 416 |
| S19 | 1 | 7.19 11.97 12.49 | 247 319 326 |
| S20 | 1 | 6.12 11.16 12.13 | 228 308 321 |
| S21 | 1 | 4.78 5.76 18.92 | 201 221 401 |
| S22 | 1 | 3.74 5.83 19.24 | 178 222 404 |
| S23 | 1 | 7.38 8.25 9.95 | 250 265 290 |
| S24 | 1 | 6.01 7.85 12.31 | 226 258 323 |
| S25 | 1 | 5.17 5.89 19.23 | 209 224 404 |
| S26 | 1 | 5.05 5.66 18.99 | 207 219 401 |
| S27 | 1 | 7.22 10.67 12.45 | 248 301 325 |
| S28 | 1 | 7.07 11.16 11.65 | 245 308 314 |
| S29 | 1 | 5.02 5.86 19.08 | 206 223 402 |
| S30 | 1 | 5.82 6.09 18.33 | 222 227 394 |
| S31 | 1 | 5.08 8.43 10.51 | 207 267 299 |
| S32 | 1 | 5.06 6.15 13.50 | 207 228 338 |
| Cl1 | 1 | 3.19 5.74 6.23 | 156 210 219 |
| Cl2 | 1 | 2.74 4.37 6.38 | 145 183 221 |
| Cl3 | 1 | 3.02 5.37 5.92 | 152 203 213 |
| Cl4 | 1 | 2.79 4.36 6.23 | 146 183 219 |
| Cl5 | 1 | 3.15 5.62 6.03 | 155 208 215 |
| Cl6 | 1 | 2.73 4.77 5.93 | 145 191 213 |
| Cl7 | 1 | 2.95 5.30 5.55 | 150 202 206 |
| Cl8 | 1 | 2.67 4.45 6.41 | 143 185 222 |
| Ti1 | 1 | 4.67 10.86 13.49 | 163 248 277 |
| Ti2 | 1 | 8.67 10.99 13.01 | 222 250 272 |
| Ti3 | 1 | 9.71 11.13 12.58 | 235 251 267 |
| Ti4 | 1 | 9.01 11.11 12.37 | 226 251 265 |
| Ti5 | 1 | 4.60 10.89 13.50 | 162 249 277 |
| Ti6 | 1 | 8.97 10.93 12.25 | 226 249 264 |
| Ti7 | 1 | 8.70 11.02 12.97 | 222 250 271 |
| Ti8 | 1 | 9.00 10.81 12.97 | 226 248 271 |
| V1 | 1 | 7.01 7.53 9.23 | 194 201 222 |
| V2 | 1 | 7.06 7.38 9.88 | 194 199 230 |
| Nb1 | 1 | 15.47 17.59 18.71 | 213 227 234 |
| Nb2 | 1 | 15.56 17.64 18.82 | 213 227 235 |
| Ta1 | 1 | 17.59 17.69 18.30 | 163 163 166 |
| Ta2 | 1 | 17.63 18.18 18.22 | 163 165 165 |

### The modes

Dividing Φ by the square roots of the two masses gives the dynamical matrix, whose eigenvalues are the squared frequencies. Three are the crystal's rigid translations, which leaves 165 optical modes. The matrix was first split by the point group's representations, so that each mode has a label however close two frequencies lie. By symmetry the optical modes are 165A, allowed in both Raman and infrared spectra.

For the highest mode the eigenvalue is 1.1226 eV/Å²/amu, and 521.47 × √1.1226 = 552.5 cm⁻¹. These are transverse frequencies, without the field of a long polar wave. The number of atoms that take part is the inverse of the sum of the squares of their shares of the kinetic energy.

| Mode | cm⁻¹ | THz | Symmetry | Allowed in | Atoms taking part | Kinetic energy and motion |
| --- | --- | --- | --- | --- | --- | --- |
| 1 | 58.3 | 1.75 | A | Raman and infrared | 42.3 | S 54% |
| 2 | 64.5 | 1.93 | A | Raman and infrared | 36.7 | S 42%, Cl 15% |
| 3 | 65.1 | 1.95 | A | Raman and infrared | 14.6 | S 45%, Ta 33% |
| 4 | 67.2 | 2.02 | A | Raman and infrared | 10.8 | Ta 40%, S 35% |
| 5 | 70.6 | 2.12 | A | Raman and infrared | 18.3 | S 39%, Ti 36% |
| 6 | 74.3 | 2.23 | A | Raman and infrared | 24.1 | S 40%, Ti 18%, Ta 16% |
| 7 | 74.8 | 2.24 | A | Raman and infrared | 36.6 | S 41%, Cl 19% |
| 8 | 76.7 | 2.30 | A | Raman and infrared | 19.4 | S 38%, Ti 36% |
| 9 | 77.7 | 2.33 | A | Raman and infrared | 30.0 | S 42%, Ti 19%, Cl 16% |
| 10 | 82.7 | 2.48 | A | Raman and infrared | 30.1 | S 32%, Cl 25%, Ti 23% |
| 11 | 84.2 | 2.52 | A | Raman and infrared | 33.5 | S 46%, Cl 17% |
| 12 | 92.2 | 2.76 | A | Raman and infrared | 23.7 | S 49%, Ti 19% |
| 13 | 93.2 | 2.79 | A | Raman and infrared | 29.4 | S 43% |
| 14 | 94.1 | 2.82 | A | Raman and infrared | 27.7 | S 45%, Ti 18%, Cl 17% |
| 15 | 97.4 | 2.92 | A | Raman and infrared | 24.0 | S 33%, Ti 33%, Cl 18% |
| 16 | 100.6 | 3.02 | A | Raman and infrared | 31.6 | S 50%, Cl 27% |
| 17 | 102.8 | 3.08 | A | Raman and infrared | 28.4 | S 41%, Cl 22% |
| 18 | 105.9 | 3.17 | A | Raman and infrared | 16.4 | Ti 36%, S 33%, Cl 15% |
| 19 | 107.9 | 3.24 | A | Raman and infrared | 31.4 | S 53%, Cl 20% |
| 20 | 108.3 | 3.25 | A | Raman and infrared | 30.1 | S 54%, Cl 20% |
| 21 | 109.4 | 3.28 | A | Raman and infrared | 32.4 | S 41%, Cl 25%, Ti 18% |
| 22 | 112.1 | 3.36 | A | Raman and infrared | 33.5 | S 47%, Ti 20% |
| 23 | 113.1 | 3.39 | A | Raman and infrared | 29.9 | S 47%, Ti 17% |
| 24 | 116.5 | 3.49 | A | Raman and infrared | 19.8 | S 37%, Ta 21% |
| 25 | 117.0 | 3.51 | A | Raman and infrared | 24.2 | S 44%, Ti 24%, Cl 18% |
| 26 | 118.4 | 3.55 | A | Raman and infrared | 34.8 | S 47%, Ti 26% |
| 27 | 120.5 | 3.61 | A | Raman and infrared | 24.2 | S 46%, Ti 16%, Ta 15% |
| 28 | 122.1 | 3.66 | A | Raman and infrared | 22.7 | S 45%, Cl 32% |
| 29 | 124.2 | 3.72 | A | Raman and infrared | 25.0 | Cl 33%, S 28%, Ti 16% |
| 30 | 125.8 | 3.77 | A | Raman and infrared | 16.7 | S 35%, Ta 22%, Cl 19% |
| 31 | 126.0 | 3.78 | A | Raman and infrared | 12.9 | S 46%, Ta 25% |
| 32 | 128.7 | 3.86 | A | Raman and infrared | 14.8 | S 60%, Cl 25% |
| 33 | 132.2 | 3.96 | A | Raman and infrared | 23.6 | S 64% |
| 34 | 133.4 | 4.00 | A | Raman and infrared | 21.2 | S 57% |
| 35 | 136.5 | 4.09 | A | Raman and infrared | 18.6 | S 63% |
| 36 | 138.2 | 4.14 | A | Raman and infrared | 23.6 | Cl 35%, S 34% |
| 37 | 141.3 | 4.24 | A | Raman and infrared | 18.1 | S 40%, Cl 30%, Ti 16% |
| 38 | 141.7 | 4.25 | A | Raman and infrared | 29.1 | S 47%, Cl 25%, Ti 19% |
| 39 | 143.3 | 4.30 | A | Raman and infrared | 21.7 | S 52%, Ti 18%, Cl 16% |
| 40 | 143.6 | 4.31 | A | Raman and infrared | 21.2 | S 43%, Cl 21% |
| 41 | 148.0 | 4.44 | A | Raman and infrared | 14.7 | S 55% |
| 42 | 149.4 | 4.48 | A | Raman and infrared | 18.5 | Cl 47%, S 27%, Ti 18% |
| 43 | 150.6 | 4.52 | A | Raman and infrared | 22.2 | Cl 37%, S 30%, Ti 20% |
| 44 | 151.2 | 4.53 | A | Raman and infrared | 16.4 | Cl 56%, S 22% |
| 45 | 154.3 | 4.63 | A | Raman and infrared | 5.5 | Cl 71%, S 17% |
| 46 | 157.4 | 4.72 | A | Raman and infrared | 26.2 | S 45%, Ti 17%, Cl 16% |
| 47 | 159.6 | 4.79 | A | Raman and infrared | 23.5 | S 45%, Cl 22% |
| 48 | 163.5 | 4.90 | A | Raman and infrared | 19.5 | Cl 44%, S 28% |
| 49 | 164.2 | 4.92 | A | Raman and infrared | 12.4 | Cl 61%, S 22% |
| 50 | 165.6 | 4.97 | A | Raman and infrared | 37.4 | S 42%, Cl 22%, Ti 20% |
| 51 | 166.2 | 4.98 | A | Raman and infrared | 31.8 | S 41%, Cl 30% |
| 52 | 167.6 | 5.03 | A | Raman and infrared | 26.2 | S 38%, Cl 33% |
| 53 | 169.0 | 5.07 | A | Raman and infrared | 21.2 | Cl 51%, S 29% |
| 54 | 170.3 | 5.11 | A | Raman and infrared | 27.5 | S 55% |
| 55 | 170.6 | 5.11 | A | Raman and infrared | 12.3 | S 84% |
| 56 | 172.4 | 5.17 | A | Raman and infrared | 24.5 | S 44%, Cl 24%, Ti 16% |
| 57 | 173.7 | 5.21 | A | Raman and infrared | 28.0 | S 51%, Ti 26%, Cl 18% |
| 58 | 183.1 | 5.49 | A | Raman and infrared | 28.1 | S 37%, Cl 31% |
| 59 | 186.6 | 5.59 | A | Raman and infrared | 24.9 | S 62%, Cl 17% |
| 60 | 188.6 | 5.65 | A | Raman and infrared | 23.5 | S 58%, Cl 20% |
| 61 | 189.4 | 5.68 | A | Raman and infrared | 33.6 | S 70% |
| 62 | 191.0 | 5.73 | A | Raman and infrared | 22.8 | S 54%, Cl 25% |
| 63 | 193.2 | 5.79 | A | Raman and infrared | 17.3 | S 82% |
| 64 | 195.7 | 5.87 | A | Raman and infrared | 12.8 | S 78% |
| 65 | 198.3 | 5.94 | A | Raman and infrared | 20.9 | Cl 40%, S 35% |
| 66 | 200.4 | 6.01 | A | Raman and infrared | 17.1 | S 60% |
| 67 | 202.2 | 6.06 | A | Raman and infrared | 10.0 | Cl 55%, S 32% |
| 68 | 205.5 | 6.16 | A | Raman and infrared | 15.8 | S 83% |
| 69 | 206.6 | 6.19 | A | Raman and infrared | 14.6 | S 63%, Cl 22% |
| 70 | 207.7 | 6.23 | A | Raman and infrared | 20.7 | S 57%, Cl 25% |
| 71 | 212.3 | 6.36 | A | Raman and infrared | 19.2 | S 44%, Cl 41% |
| 72 | 213.9 | 6.41 | A | Raman and infrared | 13.8 | S 87% |
| 73 | 215.4 | 6.46 | A | Raman and infrared | 14.1 | S 47%, Cl 44% |
| 74 | 216.3 | 6.48 | A | Raman and infrared | 24.0 | S 49%, Cl 40% |
| 75 | 219.2 | 6.57 | A | Raman and infrared | 22.3 | S 47%, Cl 23% |
| 76 | 222.3 | 6.67 | A | Raman and infrared | 23.9 | S 65%, Cl 23% |
| 77 | 223.6 | 6.70 | A | Raman and infrared | 18.5 | S 51%, Cl 36% |
| 78 | 226.2 | 6.78 | A | Raman and infrared | 19.4 | S 70%, Cl 20% |
| 79 | 228.3 | 6.84 | A | Raman and infrared | 18.4 | S 71% |
| 80 | 230.9 | 6.92 | A | Raman and infrared | 25.8 | S 59%, Cl 25% |
| 81 | 233.4 | 7.00 | A | Raman and infrared | 28.1 | S 69%, Cl 16% |
| 82 | 235.3 | 7.05 | A | Raman and infrared | 28.7 | S 72% |
| 83 | 236.5 | 7.09 | A | Raman and infrared | 23.0 | S 66%, Cl 16% |
| 84 | 237.0 | 7.10 | A | Raman and infrared | 21.2 | S 56%, Cl 26% |
| 85 | 237.4 | 7.12 | A | Raman and infrared | 23.0 | S 64%, Cl 22% |
| 86 | 238.6 | 7.15 | A | Raman and infrared | 20.8 | S 43%, Cl 36% |
| 87 | 239.6 | 7.18 | A | Raman and infrared | 18.8 | S 66% |
| 88 | 239.8 | 7.19 | A | Raman and infrared | 28.8 | S 58%, Cl 22% |
| 89 | 240.3 | 7.20 | A | Raman and infrared | 22.5 | S 59%, V 18% |
| 90 | 242.4 | 7.27 | A | Raman and infrared | 26.6 | S 71% |
| 91 | 245.5 | 7.36 | A | Raman and infrared | 26.1 | S 70% |
| 92 | 247.7 | 7.42 | A | Raman and infrared | 26.3 | S 69% |
| 93 | 248.6 | 7.45 | A | Raman and infrared | 17.8 | S 66% |
| 94 | 248.8 | 7.46 | A | Raman and infrared | 10.7 | S 76% |
| 95 | 250.2 | 7.50 | A | Raman and infrared | 30.0 | S 69% |
| 96 | 251.3 | 7.54 | A | Raman and infrared | 31.0 | S 67% |
| 97 | 252.7 | 7.58 | A | Raman and infrared | 24.0 | S 69% |
| 98 | 253.9 | 7.61 | A | Raman and infrared | 22.6 | S 77% |
| 99 | 256.0 | 7.67 | A | Raman and infrared | 31.5 | S 69% |
| 100 | 257.7 | 7.73 | A | Raman and infrared | 28.4 | S 74% |
| 101 | 259.1 | 7.77 | A | Raman and infrared | 20.7 | S 70% |
| 102 | 260.3 | 7.80 | A | Raman and infrared | 22.1 | S 70% |
| 103 | 261.4 | 7.84 | A | Raman and infrared | 31.5 | S 73% |
| 104 | 264.7 | 7.94 | A | Raman and infrared | 22.4 | S 72% |
| 105 | 266.3 | 7.98 | A | Raman and infrared | 23.9 | S 54%, Ti 24% |
| 106 | 268.4 | 8.05 | A | Raman and infrared | 18.0 | S 61%, V 16% |
| 107 | 269.2 | 8.07 | A | Raman and infrared | 28.8 | S 55%, Ti 20% |
| 108 | 270.3 | 8.10 | A | Raman and infrared | 26.7 | S 70% |
| 109 | 270.6 | 8.11 | A | Raman and infrared | 31.3 | S 63% |
| 110 | 272.7 | 8.18 | A | Raman and infrared | 24.3 | S 75% |
| 111 | 273.8 | 8.21 | A | Raman and infrared | 24.2 | S 51%, Ti 27% |
| 112 | 274.6 | 8.23 | A | Raman and infrared | 28.4 | S 71%, Ti 19% |
| 113 | 276.9 | 8.30 | A | Raman and infrared | 21.5 | S 59%, Cl 17% |
| 114 | 278.4 | 8.35 | A | Raman and infrared | 19.3 | S 72% |
| 115 | 280.6 | 8.41 | A | Raman and infrared | 10.6 | S 75% |
| 116 | 283.5 | 8.50 | A | Raman and infrared | 19.7 | S 33%, Ti 32%, Cl 22% |
| 117 | 284.0 | 8.51 | A | Raman and infrared | 14.5 | S 37%, Cl 32%, Ti 23% |
| 118 | 287.4 | 8.62 | A | Raman and infrared | 18.8 | S 65%, Ti 19% |
| 119 | 289.2 | 8.67 | A | Raman and infrared | 24.0 | S 57%, Ti 27% |
| 120 | 291.5 | 8.74 | A | Raman and infrared | 19.0 | S 46%, Ti 37% |
| 121 | 295.0 | 8.84 | A | Raman and infrared | 8.5 | S 49%, Ti 40% |
| 122 | 297.2 | 8.91 | A | Raman and infrared | 13.0 | S 52%, Ti 44% |
| 123 | 300.9 | 9.02 | A | Raman and infrared | 14.0 | S 58%, Ti 29% |
| 124 | 302.8 | 9.08 | A | Raman and infrared | 24.7 | S 62%, Ti 15% |
| 125 | 305.2 | 9.15 | A | Raman and infrared | 17.1 | S 56%, Ti 30% |
| 126 | 306.9 | 9.20 | A | Raman and infrared | 18.2 | S 56%, Ti 34% |
| 127 | 307.0 | 9.20 | A | Raman and infrared | 14.8 | S 56%, Ti 33% |
| 128 | 307.7 | 9.23 | A | Raman and infrared | 15.1 | S 50%, Ti 40% |
| 129 | 312.1 | 9.36 | A | Raman and infrared | 23.4 | S 60%, Ti 17% |
| 130 | 315.9 | 9.47 | A | Raman and infrared | 15.3 | S 64%, Ti 29% |
| 131 | 318.2 | 9.54 | A | Raman and infrared | 14.2 | S 60%, Nb 19%, Ti 19% |
| 132 | 320.4 | 9.60 | A | Raman and infrared | 7.2 | S 81% |
| 133 | 325.3 | 9.75 | A | Raman and infrared | 11.6 | S 60%, Ti 33% |
| 134 | 326.8 | 9.80 | A | Raman and infrared | 10.9 | S 64%, Ti 29% |
| 135 | 328.6 | 9.85 | A | Raman and infrared | 11.2 | S 67%, Ti 24% |
| 136 | 329.6 | 9.88 | A | Raman and infrared | 17.2 | S 66%, Ti 27% |
| 137 | 330.5 | 9.91 | A | Raman and infrared | 11.6 | S 71% |
| 138 | 334.8 | 10.04 | A | Raman and infrared | 14.9 | S 64%, Ti 30% |
| 139 | 336.7 | 10.10 | A | Raman and infrared | 10.3 | S 68%, Ti 24% |
| 140 | 338.0 | 10.13 | A | Raman and infrared | 7.7 | S 80% |
| 141 | 338.3 | 10.14 | A | Raman and infrared | 13.7 | S 64%, Ti 29% |
| 142 | 341.0 | 10.22 | A | Raman and infrared | 9.1 | S 77% |
| 143 | 346.0 | 10.37 | A | Raman and infrared | 14.2 | S 71%, Ti 17% |
| 144 | 349.7 | 10.48 | A | Raman and infrared | 12.1 | S 73%, Ti 21% |
| 145 | 354.5 | 10.63 | A | Raman and infrared | 10.4 | S 73%, Ti 21% |
| 146 | 356.8 | 10.70 | A | Raman and infrared | 12.2 | S 79% |
| 147 | 358.6 | 10.75 | A | Raman and infrared | 10.0 | S 71%, Ti 22% |
| 148 | 361.8 | 10.85 | A | Raman and infrared | 7.0 | S 82% |
| 149 | 367.3 | 11.01 | A | Raman and infrared | 8.1 | S 78%, Ti 18% |
| 150 | 368.6 | 11.05 | A | Raman and infrared | 6.5 | S 58%, Ti 39% |
| 151 | 381.6 | 11.44 | A | Raman and infrared | 7.9 | S 49%, Ti 46% |
| 152 | 409.8 | 12.29 | A | Raman and infrared | 4.4 | P 50%, S 48%; stretches P–S |
| 153 | 411.1 | 12.32 | A | Raman and infrared | 4.2 | P 50%, S 48%; stretches P–S |
| 154 | 421.3 | 12.63 | A | Raman and infrared | 4.7 | P 50%, S 48%; stretches P–S |
| 155 | 430.5 | 12.91 | A | Raman and infrared | 4.7 | S 50%, P 47%; stretches P–S |
| 156 | 445.4 | 13.35 | A | Raman and infrared | 4.0 | P 50%, S 49%; stretches P–S |
| 157 | 455.5 | 13.66 | A | Raman and infrared | 4.0 | P 49%, S 49%; stretches P–S |
| 158 | 524.1 | 15.71 | A | Raman and infrared | 2.3 | S 97%; stretches S–S |
| 159 | 532.5 | 15.96 | A | Raman and infrared | 8.0 | S 99%; stretches S–S |
| 160 | 537.9 | 16.13 | A | Raman and infrared | 7.7 | S 98%; stretches S–S |
| 161 | 538.4 | 16.14 | A | Raman and infrared | 7.3 | S 99%; stretches S–S |
| 162 | 539.9 | 16.18 | A | Raman and infrared | 7.8 | S 98%; stretches S–S |
| 163 | 544.8 | 16.33 | A | Raman and infrared | 9.8 | S 99%; stretches S–S |
| 164 | 547.7 | 16.42 | A | Raman and infrared | 4.3 | S 98%; stretches S–S |
| 165 | 552.5 | 16.56 | A | Raman and infrared | 4.7 | S 98%; stretches S–S |

The eigenvectors of the lowest and highest modes follow, weighted by mass and of unit length, with one partner of any degenerate set:

| Atom | 58 cm⁻¹ (A) | 64 cm⁻¹ (A) | 65 cm⁻¹ (A) | 548 cm⁻¹ (A) | 553 cm⁻¹ (A) |
| --- | --- | --- | --- | --- | --- |
| P1 | -0.074 -0.089 -0.090 | -0.122 -0.091 -0.116 | 0.017 0.073 -0.054 | 0.005 0.003 0.000 | 0.002 0.002 -0.001 |
| P2 | -0.092 -0.098 -0.082 | 0.124 0.113 0.086 | -0.008 -0.068 0.065 | -0.004 -0.001 -0.003 | 0.000 -0.002 0.000 |
| S1 | -0.071 0.097 0.082 | -0.019 0.021 -0.069 | -0.120 0.053 0.086 | 0.101 -0.022 -0.022 | -0.071 0.016 0.015 |
| S2 | 0.083 -0.112 -0.101 | -0.021 -0.117 -0.126 | 0.002 0.052 -0.023 | 0.370 -0.066 -0.083 | 0.545 -0.094 -0.119 |
| S3 | 0.045 0.037 0.034 | -0.028 -0.068 -0.038 | -0.063 0.020 0.040 | 0.001 0.000 0.006 | 0.006 0.003 0.007 |
| S4 | -0.035 -0.038 -0.043 | -0.089 -0.062 -0.080 | 0.012 0.018 -0.008 | 0.003 0.000 0.001 | 0.003 0.006 0.012 |
| S5 | -0.095 0.061 0.047 | -0.026 0.032 -0.095 | -0.134 0.066 0.018 | -0.091 0.042 0.029 | 0.065 -0.030 -0.023 |
| S6 | 0.116 -0.059 -0.044 | 0.009 -0.076 -0.078 | -0.004 0.006 0.011 | -0.334 0.133 0.095 | -0.489 0.199 0.144 |
| S7 | 0.030 0.079 0.083 | -0.008 0.025 -0.003 | -0.095 0.083 0.076 | 0.000 0.005 -0.003 | -0.002 -0.003 -0.005 |
| S8 | -0.032 -0.103 -0.089 | -0.077 -0.098 -0.096 | -0.065 0.104 -0.047 | -0.002 -0.007 0.007 | 0.001 0.002 0.008 |
| S9 | -0.073 0.092 0.078 | 0.009 -0.096 0.033 | 0.116 -0.088 -0.053 | 0.111 -0.029 -0.020 | -0.076 0.019 0.015 |
| S10 | 0.093 -0.113 -0.107 | -0.009 -0.046 0.070 | -0.106 0.077 0.054 | -0.103 0.020 0.024 | 0.238 -0.052 -0.043 |
| S11 | 0.037 0.031 0.030 | -0.029 -0.072 -0.065 | 0.065 -0.031 -0.003 | 0.004 0.009 0.000 | 0.006 0.010 0.000 |
| S12 | -0.039 -0.030 -0.031 | -0.011 0.066 -0.070 | -0.123 0.012 0.022 | 0.000 0.001 -0.001 | 0.002 0.002 0.001 |
| S13 | -0.099 0.051 0.043 | 0.008 -0.101 0.046 | 0.139 -0.005 -0.071 | -0.098 0.039 0.041 | 0.068 -0.030 -0.029 |
| S14 | 0.131 -0.056 -0.052 | -0.011 -0.051 0.068 | -0.129 0.045 0.026 | 0.092 -0.042 -0.030 | -0.210 0.090 0.079 |
| S15 | 0.047 0.051 0.061 | 0.003 -0.051 0.066 | 0.036 -0.005 -0.017 | 0.000 0.001 -0.004 | -0.002 0.004 0.001 |
| S16 | -0.022 -0.104 -0.113 | -0.066 -0.101 -0.135 | 0.079 0.066 -0.074 | 0.000 0.009 -0.004 | 0.003 0.014 0.002 |
| S17 | -0.084 0.099 0.073 | 0.014 -0.032 0.083 | 0.118 -0.064 -0.110 | 0.033 -0.008 -0.007 | -0.085 0.019 0.020 |
| S18 | 0.080 -0.111 -0.107 | 0.021 0.136 0.101 | -0.004 -0.043 0.036 | -0.546 0.134 0.073 | 0.278 -0.066 -0.036 |
| S19 | 0.034 0.039 0.025 | 0.039 0.072 0.049 | 0.057 -0.025 -0.044 | -0.006 -0.002 -0.010 | 0.004 0.001 0.004 |
| S20 | -0.047 -0.042 -0.036 | 0.089 0.081 0.054 | -0.006 -0.024 0.008 | -0.003 -0.007 -0.001 | 0.001 0.011 0.004 |
| S21 | -0.107 0.050 0.061 | 0.020 -0.047 0.107 | 0.147 -0.061 -0.014 | -0.031 0.013 0.013 | 0.075 -0.038 -0.027 |
| S22 | 0.115 -0.049 -0.057 | -0.008 0.090 0.058 | -0.005 -0.008 -0.010 | 0.487 -0.171 -0.176 | -0.247 0.089 0.090 |
| S23 | 0.025 0.078 0.071 | 0.008 -0.046 0.032 | 0.089 -0.088 -0.080 | 0.001 0.000 0.006 | -0.001 -0.005 -0.003 |
| S24 | -0.032 -0.127 -0.097 | 0.080 0.127 0.092 | 0.065 -0.092 0.059 | -0.001 -0.001 -0.014 | 0.002 0.005 0.007 |
| S25 | -0.084 0.089 0.096 | -0.004 0.086 -0.014 | -0.126 0.082 0.047 | 0.025 -0.005 -0.006 | -0.083 0.021 0.015 |
| S26 | 0.090 -0.125 -0.112 | 0.009 0.070 -0.101 | 0.088 -0.077 -0.047 | -0.035 0.012 -0.003 | 0.113 -0.014 -0.016 |
| S27 | 0.035 0.041 0.037 | 0.017 0.061 0.065 | -0.072 0.031 0.003 | -0.005 -0.007 -0.001 | 0.005 0.004 0.002 |
| S28 | -0.040 -0.039 -0.040 | 0.011 -0.067 0.073 | 0.122 -0.006 -0.022 | 0.000 0.002 -0.004 | 0.003 0.007 0.005 |
| S29 | -0.104 0.073 0.053 | -0.002 0.095 -0.028 | -0.144 0.011 0.068 | -0.024 0.012 0.008 | 0.075 -0.031 -0.031 |
| S30 | 0.130 -0.066 -0.060 | 0.012 0.070 -0.094 | 0.112 -0.040 -0.017 | 0.030 -0.009 -0.018 | -0.093 0.047 0.037 |
| S31 | 0.046 0.055 0.061 | -0.006 0.041 -0.051 | -0.043 0.002 0.014 | 0.000 -0.003 0.002 | 0.000 0.000 0.002 |
| S32 | -0.041 -0.100 -0.099 | 0.063 0.099 0.103 | -0.082 -0.052 0.093 | 0.001 -0.009 0.003 | 0.001 0.005 0.004 |
| Cl1 | 0.068 0.055 0.052 | -0.025 -0.087 -0.064 | 0.000 -0.011 0.023 | -0.002 0.003 0.002 | -0.004 -0.001 0.000 |
| Cl2 | -0.049 -0.059 -0.053 | -0.051 0.100 -0.126 | -0.040 -0.085 -0.057 | 0.004 0.002 0.000 | -0.003 -0.001 0.000 |
| Cl3 | 0.088 0.066 0.078 | 0.035 -0.102 -0.048 | -0.007 -0.017 0.033 | 0.001 -0.002 -0.003 | 0.002 -0.002 -0.003 |
| Cl4 | -0.033 -0.053 -0.060 | -0.036 -0.076 0.115 | 0.046 0.098 0.055 | 0.005 0.000 0.002 | -0.005 0.000 -0.001 |
| Cl5 | 0.066 0.046 0.047 | 0.026 0.078 0.073 | -0.011 0.005 -0.031 | 0.004 -0.001 -0.001 | -0.003 -0.001 -0.001 |
| Cl6 | -0.042 -0.048 -0.060 | 0.048 -0.080 0.117 | 0.045 0.097 0.066 | -0.001 -0.001 0.000 | -0.006 -0.002 0.000 |
| Cl7 | 0.080 0.069 0.067 | -0.041 0.077 0.085 | -0.001 0.009 -0.039 | -0.002 0.002 0.002 | 0.001 0.000 0.000 |
| Cl8 | -0.046 -0.064 -0.050 | 0.039 0.086 -0.135 | -0.050 -0.091 -0.045 | -0.002 0.000 -0.002 | -0.005 0.000 -0.003 |
| Ti1 | -0.069 0.083 0.071 | -0.044 -0.112 -0.088 | -0.010 0.008 0.017 | -0.009 -0.009 -0.009 | 0.003 0.011 0.008 |
| Ti2 | 0.060 -0.078 -0.072 | -0.051 -0.085 -0.078 | -0.091 0.061 0.014 | -0.006 0.019 -0.029 | -0.033 -0.040 -0.046 |
| Ti3 | 0.097 0.054 0.076 | -0.008 -0.082 0.000 | -0.020 0.039 0.056 | 0.002 -0.004 0.006 | 0.004 -0.003 0.004 |
| Ti4 | 0.082 0.064 0.070 | -0.019 -0.058 -0.080 | 0.020 -0.063 -0.013 | 0.001 0.003 -0.005 | 0.003 0.003 -0.004 |
| Ti5 | -0.115 0.102 0.089 | 0.042 0.107 0.099 | -0.026 -0.002 -0.014 | 0.000 -0.004 -0.005 | 0.006 0.010 0.009 |
| Ti6 | 0.076 0.068 0.064 | 0.018 0.080 0.025 | 0.017 -0.044 -0.065 | -0.002 0.005 -0.005 | 0.002 0.000 0.001 |
| Ti7 | 0.053 -0.076 -0.076 | 0.037 0.094 0.081 | -0.101 0.005 0.043 | 0.024 0.046 0.010 | -0.025 -0.031 -0.036 |
| Ti8 | 0.087 0.064 0.071 | 0.006 0.032 0.093 | -0.036 0.060 0.014 | -0.002 -0.003 0.005 | 0.003 0.000 0.001 |
| V1 | -0.093 -0.069 -0.060 | -0.018 0.099 -0.127 | -0.158 -0.045 -0.014 | 0.000 0.000 0.000 | 0.000 0.001 0.001 |
| V2 | -0.083 -0.063 -0.067 | 0.013 -0.084 0.112 | 0.157 0.059 0.027 | 0.000 0.000 0.001 | 0.000 0.000 0.000 |
| Nb1 | 0.070 -0.120 -0.118 | -0.079 -0.163 -0.186 | 0.124 0.017 -0.046 | -0.015 -0.053 0.015 | -0.035 -0.085 -0.012 |
| Nb2 | 0.063 -0.131 -0.115 | 0.100 0.186 0.126 | 0.105 -0.088 -0.005 | 0.029 0.009 0.083 | -0.023 -0.024 -0.043 |
| Ta1 | -0.088 0.154 0.139 | -0.030 0.121 -0.089 | -0.343 0.157 0.154 | -0.004 -0.011 -0.001 | 0.006 0.008 0.008 |
| Ta2 | -0.097 0.130 0.112 | 0.031 -0.157 0.137 | 0.341 -0.158 -0.166 | -0.005 -0.004 -0.011 | 0.007 0.010 0.007 |

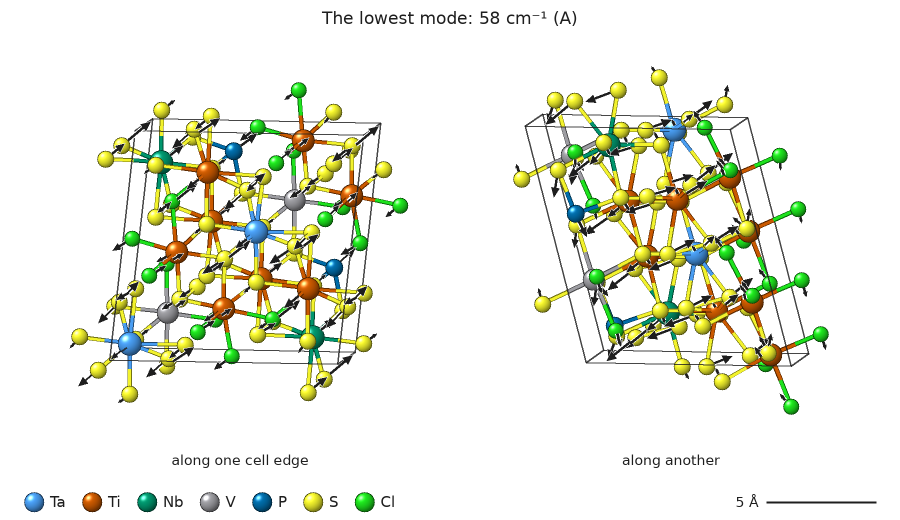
The lowest mode of ordering F1-1 (P1), at 58 cm⁻¹ (A). Its kinetic energy and motion: S 54%. The arrows give the atoms' displacements, much enlarged and seen along two edges of the cell. Those under 15% of the largest are left out.

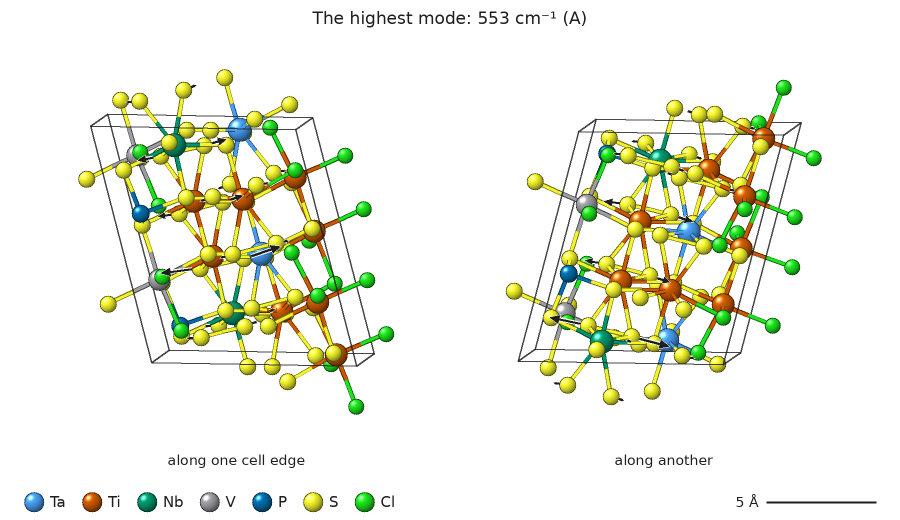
The highest mode of ordering F1-1 (P1), at 553 cm⁻¹ (A). Its kinetic energy and motion: S 98%; stretches S–S. The arrows give the atoms' displacements, much enlarged and seen along two edges of the cell. Those under 15% of the largest are left out.

### Convergence and error bars

To test the settings, a mode was frozen in, by 0.03 Å for the atom that moves most, in both senses. The table has its normal coordinate Q in Å √amu, and the returned forces projected on it, in eV/(Å √amu). The frequency is 521.47 times the root of (F₋ − F₊)/2Q.

| Mode | k-mesh | Cutoff (eV) | Q | F₊ | F₋ | cm⁻¹ |
| --- | --- | --- | --- | --- | --- | --- |
| 231 cm⁻¹ (A) | 4×4×4 | 500 | 0.62805 | -0.124442 | 0.122341 | 231.14 |
| 231 cm⁻¹ (A) | 6×5×5 | 500 | 0.62805 | -0.124426 | 0.122327 | 231.13 |
| 231 cm⁻¹ (A) | 4×4×4 | 650 | 0.62805 | -0.124440 | 0.122353 | 231.14 |
| 553 cm⁻¹ (A) | 4×4×4 | 500 | 0.30045 | -0.307019 | 0.371774 | 554.24 |
| 553 cm⁻¹ (A) | 6×5×5 | 500 | 0.30045 | -0.307022 | 0.371774 | 554.24 |
| 553 cm⁻¹ (A) | 4×4×4 | 650 | 0.30045 | -0.306724 | 0.371930 | 554.19 |

So the mode at 231 cm⁻¹ (A) moves by 0.01 for the finer mesh, 0.00 for the higher cutoff, 0.26 for freezing the mode in place of single atoms and 0.48 for the noise in the force constants, which add in quadrature to ±0.6 cm⁻¹.

So the mode at 553 cm⁻¹ (A) moves by 0.00 for the finer mesh, 0.06 for the higher cutoff, 1.73 for freezing the mode in place of single atoms and 0.04 for the noise in the force constants, which add in quadrature to ±1.8 cm⁻¹.

The error bars are numerical, and rounded up. They leave out the functional's own error, which is usually the larger, and all effects of temperature.

### Against the learned potential

The search for structures calculated the same modes in its learned interatomic potential, which is neither PET-MAD nor PET-OMat, and returned the frequencies in the last column.

| Place | DFT (cm⁻¹) | Potential (cm⁻¹) |
| --- | --- | --- |
| 1 | 58 | 63 |
| 2 | 64 | 72 |
| 3 | 65 | 75 |
| 4 | 67 | 77 |
| 5 | 71 | 82 |
| 6 | 74 | 82 |
| 7 | 75 | 82 |
| 8 | 77 | 84 |
| 9 | 78 | 88 |
| 10 | 83 | 92 |
| 11 | 84 | 94 |
| 12 | 92 | 101 |
| 13 | 93 | 105 |
| 14 | 94 | 105 |
| 15 | 97 | 106 |
| 16 | 101 | 107 |
| 17 | 103 | 109 |
| 18 | 106 | 111 |
| 19 | 108 | 117 |
| 20 | 108 | 119 |
| 21 | 109 | 120 |
| 22 | 112 | 122 |
| 23 | 113 | 123 |
| 24 | 116 | 125 |
| 25 | 117 | 127 |
| 26 | 118 | 131 |
| 27 | 121 | 135 |
| 28 | 122 | 135 |
| 29 | 124 | 136 |
| 30 | 126 | 139 |
| 31 | 126 | 140 |
| 32 | 129 | 142 |
| 33 | 132 | 143 |
| 34 | 133 | 143 |
| 35 | 137 | 147 |
| 36 | 138 | 147 |
| 37 | 141 | 151 |
| 38 | 142 | 153 |
| 39 | 143 | 157 |
| 40 | 144 | 159 |
| 41 | 148 | 161 |
| 42 | 149 | 163 |
| 43 | 151 | 166 |
| 44 | 151 | 166 |
| 45 | 154 | 168 |
| 46 | 157 | 171 |
| 47 | 160 | 172 |
| 48 | 164 | 178 |
| 49 | 164 | 179 |
| 50 | 166 | 181 |
| 51 | 166 | 183 |
| 52 | 168 | 187 |
| 53 | 169 | 188 |
| 54 | 170 | 188 |
| 55 | 171 | 190 |
| 56 | 172 | 191 |
| 57 | 174 | 191 |
| 58 | 183 | 193 |
| 59 | 187 | 197 |
| 60 | 189 | 205 |
| 61 | 189 | 207 |
| 62 | 191 | 211 |
| 63 | 193 | 216 |
| 64 | 196 | 218 |
| 65 | 198 | 219 |
| 66 | 200 | 221 |
| 67 | 202 | 223 |
| 68 | 205 | 223 |
| 69 | 207 | 225 |
| 70 | 208 | 228 |
| 71 | 212 | 232 |
| 72 | 214 | 235 |
| 73 | 215 | 236 |
| 74 | 216 | 242 |
| 75 | 219 | 243 |
| 76 | 222 | 243 |
| 77 | 224 | 244 |
| 78 | 226 | 246 |
| 79 | 228 | 248 |
| 80 | 231 | 250 |
| 81 | 233 | 252 |
| 82 | 235 | 254 |
| 83 | 237 | 254 |
| 84 | 237 | 254 |
| 85 | 237 | 257 |
| 86 | 239 | 258 |
| 87 | 240 | 261 |
| 88 | 240 | 262 |
| 89 | 240 | 264 |
| 90 | 242 | 265 |
| 91 | 246 | 267 |
| 92 | 248 | 268 |
| 93 | 249 | 268 |
| 94 | 249 | 270 |
| 95 | 250 | 271 |
| 96 | 251 | 275 |
| 97 | 253 | 276 |
| 98 | 254 | 276 |
| 99 | 256 | 279 |
| 100 | 258 | 281 |
| 101 | 259 | 282 |
| 102 | 260 | 282 |
| 103 | 261 | 284 |
| 104 | 265 | 286 |
| 105 | 266 | 289 |
| 106 | 268 | 291 |
| 107 | 269 | 295 |
| 108 | 270 | 295 |
| 109 | 271 | 297 |
| 110 | 273 | 298 |
| 111 | 274 | 304 |
| 112 | 275 | 305 |
| 113 | 277 | 307 |
| 114 | 278 | 311 |
| 115 | 281 | 312 |
| 116 | 284 | 313 |
| 117 | 284 | 317 |
| 118 | 287 | 319 |
| 119 | 289 | 319 |
| 120 | 292 | 321 |
| 121 | 295 | 324 |
| 122 | 297 | 325 |
| 123 | 301 | 327 |
| 124 | 303 | 328 |
| 125 | 305 | 330 |
| 126 | 307 | 332 |
| 127 | 307 | 333 |
| 128 | 308 | 334 |
| 129 | 312 | 334 |
| 130 | 316 | 337 |
| 131 | 318 | 343 |
| 132 | 320 | 344 |
| 133 | 325 | 345 |
| 134 | 327 | 347 |
| 135 | 329 | 348 |
| 136 | 330 | 355 |
| 137 | 330 | 358 |
| 138 | 335 | 359 |
| 139 | 337 | 360 |
| 140 | 338 | 362 |
| 141 | 338 | 367 |
| 142 | 341 | 371 |
| 143 | 346 | 373 |
| 144 | 350 | 374 |
| 145 | 355 | 376 |
| 146 | 357 | 381 |
| 147 | 359 | 385 |
| 148 | 362 | 390 |
| 149 | 367 | 398 |
| 150 | 369 | 415 |
| 151 | 382 | 424 |
| 152 | 410 | 424 |
| 153 | 411 | 432 |
| 154 | 421 | 447 |
| 155 | 431 | 456 |
| 156 | 445 | 466 |
| 157 | 456 | 474 |
| 158 | 524 | 551 |
| 159 | 532 | 552 |
| 160 | 538 | 555 |
| 161 | 538 | 557 |
| 162 | 540 | 559 |
| 163 | 545 | 562 |
| 164 | 548 | 569 |
| 165 | 553 | 572 |

Paired in order of frequency, the learned potential's 165 optical modes differ from DFT's by 21 cm⁻¹ in root mean square, and by 46 at most. Above 100 cm⁻¹ the potential is 8.7% higher at the median. Its lowest is 63 cm⁻¹ and its highest 572. Each method is on its own relaxed cell.

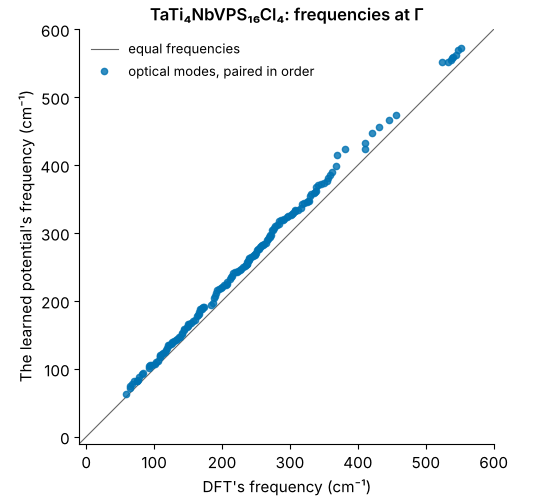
The optical frequencies at Γ of ordering F1-1 (P1), in the learned potential against DFT, paired in order of frequency and not by symmetry. An imaginary frequency is drawn as negative.

```
Our DFT code, r²SCAN+rVV10+U with spin, the search for a lower electronic state: 56 atoms (P1 at rest), 2×2×2 k-points, 500 eV, 140 s on one NVIDIA GB200 GPU
Our DFT code, r²SCAN+rVV10+U with spin, a relaxation of the cell and the atoms: 56 atoms (P1 at rest), 4×4×4 k-points, 500 eV, 70.5 min on one NVIDIA GB200 GPU
Our DFT code, r²SCAN+rVV10+U with spin, the forces and stress at rest: 56 atoms (P1 at rest), 4×4×4 k-points, 500 eV, 58 s on one NVIDIA GB200 GPU
Our DFT code, r²SCAN+rVV10+U with spin, the forces of a displaced cell: 56 atoms (P1 at rest), 4×4×4 k-points, 500 eV, 56 s (median of 336 runs) on one NVIDIA GB200 GPU
Our DFT code, r²SCAN+rVV10+U with spin, the forces of a frozen mode: 56 atoms (P1 at rest), 4×4×4 k-points, 500 eV, 79 s (median of 4 runs) on one NVIDIA GB200 GPU
Our DFT code, r²SCAN+rVV10+U with spin, the forces of a frozen mode: 56 atoms (P1 at rest), 6×5×5 k-points, 500 eV, 161 s (median of 4 runs) on one NVIDIA GB200 GPU
Our DFT code, r²SCAN+rVV10+U with spin, the forces of a frozen mode: 56 atoms (P1 at rest), 4×4×4 k-points, 650 eV, 114 s (median of 4 runs) on one NVIDIA GB200 GPU
```

### Limits

Only Γ was calculated, so these modes say nothing of distortions that enlarge the cell. They are harmonic, at 0 K.

## Permittivity and Born charges: polymorph F1 of TaTi4NbVPS16Cl4

Polymorph F1 of TaTi4NbVPS16Cl4 has several orderings, and each that is calculated stands for those nearest to it. At 300 K, ordering F1-1 (P1) stands for 92% of the polymorph. Orderings that stand for the other 8% weren't taken further.

### The electrons' response

A steady field polarises the electrons while the nuclei stay where they are. Density-functional perturbation theory gives that response, local fields included, here in HSE06 in our DFT code, starting from a mesh of 3×3×3 k-points. The cell is the one that was relaxed for the vibrations, in r²SCAN+rVV10 with a Hubbard U of 4.44 eV on Ti and 4.55 eV on V, and the axes are its Cartesian ones. The gap in this run is 0.51 eV.

It printed the following, with the sites numbered from 0 in the order P1, P2, S1, S2, S3, S4, S5, S6, S7, S8, S9, S10, S11, S12, S13, S14, S15, S16, S17, S18, S19, S20, S21, S22, S23, S24, S25, S26, S27, S28, S29, S30, S31, S32, Cl1, Cl2, Cl3, Cl4, Cl5, Cl6, Cl7, Cl8, Ti1, Ti2, Ti3, Ti4, Ti5, Ti6, Ti7, Ti8, V1, V2, Nb1, Nb2, Ta1, Ta2.

```
  ε∞ (high-frequency dielectric tensor):
        5.920791    -0.371122    -0.291038
       -0.371130     7.012346    -1.281621
       -0.291068    -1.281599     7.505707
  Born effective charges Z* (e; rows j = field, columns β = displacement):
    site 0:
         1.10909   -0.46091   -0.55159
        -0.07725    2.40595   -0.37114
        -0.34681   -0.38207    2.54623
    site 1:
         1.03977   -0.53659   -0.27559
        -0.29153    2.43446   -0.46307
         0.02332   -0.44050    2.52503
    site 2:
         0.02549   -0.34683   -0.12275
        -0.31757   -0.55603    0.82896
        -0.49570    0.55216   -0.89008
    site 3:
        -0.12990   -0.07557    0.03491
        -0.07103   -0.81133    0.87443
        -0.29386    0.82771   -1.00767
    site 4:
        -1.50937    0.33984   -0.06783
         0.30534   -1.42516    0.31327
        -0.00715    0.61746   -1.78771
    site 5:
        -1.21975    0.29813    0.28551
         0.05822   -1.54114    0.65660
         0.20572    0.60605   -1.94488
    site 6:
        -0.10299    0.00332   -0.16688
         0.17824   -0.97230    0.55824
         0.19842    0.10954   -1.21526
    site 7:
         0.54897   -0.02184   -0.09653
        -0.06915   -0.88423    0.58766
         0.14706    0.37008   -1.10797
    site 8:
        -1.46459    0.41670    0.12888
         0.17969   -1.57874   -0.04156
        -0.05035   -0.01570   -1.89041
    site 9:
        -0.85725    0.20247    0.42243
         0.14527   -1.68344    0.11406
         0.25611    0.72446   -1.01165
    site 10:
        -0.08198   -0.11970   -0.33855
        -0.46444   -0.63484    0.62620
        -0.25261    0.85428   -0.81334
    site 11:
         0.10458    0.02275    0.03858
        -0.21855   -0.60086    0.74713
        -0.18374    0.77107   -0.82115
    site 12:
        -1.48308   -0.01059    0.31907
         0.16469   -1.24364    0.37156
         0.27685    0.15376   -1.37839
    site 13:
        -1.04499   -0.09623   -0.08048
         0.16762   -1.62599    0.87700
         0.16378    0.87521   -1.84315
    site 14:
        -0.09598   -0.16860    0.07144
         0.20765   -0.90930    0.09353
         0.09003    0.57465   -0.96833
    site 15:
         0.38695   -0.17667   -0.15779
         0.10482   -0.89883    0.61494
         0.12244    0.57812   -1.09616
    site 16:
        -1.54562    0.34457    0.04726
         0.40953   -1.94847    0.04378
         0.05173   -0.16383   -2.25903
    site 17:
        -0.76089    0.50799    0.20680
         0.25066   -0.77099    0.43076
         0.06247   -0.04245   -1.61108
    site 18:
        -0.06571   -0.35526   -0.06933
        -0.29406   -0.57335    0.83207
        -0.45731    0.62604   -0.89080
    site 19:
        -0.15561    0.04881   -0.07721
        -0.29645   -0.75431    0.82934
        -0.00887    0.85960   -1.05466
    site 20:
        -1.48178    0.30262   -0.04406
         0.28877   -1.33614    0.14961
         0.13273    0.39876   -1.37150
    site 21:
        -1.17454    0.27638    0.20932
         0.21415   -1.68451    0.70332
         0.00355    0.68901   -1.70102
    site 22:
        -0.11529    0.04289   -0.17119
         0.12915   -0.89365    0.58229
         0.19422    0.10979   -1.02522
    site 23:
         0.58124   -0.13842   -0.03454
         0.10375   -0.92604    0.43583
        -0.10665    0.64051   -1.03057
    site 24:
        -1.57204    0.28338    0.23790
         0.02831   -1.64303    0.02315
         0.01144    0.06032   -1.68473
    site 25:
        -0.74963    0.28985    0.47311
         0.09235   -1.55573    0.09912
         0.23745    0.54770   -0.89285
    site 26:
         0.00202   -0.15976   -0.29256
        -0.53775   -0.67329    0.57686
        -0.23522    0.81878   -0.80626
    site 27:
         0.50769    0.04145    0.03621
        -0.03266   -0.75460    0.66977
        -0.05189    0.63671   -0.97761
    site 28:
        -1.50618   -0.07081    0.32609
         0.16880   -1.60558    0.51588
         0.26498    0.24377   -1.68492
    site 29:
        -0.94894   -0.14439   -0.12252
         0.10038   -1.84211    1.20841
         0.07466    1.22875   -2.21741
    site 30:
        -0.08876   -0.15574    0.03955
         0.21759   -1.08337    0.15353
         0.13980    0.56751   -1.11639
    site 31:
         0.46945   -0.24217   -0.16252
        -0.12866   -0.72613    0.70009
        -0.09537    0.73877   -0.98322
    site 32:
        -1.61560    0.22675    0.17803
         0.35419   -2.03913    0.12409
         0.26655    0.12195   -2.10614
    site 33:
        -0.87172    0.45853    0.12080
         0.26673   -0.94718    0.60328
         0.10122   -0.00605   -1.83538
    site 34:
        -1.12791    0.28501    0.15385
         0.07301   -1.40651    0.33484
         0.04295    0.26759   -1.66078
    site 35:
        -1.44488    0.47514    0.48842
         0.08312   -1.34873   -0.28828
         0.60437   -0.58040   -1.33784
    site 36:
        -1.02063    0.16862    0.04717
         0.13120   -1.73172    0.41322
        -0.16474    0.45627   -2.04667
    site 37:
        -1.53568    0.59727    0.42320
         0.60637   -1.33499   -0.56276
        -0.02989   -0.28646   -1.18923
    site 38:
        -1.15980    0.24483    0.17309
         0.14081   -1.53511    0.19474
         0.08393    0.25074   -1.61467
    site 39:
        -1.44468    0.45660    0.51756
         0.31742   -1.55154   -0.35061
         0.56658   -0.52841   -1.22548
    site 40:
        -1.12477    0.22001    0.08946
         0.11986   -1.76514    0.38763
         0.17557    0.35200   -2.06735
    site 41:
        -1.43750    0.56877    0.37491
         0.61317   -1.44199   -0.55525
        -0.02303   -0.28203   -1.22061
    site 42:
         1.90395   -0.05348    0.00450
        -0.17037    1.85615   -0.69148
        -0.14853   -0.81797    1.98683
    site 43:
         1.71805   -0.35204    0.14517
        -0.55955    3.43959   -1.89046
         0.26619   -1.99418    3.62670
    site 44:
         2.21881   -0.95474   -0.47890
        -0.55988    3.48339   -0.28477
        -0.04460   -0.28491    4.13565
    site 45:
         2.43018   -0.82074   -0.55247
        -0.86215    3.39361   -0.37601
         0.04869   -0.19066    4.12396
    site 46:
         1.87936    0.03421   -0.04405
        -0.15481    1.82016   -0.80620
        -0.11752   -0.69925    2.15480
    site 47:
         2.43047   -0.66829   -0.65959
        -0.16031    3.89111   -0.22541
        -0.80709   -0.45691    3.66553
    site 48:
         1.67104    0.08435   -0.32428
         0.17647    3.08294   -1.98495
        -0.59321   -1.82491    3.91941
    site 49:
         2.49919   -0.89037   -0.55746
        -0.87931    3.20823    0.00861
         0.01981   -0.04747    3.86975
    site 50:
         0.83020   -0.44358   -0.35748
        -0.20202    1.85509    0.21300
        -0.17340    0.20170    1.78443
    site 51:
         0.88438   -0.46832   -0.33727
        -0.14301    2.00963    0.06050
        -0.25194    0.16956    1.73167
    site 52:
         1.58748    0.11118   -0.43725
         0.39421    3.76741   -2.14678
        -0.48692   -1.98432    5.09339
    site 53:
         1.58744   -0.33823    0.18385
        -0.41115    4.23521   -2.09878
         0.47406   -2.26296    4.48212
    site 54:
         2.14951    0.49137    0.43857
         0.07183    4.27833   -2.26617
         0.01619   -2.07591    4.97040
    site 55:
         2.37273    0.42609    0.36502
         0.03831    4.07789   -2.15362
         0.10355   -2.23299    4.77164
  Z* charge neutrality: 1.721e-4 e pre-enforcement
```

The principal values of the electronic permittivity ε∞ are 5.466, 6.409 and 8.564, with a mean of 6.813. Their square roots, 2.338, 2.532 and 2.926, are the refractive indices well below the gap and above the vibrations.

The log of the vibrations tells of the spins and the U.

With spin, this code has no perturbation theory for an electric field in r²SCAN, so that is in the hybrid HSE06, without a U, on the same structure and in the same spin order.

### Born charges

A Born charge Z*(αβ) is the dipole along α that appears for each Å that the atom moves along β, which is also the force along β in a field along α. The charges have to sum to zero over the cell. Our DFT code's raw ones missed that by 0.00017 e, which it took off itself. The printed tensors come to the following in e, for one atom of each site:

| Site | Atoms | Mean | Principal values of the symmetric part |
| --- | --- | --- | --- |
| P1 | 1 | 2.020 | 0.89 2.29 2.88 |
| P2 | 1 | 2.000 | 0.89 2.16 2.95 |
| S1 | 1 | -0.474 | -1.43 -0.45 0.46 |
| S2 | 1 | -0.650 | -1.77 -0.24 0.06 |
| S3 | 1 | -1.574 | -2.18 -1.56 -0.98 |
| S4 | 1 | -1.569 | -2.41 -1.44 -0.85 |
| S5 | 1 | -0.764 | -1.45 -0.75 -0.09 |
| S6 | 1 | -0.481 | -1.49 -0.50 0.55 |
| S7 | 1 | -1.645 | -1.92 -1.80 -1.22 |
| S8 | 1 | -1.184 | -1.88 -1.22 -0.45 |
| S9 | 1 | -0.510 | -1.47 -0.45 0.39 |
| S10 | 1 | -0.439 | -1.48 -0.04 0.20 |
| S11 | 1 | -1.368 | -1.76 -1.42 -0.92 |
| S12 | 1 | -1.505 | -2.62 -1.06 -0.84 |
| S13 | 1 | -0.658 | -1.28 -0.61 -0.09 |
| S14 | 1 | -0.536 | -1.60 -0.39 0.39 |
| S15 | 1 | -1.918 | -2.30 -2.13 -1.32 |
| S16 | 1 | -1.048 | -1.66 -1.14 -0.34 |
| S17 | 1 | -0.510 | -1.48 -0.45 0.39 |
| S18 | 1 | -0.655 | -1.76 -0.23 0.03 |
| S19 | 1 | -1.396 | -1.77 -1.46 -0.95 |
| S20 | 1 | -1.520 | -2.40 -1.34 -0.82 |
| S21 | 1 | -0.678 | -1.31 -0.62 -0.10 |
| S22 | 1 | -0.458 | -1.52 -0.44 0.59 |
| S23 | 1 | -1.633 | -1.80 -1.71 -1.39 |
| S24 | 1 | -1.066 | -1.69 -1.15 -0.35 |
| S25 | 1 | -0.493 | -1.44 -0.45 0.42 |
| S26 | 1 | -0.408 | -1.53 -0.20 0.51 |
| S27 | 1 | -1.599 | -2.09 -1.59 -1.11 |
| S28 | 1 | -1.669 | -3.26 -0.96 -0.79 |
| S29 | 1 | -0.763 | -1.46 -0.75 -0.08 |
| S30 | 1 | -0.413 | -1.59 -0.20 0.55 |
| S31 | 1 | -1.920 | -2.20 -2.18 -1.38 |
| S32 | 1 | -1.218 | -1.93 -1.24 -0.48 |
| Cl1 | 1 | -1.398 | -1.86 -1.37 -0.96 |
| Cl2 | 1 | -1.377 | -2.23 -1.11 -0.79 |
| Cl3 | 1 | -1.600 | -2.37 -1.44 -0.99 |
| Cl4 | 1 | -1.353 | -2.22 -1.12 -0.71 |
| Cl5 | 1 | -1.437 | -1.80 -1.50 -1.00 |
| Cl6 | 1 | -1.407 | -2.32 -1.13 -0.76 |
| Cl7 | 1 | -1.652 | -2.32 -1.61 -1.03 |
| Cl8 | 1 | -1.367 | -2.21 -1.13 -0.76 |
| Ti1 | 1 | 1.916 | 1.14 1.93 2.68 |
| Ti2 | 1 | 2.928 | 1.43 1.82 5.53 |
| Ti3 | 1 | 3.279 | 1.81 3.79 4.24 |
| Ti4 | 1 | 3.316 | 1.88 3.84 4.22 |
| Ti5 | 1 | 1.951 | 1.20 1.89 2.76 |
| Ti6 | 1 | 3.329 | 1.95 3.89 4.15 |
| Ti7 | 1 | 2.891 | 1.40 1.77 5.50 |
| Ti8 | 1 | 3.192 | 1.87 3.71 3.99 |
| V1 | 1 | 1.490 | 0.70 1.61 2.16 |
| V2 | 1 | 1.542 | 0.74 1.71 2.17 |
| Nb1 | 1 | 3.483 | 1.53 2.27 6.65 |
| Nb2 | 1 | 3.435 | 1.53 2.18 6.59 |
| Ta1 | 1 | 3.799 | 1.90 2.68 6.82 |
| Ta2 | 1 | 3.741 | 1.95 2.63 6.65 |

The mean Born charges are +2.01 on P (nominally +5), -1.02 on S (nominally -2), -1.45 on Cl (nominally -1), +2.85 on Ti (nominally +4), +1.52 on V (nominally +5), +3.46 on Nb (nominally +5) and +3.77 on Ta (nominally +5). A Born charge differs from the ion's own charge because electrons shift along the bonds as their lengths change. The nominal charges are only those assumed for the formula, and needn't be the ions' own.

### The lattice's part

In a slow field the ions move too, along the modes that were calculated for the vibrations at Γ. A mode with the mass-weighted eigenvector e has the dipole p(α) = Σ Z*(αβ) e(β)/√m, summed over the atoms, and adds 4π(e²/4πε₀) p(α) p(β)/(V ω²) to the permittivity, where e²/4πε₀ = 14.400 eV Å.

For the mode that adds most, at 231 cm⁻¹ (A), |p|² is 0.69842 e²/amu, ω² is 0.19602 eV/Å²/amu and V is 1167.60 Å³. So it adds 4π × 14.400 × 0.69842/(1167.60 × 0.19602) = 0.552 to the trace, or 0.184 to the mean. All the real modes that carry a dipole follow.

| cm⁻¹ | Symmetry | Dipole p (e/√amu) | Δε xx | yy | zz | yz | xz | xy | Mean |
| --- | --- | --- | --- | --- | --- | --- | --- | --- | --- |
| 58.3 | A | -0.0077 -0.0238 0.0000 | 0.001 | 0.007 | 0.000 | 0.000 | 0.000 | 0.002 | 0.003 |
| 64.5 | A | 0.0087 -0.0050 -0.0090 | 0.001 | 0.000 | 0.001 | 0.000 | -0.001 | 0.000 | 0.001 |
| 65.1 | A | 0.0017 -0.0026 0.0012 | 0.000 | 0.000 | 0.000 | 0.000 | 0.000 | 0.000 | 0.000 |
| 67.2 | A | -0.0061 -0.0311 -0.0011 | 0.000 | 0.009 | 0.000 | 0.000 | 0.000 | 0.002 | 0.003 |
| 70.6 | A | 0.0008 -0.0143 0.0225 | 0.000 | 0.002 | 0.004 | -0.003 | 0.000 | 0.000 | 0.002 |
| 74.3 | A | -0.0181 0.0241 -0.0266 | 0.003 | 0.004 | 0.005 | -0.005 | 0.004 | -0.003 | 0.004 |
| 74.8 | A | 0.2586 -0.0251 -0.0292 | 0.504 | 0.005 | 0.006 | 0.006 | -0.057 | -0.049 | 0.172 |
| 76.7 | A | -0.0193 0.0090 0.0282 | 0.003 | 0.001 | 0.006 | 0.002 | -0.004 | -0.001 | 0.003 |
| 77.7 | A | 0.0727 -0.0111 -0.0314 | 0.037 | 0.001 | 0.007 | 0.002 | -0.016 | -0.006 | 0.015 |
| 82.7 | A | 0.0086 -0.0053 -0.0275 | 0.000 | 0.000 | 0.005 | 0.001 | -0.001 | 0.000 | 0.002 |
| 84.2 | A | -0.0051 -0.0121 0.0326 | 0.000 | 0.001 | 0.006 | -0.002 | -0.001 | 0.000 | 0.002 |
| 92.2 | A | 0.0008 0.0020 0.0027 | 0.000 | 0.000 | 0.000 | 0.000 | 0.000 | 0.000 | 0.000 |
| 93.2 | A | -0.0288 0.0200 0.0332 | 0.004 | 0.002 | 0.005 | 0.003 | -0.005 | -0.003 | 0.004 |
| 94.1 | A | -0.0103 -0.0266 0.0203 | 0.001 | 0.003 | 0.002 | -0.003 | -0.001 | 0.001 | 0.002 |
| 97.4 | A | 0.0440 -0.0855 -0.0724 | 0.009 | 0.032 | 0.023 | 0.028 | -0.014 | -0.017 | 0.021 |
| 100.6 | A | 0.0388 -0.0339 -0.0080 | 0.006 | 0.005 | 0.000 | 0.001 | -0.001 | -0.005 | 0.004 |
| 102.8 | A | -0.0202 0.0284 0.0189 | 0.002 | 0.003 | 0.001 | 0.002 | -0.002 | -0.002 | 0.002 |
| 105.9 | A | -0.2565 0.1151 0.1227 | 0.247 | 0.050 | 0.057 | 0.053 | -0.118 | -0.111 | 0.118 |
| 107.9 | A | 0.0739 -0.0133 -0.1139 | 0.020 | 0.001 | 0.047 | 0.005 | -0.030 | -0.004 | 0.022 |
| 108.3 | A | -0.1497 0.1228 0.0469 | 0.081 | 0.054 | 0.008 | 0.021 | -0.025 | -0.066 | 0.048 |
| 109.4 | A | 0.0999 -0.0770 0.0083 | 0.035 | 0.021 | 0.000 | -0.002 | 0.003 | -0.027 | 0.019 |
| 112.1 | A | 0.0015 -0.1179 0.1413 | 0.000 | 0.047 | 0.067 | -0.056 | 0.001 | -0.001 | 0.038 |
| 113.1 | A | 0.0496 0.0232 -0.0618 | 0.008 | 0.002 | 0.013 | -0.005 | -0.010 | 0.004 | 0.007 |
| 116.5 | A | -0.0445 0.0265 -0.0643 | 0.006 | 0.002 | 0.013 | -0.005 | 0.009 | -0.004 | 0.007 |
| 117.0 | A | 0.0067 -0.1548 0.1303 | 0.000 | 0.074 | 0.052 | -0.062 | 0.003 | -0.003 | 0.042 |
| 118.4 | A | 0.0003 0.1759 -0.2213 | 0.000 | 0.093 | 0.147 | -0.117 | 0.000 | 0.000 | 0.080 |
| 120.5 | A | -0.0500 0.0534 0.0008 | 0.007 | 0.008 | 0.000 | 0.000 | 0.000 | -0.008 | 0.005 |
| 122.1 | A | -0.0152 -0.0880 0.1230 | 0.001 | 0.022 | 0.043 | -0.031 | -0.005 | 0.004 | 0.022 |
| 124.2 | A | 0.0159 -0.0960 0.0580 | 0.001 | 0.025 | 0.009 | -0.015 | 0.003 | -0.004 | 0.012 |
| 125.8 | A | 0.0005 -0.0295 -0.0213 | 0.000 | 0.002 | 0.001 | 0.002 | 0.000 | 0.000 | 0.001 |
| 126.0 | A | -0.0225 -0.0233 0.0744 | 0.001 | 0.001 | 0.015 | -0.005 | -0.004 | 0.001 | 0.006 |
| 128.7 | A | 0.0119 -0.0309 0.0029 | 0.000 | 0.002 | 0.000 | 0.000 | 0.000 | -0.001 | 0.001 |
| 132.2 | A | -0.0070 -0.0928 -0.0710 | 0.000 | 0.021 | 0.012 | 0.016 | 0.001 | 0.002 | 0.011 |
| 133.4 | A | 0.0380 0.0162 0.0379 | 0.003 | 0.001 | 0.003 | 0.001 | 0.003 | 0.001 | 0.002 |
| 136.5 | A | 0.0520 -0.0361 -0.0508 | 0.006 | 0.003 | 0.006 | 0.004 | -0.006 | -0.004 | 0.005 |
| 138.2 | A | 0.0129 0.0382 -0.0932 | 0.000 | 0.003 | 0.019 | -0.008 | -0.003 | 0.001 | 0.008 |
| 141.3 | A | -0.1836 0.1182 0.0853 | 0.071 | 0.029 | 0.015 | 0.021 | -0.033 | -0.046 | 0.039 |
| 141.7 | A | 0.1182 -0.0181 -0.0687 | 0.029 | 0.001 | 0.010 | 0.003 | -0.017 | -0.004 | 0.013 |
| 143.3 | A | 0.0285 -0.1249 0.1784 | 0.002 | 0.032 | 0.065 | -0.046 | 0.010 | -0.007 | 0.033 |
| 143.6 | A | -0.0032 -0.2670 0.2832 | 0.000 | 0.146 | 0.164 | -0.154 | -0.002 | 0.002 | 0.103 |
| 148.0 | A | 0.0329 0.0162 -0.0437 | 0.002 | 0.001 | 0.004 | -0.001 | -0.003 | 0.001 | 0.002 |
| 149.4 | A | 0.0058 0.0677 -0.1218 | 0.000 | 0.009 | 0.028 | -0.016 | -0.001 | 0.001 | 0.012 |
| 150.6 | A | 0.0012 -0.1896 0.2240 | 0.000 | 0.067 | 0.093 | -0.079 | 0.001 | 0.000 | 0.053 |
| 151.2 | A | 0.0369 -0.0728 0.0011 | 0.003 | 0.010 | 0.000 | 0.000 | 0.000 | -0.005 | 0.004 |
| 154.3 | A | -0.1024 0.0913 0.0218 | 0.019 | 0.015 | 0.001 | 0.004 | -0.004 | -0.017 | 0.011 |
| 157.4 | A | -0.0373 -0.0448 0.0962 | 0.002 | 0.003 | 0.016 | -0.007 | -0.006 | 0.003 | 0.007 |
| 159.6 | A | 0.0065 -0.0697 0.0499 | 0.000 | 0.008 | 0.004 | -0.006 | 0.001 | -0.001 | 0.004 |
| 163.5 | A | 0.0760 -0.1461 -0.0492 | 0.009 | 0.034 | 0.004 | 0.011 | -0.006 | -0.018 | 0.016 |
| 164.2 | A | 0.1326 -0.1669 -0.2120 | 0.027 | 0.044 | 0.070 | 0.055 | -0.044 | -0.035 | 0.047 |
| 165.6 | A | 0.0387 -0.1261 0.1522 | 0.002 | 0.024 | 0.036 | -0.029 | 0.009 | -0.008 | 0.021 |
| 166.2 | A | 0.0741 -0.0106 -0.0334 | 0.008 | 0.000 | 0.002 | 0.001 | -0.004 | -0.001 | 0.003 |
| 167.6 | A | -0.0628 -0.0397 0.0370 | 0.006 | 0.002 | 0.002 | -0.002 | -0.003 | 0.004 | 0.003 |
| 169.0 | A | -0.0149 -0.0535 0.0775 | 0.000 | 0.004 | 0.009 | -0.006 | -0.002 | 0.001 | 0.004 |
| 170.3 | A | 0.0233 -0.0528 -0.0597 | 0.001 | 0.004 | 0.005 | 0.005 | -0.002 | -0.002 | 0.003 |
| 170.6 | A | -0.0036 -0.0499 0.0471 | 0.000 | 0.004 | 0.003 | -0.003 | 0.000 | 0.000 | 0.002 |
| 172.4 | A | -0.0051 -0.0924 0.1193 | 0.000 | 0.012 | 0.020 | -0.016 | -0.001 | 0.001 | 0.011 |
| 173.7 | A | -0.0082 -0.0411 0.0626 | 0.000 | 0.002 | 0.005 | -0.004 | -0.001 | 0.000 | 0.003 |
| 183.1 | A | -0.1303 0.1462 0.1182 | 0.021 | 0.027 | 0.018 | 0.022 | -0.019 | -0.024 | 0.022 |
| 186.6 | A | 0.0633 -0.0664 -0.0186 | 0.005 | 0.005 | 0.000 | 0.001 | -0.001 | -0.005 | 0.004 |
| 188.6 | A | -0.0972 -0.0246 -0.0048 | 0.011 | 0.001 | 0.000 | 0.000 | 0.001 | 0.003 | 0.004 |
| 189.4 | A | 0.0165 0.1238 -0.1864 | 0.000 | 0.018 | 0.041 | -0.027 | -0.004 | 0.002 | 0.020 |
| 191.0 | A | -0.0427 -0.1265 0.1232 | 0.002 | 0.018 | 0.018 | -0.018 | -0.006 | 0.006 | 0.013 |
| 193.2 | A | 0.0232 -0.2381 0.2716 | 0.001 | 0.064 | 0.083 | -0.073 | 0.007 | -0.006 | 0.049 |
| 195.7 | A | 0.0203 0.0984 -0.1212 | 0.000 | 0.011 | 0.016 | -0.013 | -0.003 | 0.002 | 0.009 |
| 198.3 | A | -0.0246 0.0069 -0.0906 | 0.001 | 0.000 | 0.009 | -0.001 | 0.002 | 0.000 | 0.003 |
| 200.4 | A | -0.1258 -0.0221 -0.0227 | 0.017 | 0.001 | 0.001 | 0.001 | 0.003 | 0.003 | 0.006 |
| 202.2 | A | 0.0601 0.0103 0.0434 | 0.004 | 0.000 | 0.002 | 0.000 | 0.003 | 0.001 | 0.002 |
| 205.5 | A | 0.0115 -0.3928 0.4677 | 0.000 | 0.154 | 0.218 | -0.183 | 0.005 | -0.004 | 0.124 |
| 206.6 | A | -0.1037 -0.0150 0.0737 | 0.011 | 0.000 | 0.005 | -0.001 | -0.008 | 0.002 | 0.005 |
| 207.7 | A | -0.0583 0.0346 0.0346 | 0.003 | 0.001 | 0.001 | 0.001 | -0.002 | -0.002 | 0.002 |
| 212.3 | A | -0.0918 0.0163 0.0303 | 0.008 | 0.000 | 0.001 | 0.000 | -0.003 | -0.001 | 0.003 |
| 213.9 | A | 0.0223 -0.1765 0.1556 | 0.000 | 0.029 | 0.022 | -0.025 | 0.003 | -0.004 | 0.017 |
| 215.4 | A | -0.0936 0.0847 -0.0361 | 0.008 | 0.007 | 0.001 | -0.003 | 0.003 | -0.007 | 0.005 |
| 216.3 | A | 0.0574 0.1198 0.0248 | 0.003 | 0.013 | 0.001 | 0.003 | 0.001 | 0.006 | 0.005 |
| 219.2 | A | -0.0029 0.0446 -0.0260 | 0.000 | 0.002 | 0.001 | -0.001 | 0.000 | 0.000 | 0.001 |
| 222.3 | A | -0.0144 0.1717 -0.3329 | 0.000 | 0.025 | 0.094 | -0.049 | 0.004 | -0.002 | 0.040 |
| 223.6 | A | -0.0119 -0.4409 0.2535 | 0.000 | 0.164 | 0.054 | -0.094 | -0.003 | 0.004 | 0.073 |
| 226.2 | A | -0.0352 0.1630 -0.2519 | 0.001 | 0.022 | 0.052 | -0.034 | 0.007 | -0.005 | 0.025 |
| 228.3 | A | 0.0008 0.2916 -0.3867 | 0.000 | 0.069 | 0.121 | -0.091 | 0.000 | 0.000 | 0.063 |
| 230.9 | A | 0.0263 0.4627 -0.6955 | 0.001 | 0.169 | 0.382 | -0.254 | -0.014 | 0.010 | 0.184 |
| 233.4 | A | -0.1079 -0.0734 0.0639 | 0.009 | 0.004 | 0.003 | -0.004 | -0.005 | 0.006 | 0.005 |
| 235.3 | A | -0.1164 0.0290 0.0322 | 0.010 | 0.001 | 0.001 | 0.001 | -0.003 | -0.003 | 0.004 |
| 236.5 | A | 0.0133 0.2920 -0.3844 | 0.000 | 0.064 | 0.111 | -0.085 | -0.004 | 0.003 | 0.059 |
| 237.0 | A | 0.1218 -0.3558 -0.0336 | 0.011 | 0.095 | 0.001 | 0.009 | -0.003 | -0.033 | 0.036 |
| 237.4 | A | 0.0547 -0.0767 0.0923 | 0.002 | 0.004 | 0.006 | -0.005 | 0.004 | -0.003 | 0.004 |
| 238.6 | A | -0.0885 0.2528 -0.0283 | 0.006 | 0.047 | 0.001 | -0.005 | 0.002 | -0.017 | 0.018 |
| 239.6 | A | 0.0114 -0.2456 0.0951 | 0.000 | 0.044 | 0.007 | -0.017 | 0.001 | -0.002 | 0.017 |
| 239.8 | A | -0.0401 -0.1918 0.5020 | 0.001 | 0.027 | 0.185 | -0.071 | -0.015 | 0.006 | 0.071 |
| 240.3 | A | -0.0302 0.1518 -0.0154 | 0.001 | 0.017 | 0.000 | -0.002 | 0.000 | -0.003 | 0.006 |
| 242.4 | A | 0.0445 0.1213 -0.3224 | 0.001 | 0.011 | 0.075 | -0.028 | -0.010 | 0.004 | 0.029 |
| 245.5 | A | -0.0207 0.0939 -0.2081 | 0.000 | 0.006 | 0.030 | -0.014 | 0.003 | -0.001 | 0.012 |
| 247.7 | A | 0.0581 -0.1301 0.0103 | 0.002 | 0.012 | 0.000 | -0.001 | 0.000 | -0.005 | 0.005 |
| 248.6 | A | -0.0963 -0.3457 0.4510 | 0.006 | 0.082 | 0.139 | -0.106 | -0.030 | 0.023 | 0.076 |
| 248.8 | A | -0.1857 0.2713 -0.0763 | 0.023 | 0.050 | 0.004 | -0.014 | 0.010 | -0.034 | 0.026 |
| 250.2 | A | 0.0272 0.0065 -0.2205 | 0.000 | 0.000 | 0.033 | -0.001 | -0.004 | 0.000 | 0.011 |
| 251.3 | A | 0.0223 -0.2542 0.0288 | 0.000 | 0.043 | 0.001 | -0.005 | 0.000 | -0.004 | 0.015 |
| 252.7 | A | 0.0335 -0.1557 0.1308 | 0.001 | 0.016 | 0.011 | -0.013 | 0.003 | -0.003 | 0.009 |
| 253.9 | A | -0.0178 -0.0417 0.0527 | 0.000 | 0.001 | 0.002 | -0.001 | -0.001 | 0.000 | 0.001 |
| 256.0 | A | -0.0461 0.0456 0.1761 | 0.001 | 0.001 | 0.020 | 0.005 | -0.005 | -0.001 | 0.008 |
| 257.7 | A | 0.1615 -0.1711 -0.0514 | 0.017 | 0.019 | 0.002 | 0.006 | -0.005 | -0.018 | 0.012 |
| 259.1 | A | 0.1520 -0.2323 -0.0468 | 0.015 | 0.034 | 0.001 | 0.007 | -0.004 | -0.022 | 0.017 |
| 260.3 | A | 0.2144 -0.2324 -0.1726 | 0.029 | 0.034 | 0.019 | 0.025 | -0.023 | -0.031 | 0.027 |
| 261.4 | A | 0.1998 -0.1892 -0.1422 | 0.025 | 0.022 | 0.012 | 0.017 | -0.018 | -0.023 | 0.020 |
| 264.7 | A | 0.0920 0.0192 -0.2982 | 0.005 | 0.000 | 0.053 | -0.003 | -0.016 | 0.001 | 0.020 |
| 266.3 | A | -0.0245 0.6502 -0.6916 | 0.000 | 0.251 | 0.284 | -0.267 | 0.010 | -0.009 | 0.179 |
| 268.4 | A | -0.2422 0.3489 0.1566 | 0.034 | 0.071 | 0.014 | 0.032 | -0.022 | -0.049 | 0.040 |
| 269.2 | A | -0.1120 -0.3838 0.6551 | 0.007 | 0.086 | 0.250 | -0.146 | -0.043 | 0.025 | 0.114 |
| 270.3 | A | 0.0681 0.1031 -0.1229 | 0.003 | 0.006 | 0.009 | -0.007 | -0.005 | 0.004 | 0.006 |
| 270.6 | A | -0.1017 0.2649 -0.3323 | 0.006 | 0.040 | 0.064 | -0.051 | 0.019 | -0.016 | 0.037 |
| 272.7 | A | 0.2092 -0.0912 0.0962 | 0.025 | 0.005 | 0.005 | -0.005 | 0.011 | -0.011 | 0.012 |
| 273.8 | A | -0.0026 0.1609 -0.0841 | 0.000 | 0.015 | 0.004 | -0.008 | 0.000 | 0.000 | 0.006 |
| 274.6 | A | 0.1104 0.0796 -0.1331 | 0.007 | 0.004 | 0.010 | -0.006 | -0.008 | 0.005 | 0.007 |
| 276.9 | A | 0.2617 -0.1707 -0.1379 | 0.038 | 0.016 | 0.010 | 0.013 | -0.020 | -0.025 | 0.021 |
| 278.4 | A | 0.2154 -0.0311 0.0260 | 0.025 | 0.001 | 0.000 | 0.000 | 0.003 | -0.004 | 0.009 |
| 280.6 | A | -0.0452 -0.1339 -0.1809 | 0.001 | 0.010 | 0.018 | 0.013 | 0.004 | 0.003 | 0.009 |
| 283.5 | A | 0.1435 -0.2216 0.0845 | 0.011 | 0.026 | 0.004 | -0.010 | 0.006 | -0.017 | 0.013 |
| 284.0 | A | -0.2648 0.1529 0.1854 | 0.037 | 0.012 | 0.018 | 0.015 | -0.026 | -0.021 | 0.022 |
| 287.4 | A | -0.1763 0.0670 0.0476 | 0.016 | 0.002 | 0.001 | 0.002 | -0.004 | -0.006 | 0.006 |
| 289.2 | A | 0.0975 0.2880 -0.4200 | 0.005 | 0.042 | 0.089 | -0.061 | -0.021 | 0.014 | 0.045 |
| 291.5 | A | -0.2252 0.1780 0.0790 | 0.025 | 0.016 | 0.003 | 0.007 | -0.009 | -0.020 | 0.015 |
| 295.0 | A | 0.0696 -0.3805 0.2620 | 0.002 | 0.070 | 0.033 | -0.048 | 0.009 | -0.013 | 0.035 |
| 297.2 | A | -0.0156 -0.0637 0.1229 | 0.000 | 0.002 | 0.007 | -0.004 | -0.001 | 0.000 | 0.003 |
| 300.9 | A | -0.0270 -0.3434 0.4472 | 0.000 | 0.055 | 0.093 | -0.071 | -0.006 | 0.004 | 0.049 |
| 302.8 | A | -0.1270 0.0601 -0.0492 | 0.007 | 0.002 | 0.001 | -0.001 | 0.003 | -0.004 | 0.003 |
| 305.2 | A | -0.0134 -0.0873 0.1231 | 0.000 | 0.003 | 0.007 | -0.005 | -0.001 | 0.001 | 0.003 |
| 306.9 | A | 0.1060 0.4218 -0.5020 | 0.005 | 0.080 | 0.113 | -0.095 | -0.024 | 0.020 | 0.066 |
| 307.0 | A | -0.1288 0.5542 -0.4812 | 0.007 | 0.137 | 0.104 | -0.119 | 0.028 | -0.032 | 0.083 |
| 307.7 | A | 0.1008 0.1842 -0.3943 | 0.005 | 0.015 | 0.069 | -0.032 | -0.018 | 0.008 | 0.030 |
| 312.1 | A | -0.4955 0.4350 0.2214 | 0.106 | 0.082 | 0.021 | 0.042 | -0.047 | -0.093 | 0.070 |
| 315.9 | A | 0.4484 -0.1298 -0.1363 | 0.085 | 0.007 | 0.008 | 0.007 | -0.026 | -0.025 | 0.033 |
| 318.2 | A | 0.0005 0.2058 -0.2676 | 0.000 | 0.018 | 0.030 | -0.023 | 0.000 | 0.000 | 0.016 |
| 320.4 | A | -0.1802 0.0881 0.1360 | 0.013 | 0.003 | 0.008 | 0.005 | -0.010 | -0.007 | 0.008 |
| 325.3 | A | -0.2055 0.3125 -0.0291 | 0.017 | 0.039 | 0.000 | -0.004 | 0.002 | -0.026 | 0.019 |
| 326.8 | A | 0.1847 -0.1353 -0.2533 | 0.013 | 0.007 | 0.025 | 0.014 | -0.018 | -0.010 | 0.015 |
| 328.6 | A | 0.0235 0.0733 -0.0024 | 0.000 | 0.002 | 0.000 | 0.000 | 0.000 | 0.001 | 0.001 |
| 329.6 | A | -0.0461 0.1582 0.1710 | 0.001 | 0.010 | 0.011 | 0.010 | -0.003 | -0.003 | 0.007 |
| 330.5 | A | -0.0173 -0.0081 -0.0358 | 0.000 | 0.000 | 0.000 | 0.000 | 0.000 | 0.000 | 0.000 |
| 334.8 | A | 0.0808 -0.0838 -0.0510 | 0.002 | 0.003 | 0.001 | 0.002 | -0.002 | -0.003 | 0.002 |
| 336.7 | A | 0.0820 -0.1521 -0.0084 | 0.002 | 0.009 | 0.000 | 0.000 | 0.000 | -0.005 | 0.004 |
| 338.0 | A | -0.2716 0.0185 0.0430 | 0.027 | 0.000 | 0.001 | 0.000 | -0.004 | -0.002 | 0.009 |
| 338.3 | A | 0.2316 -0.3388 -0.2988 | 0.020 | 0.042 | 0.033 | 0.037 | -0.025 | -0.029 | 0.032 |
| 341.0 | A | 0.1717 0.0449 -0.0520 | 0.011 | 0.001 | 0.001 | -0.001 | -0.003 | 0.003 | 0.004 |
| 346.0 | A | 0.1049 -0.2488 -0.2490 | 0.004 | 0.022 | 0.022 | 0.022 | -0.009 | -0.009 | 0.016 |
| 349.7 | A | -0.1003 -0.1645 -0.1756 | 0.003 | 0.009 | 0.011 | 0.010 | 0.006 | 0.006 | 0.008 |
| 354.5 | A | -0.0140 -0.0578 -0.3275 | 0.000 | 0.001 | 0.036 | 0.006 | 0.002 | 0.000 | 0.012 |
| 356.8 | A | 0.4511 0.1961 0.1685 | 0.067 | 0.013 | 0.009 | 0.011 | 0.025 | 0.029 | 0.030 |
| 358.6 | A | 0.0242 0.0972 -0.0322 | 0.000 | 0.003 | 0.000 | -0.001 | 0.000 | 0.001 | 0.001 |
| 361.8 | A | -0.2932 0.2255 0.1776 | 0.028 | 0.016 | 0.010 | 0.013 | -0.017 | -0.021 | 0.018 |
| 367.3 | A | -0.0511 0.2950 0.1980 | 0.001 | 0.027 | 0.012 | 0.018 | -0.003 | -0.005 | 0.013 |
| 368.6 | A | -0.1077 -0.0732 0.0865 | 0.004 | 0.002 | 0.002 | -0.002 | -0.003 | 0.002 | 0.003 |
| 381.6 | A | 0.3408 0.4531 0.6399 | 0.034 | 0.059 | 0.118 | 0.084 | 0.063 | 0.045 | 0.071 |
| 409.8 | A | -0.0806 -0.0047 -0.0181 | 0.002 | 0.000 | 0.000 | 0.000 | 0.000 | 0.000 | 0.001 |
| 411.1 | A | 0.4057 -0.0509 -0.0745 | 0.041 | 0.001 | 0.001 | 0.001 | -0.008 | -0.005 | 0.014 |
| 421.3 | A | 0.0447 -0.3869 0.4935 | 0.000 | 0.036 | 0.058 | -0.045 | 0.005 | -0.004 | 0.031 |
| 430.5 | A | 0.0039 -0.3005 -0.1913 | 0.000 | 0.021 | 0.008 | 0.013 | 0.000 | 0.000 | 0.010 |
| 445.4 | A | -0.0158 -0.4437 0.4521 | 0.000 | 0.042 | 0.043 | -0.043 | -0.002 | 0.001 | 0.028 |
| 455.5 | A | 0.0512 0.1155 0.2320 | 0.001 | 0.003 | 0.011 | 0.005 | 0.002 | 0.001 | 0.005 |
| 524.1 | A | -0.0168 0.0181 0.0170 | 0.000 | 0.000 | 0.000 | 0.000 | 0.000 | 0.000 | 0.000 |
| 532.5 | A | 0.0036 -0.0168 0.0146 | 0.000 | 0.000 | 0.000 | 0.000 | 0.000 | 0.000 | 0.000 |
| 537.9 | A | 0.0044 0.0346 0.0272 | 0.000 | 0.000 | 0.000 | 0.000 | 0.000 | 0.000 | 0.000 |
| 538.4 | A | 0.0031 0.0047 0.0109 | 0.000 | 0.000 | 0.000 | 0.000 | 0.000 | 0.000 | 0.000 |
| 539.9 | A | 0.0044 -0.0536 -0.0488 | 0.000 | 0.000 | 0.000 | 0.000 | 0.000 | 0.000 | 0.000 |
| 544.8 | A | 0.0378 0.2526 0.2156 | 0.000 | 0.009 | 0.007 | 0.008 | 0.001 | 0.001 | 0.005 |
| 547.7 | A | 0.0402 -0.0071 -0.0211 | 0.000 | 0.000 | 0.000 | 0.000 | 0.000 | 0.000 | 0.000 |
| 552.5 | A | -0.1299 -0.0629 -0.0582 | 0.002 | 0.001 | 0.000 | 0.001 | 0.001 | 0.001 | 0.001 |

With ε∞, the static permittivity is:

```
 8.107  -1.279  -1.008
-1.279  10.855  -3.532
-1.008  -3.532  12.205
```

Its principal values are 6.39, 9.65 and 15.13, with a mean of 10.39, of which the lattice gives 34%. It is the value at fixed cell shape, harmonic and at 0 K.

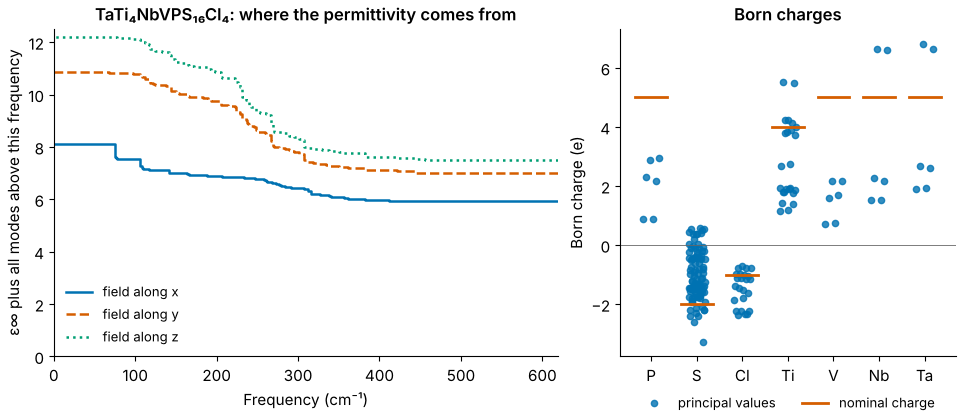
Left: the diagonal entries of the permittivity of ordering F1-1 (P1), as ε∞ plus what each real polar mode adds, summed from the highest mode down, so that they reach the static values at zero frequency. Right: the three principal values of the Born charge of each site, by element.

### Longitudinal modes

A long longitudinal wave of polarisation carries its own field, which stiffens it. For a wave along the unit vector q, the dynamical matrix gains 4π(e²/4πε₀) (q·p)(q·p)′/(V q·ε∞·q) between any two polar modes. The table has the polar modes' frequencies in cm⁻¹, in order, without that field and for waves along each axis. A row needn't be one mode throughout, since the field mixes them.

| No field | q along x | q along y | q along z |
| --- | --- | --- | --- |
| 58.3 | 58.3 | 58.3 | 58.3 |
| 64.5 | 64.5 | 64.5 | 64.5 |
| 65.1 | 65.1 | 65.1 | 65.1 |
| 67.2 | 67.2 | 67.2 | 67.2 |
| 70.6 | 70.6 | 70.6 | 70.6 |
| 74.3 | 74.3 | 74.3 | 74.3 |
| 74.8 | 76.6 | 74.8 | 74.8 |
| 76.7 | 76.9 | 76.7 | 76.8 |
| 77.7 | 78.2 | 77.7 | 77.7 |
| 82.7 | 82.7 | 82.7 | 82.7 |
| 84.2 | 84.2 | 84.2 | 84.2 |
| 92.2 | 92.2 | 92.2 | 92.2 |
| 93.2 | 93.2 | 93.2 | 93.2 |
| 94.1 | 94.1 | 94.1 | 94.1 |
| 97.4 | 97.4 | 97.5 | 97.5 |
| 100.6 | 100.7 | 100.7 | 100.6 |
| 102.8 | 102.8 | 102.8 | 102.8 |
| 105.9 | 106.9 | 106.0 | 106.0 |
| 107.9 | 108.0 | 107.9 | 108.1 |
| 108.3 | 109.0 | 108.5 | 108.3 |
| 109.4 | 110.4 | 109.5 | 109.4 |
| 112.1 | 112.1 | 112.3 | 112.3 |
| 113.1 | 113.2 | 113.1 | 113.2 |
| 116.5 | 116.6 | 116.5 | 116.5 |
| 117.0 | 117.0 | 117.3 | 117.2 |
| 118.4 | 118.4 | 119.0 | 119.2 |
| 120.5 | 120.6 | 120.6 | 120.5 |
| 122.1 | 122.1 | 122.2 | 122.3 |
| 124.2 | 124.2 | 124.3 | 124.2 |
| 125.8 | 125.8 | 125.8 | 125.8 |
| 126.0 | 126.0 | 126.0 | 126.0 |
| 128.7 | 128.7 | 128.7 | 128.7 |
| 132.2 | 132.2 | 132.4 | 132.3 |
| 133.4 | 133.4 | 133.4 | 133.4 |
| 136.5 | 136.6 | 136.5 | 136.6 |
| 138.2 | 138.2 | 138.3 | 138.3 |
| 141.3 | 141.5 | 141.4 | 141.3 |
| 141.7 | 142.5 | 141.7 | 141.8 |
| 143.3 | 143.3 | 143.3 | 143.4 |
| 143.6 | 143.6 | 144.7 | 144.7 |
| 148.0 | 148.0 | 148.0 | 148.0 |
| 149.4 | 149.4 | 149.4 | 149.5 |
| 150.6 | 150.6 | 151.0 | 151.2 |
| 151.2 | 151.2 | 151.4 | 151.3 |
| 154.3 | 154.5 | 154.4 | 154.3 |
| 157.4 | 157.4 | 157.4 | 157.5 |
| 159.6 | 159.6 | 159.7 | 159.6 |
| 163.5 | 163.6 | 163.7 | 163.6 |
| 164.2 | 164.6 | 164.6 | 164.6 |
| 165.6 | 165.6 | 165.9 | 165.9 |
| 166.2 | 166.3 | 166.2 | 166.2 |
| 167.6 | 167.7 | 167.6 | 167.6 |
| 169.0 | 169.0 | 169.0 | 169.0 |
| 170.3 | 170.3 | 170.3 | 170.3 |
| 170.6 | 170.6 | 170.6 | 170.6 |
| 172.4 | 172.4 | 172.5 | 172.5 |
| 173.7 | 173.7 | 173.7 | 173.7 |
| 183.1 | 183.4 | 183.3 | 183.2 |
| 186.6 | 186.7 | 186.7 | 186.6 |
| 188.6 | 188.7 | 188.6 | 188.6 |
| 189.4 | 189.4 | 189.6 | 189.6 |
| 191.0 | 191.1 | 191.1 | 191.1 |
| 193.2 | 193.2 | 193.7 | 193.7 |
| 195.7 | 195.7 | 195.8 | 195.9 |
| 198.3 | 198.3 | 198.3 | 198.3 |
| 200.4 | 200.6 | 200.4 | 200.4 |
| 202.2 | 202.3 | 202.2 | 202.2 |
| 205.5 | 205.5 | 206.6 | 206.5 |
| 206.6 | 206.8 | 206.7 | 207.0 |
| 207.7 | 207.7 | 207.7 | 207.7 |
| 212.3 | 212.4 | 212.3 | 212.3 |
| 213.9 | 213.9 | 214.1 | 214.1 |
| 215.4 | 215.5 | 215.4 | 215.4 |
| 216.3 | 216.3 | 216.4 | 216.3 |
| 219.2 | 219.2 | 219.2 | 219.2 |
| 222.3 | 222.3 | 222.4 | 222.7 |
| 223.6 | 223.6 | 224.6 | 223.9 |
| 226.2 | 226.2 | 226.4 | 226.4 |
| 228.3 | 228.3 | 228.7 | 228.7 |
| 230.9 | 230.9 | 232.3 | 233.2 |
| 233.4 | 233.5 | 233.4 | 233.6 |
| 235.3 | 235.4 | 235.3 | 235.3 |
| 236.5 | 236.5 | 236.7 | 237.0 |
| 237.0 | 237.1 | 237.4 | 237.2 |
| 237.4 | 237.5 | 237.8 | 237.6 |
| 238.6 | 238.7 | 239.0 | 238.6 |
| 239.6 | 239.6 | 239.7 | 239.6 |
| 239.8 | 239.8 | 240.2 | 240.3 |
| 240.3 | 240.3 | 241.5 | 241.3 |
| 242.4 | 242.4 | 242.7 | 243.7 |
| 245.5 | 245.5 | 245.6 | 245.9 |
| 247.7 | 247.7 | 247.7 | 247.7 |
| 248.6 | 248.6 | 248.7 | 248.8 |
| 248.8 | 249.2 | 250.0 | 249.8 |
| 250.2 | 250.2 | 250.2 | 251.3 |
| 251.3 | 251.4 | 252.0 | 251.5 |
| 252.7 | 252.7 | 253.1 | 253.0 |
| 253.9 | 253.9 | 254.0 | 254.0 |
| 256.0 | 256.0 | 256.0 | 256.2 |
| 257.7 | 257.9 | 257.9 | 257.8 |
| 259.1 | 259.2 | 259.4 | 259.1 |
| 260.3 | 260.6 | 260.6 | 260.4 |
| 261.4 | 262.0 | 261.7 | 261.5 |
| 264.7 | 264.8 | 264.7 | 264.9 |
| 266.3 | 266.3 | 267.6 | 267.6 |
| 268.4 | 268.8 | 268.8 | 268.4 |
| 269.2 | 269.4 | 270.2 | 270.2 |
| 270.3 | 270.3 | 270.4 | 270.4 |
| 270.6 | 270.7 | 272.6 | 272.7 |
| 272.7 | 273.1 | 273.4 | 273.7 |
| 273.8 | 273.8 | 274.5 | 274.4 |
| 274.6 | 274.7 | 275.7 | 276.5 |
| 276.9 | 277.5 | 277.9 | 278.3 |
| 278.4 | 279.1 | 278.5 | 278.6 |
| 280.6 | 280.6 | 280.9 | 281.4 |
| 283.5 | 283.6 | 283.8 | 283.6 |
| 284.0 | 284.9 | 284.7 | 284.6 |
| 287.4 | 287.8 | 287.4 | 287.4 |
| 289.2 | 289.4 | 290.0 | 291.0 |
| 291.5 | 292.2 | 291.8 | 291.7 |
| 295.0 | 295.1 | 296.3 | 295.6 |
| 297.2 | 297.2 | 297.3 | 297.4 |
| 300.9 | 301.0 | 301.8 | 302.2 |
| 302.8 | 303.0 | 302.9 | 302.9 |
| 305.2 | 305.2 | 305.2 | 305.3 |
| 306.9 | 306.9 | 306.9 | 306.9 |
| 307.0 | 307.2 | 307.7 | 307.5 |
| 307.7 | 307.8 | 310.3 | 311.6 |
| 312.1 | 313.5 | 315.5 | 315.1 |
| 315.9 | 318.2 | 317.0 | 316.7 |
| 318.2 | 318.6 | 319.8 | 319.9 |
| 320.4 | 321.2 | 320.9 | 322.2 |
| 325.3 | 325.8 | 326.4 | 325.3 |
| 326.8 | 327.5 | 327.8 | 328.0 |
| 328.6 | 328.6 | 328.7 | 328.6 |
| 329.6 | 329.7 | 330.4 | 330.4 |
| 330.5 | 330.5 | 330.5 | 330.7 |
| 334.8 | 334.9 | 334.9 | 334.8 |
| 336.7 | 336.8 | 336.9 | 336.7 |
| 338.0 | 338.2 | 338.0 | 338.0 |
| 338.3 | 339.5 | 340.4 | 339.7 |
| 341.0 | 341.7 | 341.1 | 341.1 |
| 346.0 | 346.1 | 347.0 | 346.8 |
| 349.7 | 349.8 | 350.2 | 350.1 |
| 354.5 | 354.5 | 354.6 | 355.7 |
| 356.8 | 358.5 | 357.3 | 357.5 |
| 358.6 | 358.8 | 358.7 | 358.6 |
| 361.8 | 363.5 | 362.5 | 362.3 |
| 367.3 | 367.3 | 368.3 | 367.7 |
| 368.6 | 368.8 | 368.9 | 368.8 |
| 381.6 | 383.1 | 384.3 | 386.5 |
| 409.8 | 409.9 | 409.8 | 409.8 |
| 411.1 | 413.0 | 411.1 | 411.1 |
| 421.3 | 421.3 | 422.6 | 423.5 |
| 430.5 | 430.5 | 431.4 | 430.9 |
| 445.4 | 445.4 | 447.3 | 447.3 |
| 455.5 | 455.5 | 455.7 | 456.1 |
| 524.1 | 524.1 | 524.1 | 524.1 |
| 532.5 | 532.5 | 532.5 | 532.5 |
| 537.9 | 537.9 | 537.9 | 537.9 |
| 538.4 | 538.4 | 538.4 | 538.4 |
| 539.9 | 539.9 | 539.9 | 539.9 |
| 544.8 | 544.8 | 545.3 | 545.1 |
| 547.7 | 547.7 | 547.7 | 547.7 |
| 552.5 | 552.6 | 552.5 | 552.5 |

The Lyddane–Sachs–Teller relation checks the bookkeeping: the product of the squared frequencies with the field, over that without it, has to equal ε(0)/ε∞ along q. Along x the product is 1.369, and 8.107/5.921 = 1.369. Along y the product is 1.548, and 10.855/7.012 = 1.548. Along z the product is 1.626, and 12.205/7.506 = 1.626.

Over all directions the highest polar vibration reaches 553 cm⁻¹, against 553 without the field.

### Error bars

The response was calculated again on the same structure on a mesh of 2×2×2, to see how much rests on the k-points. That run printed:

```
  ε∞ (high-frequency dielectric tensor):
        5.799247    -0.376962    -0.295310
       -0.376974     6.894415    -1.239585
       -0.295343    -1.239558     7.369561
  Born effective charges Z* (e; rows j = field, columns β = displacement):
    site 0:
         1.12174   -0.46431   -0.55426
        -0.07956    2.40431   -0.37075
        -0.35205   -0.38689    2.54950
    site 1:
         1.05128   -0.54073   -0.27800
        -0.29624    2.43629   -0.46660
         0.02230   -0.44115    2.52163
    site 2:
         0.01800   -0.34541   -0.11945
        -0.31741   -0.55774    0.82667
        -0.49402    0.55114   -0.88945
    site 3:
        -0.12583   -0.07677    0.03095
        -0.07648   -0.80763    0.87281
        -0.29785    0.82576   -1.00818
    site 4:
        -1.50907    0.33477   -0.06645
         0.30259   -1.42382    0.31058
        -0.00801    0.61012   -1.78641
    site 5:
        -1.23042    0.30079    0.28686
         0.05407   -1.53927    0.64642
         0.20408    0.60342   -1.95154
    site 6:
        -0.09780   -0.00003   -0.16436
         0.17603   -0.97411    0.55439
         0.19697    0.10519   -1.21320
    site 7:
         0.54286   -0.02069   -0.09594
        -0.06356   -0.88363    0.58426
         0.14929    0.36849   -1.11216
    site 8:
        -1.46277    0.41411    0.13290
         0.17925   -1.57998   -0.03868
        -0.04955   -0.01460   -1.89536
    site 9:
        -0.85815    0.20116    0.42323
         0.14739   -1.68341    0.11509
         0.25511    0.72567   -1.01771
    site 10:
        -0.08659   -0.11910   -0.33744
        -0.46434   -0.63739    0.62716
        -0.25171    0.85230   -0.81431
    site 11:
         0.09754    0.01837    0.03531
        -0.22353   -0.60121    0.74692
        -0.18708    0.76911   -0.82213
    site 12:
        -1.48457   -0.01179    0.31248
         0.16115   -1.24636    0.36938
         0.27386    0.15242   -1.37915
    site 13:
        -1.05586   -0.09666   -0.08056
         0.16430   -1.63234    0.86098
         0.16444    0.85737   -1.84684
    site 14:
        -0.09290   -0.16641    0.06680
         0.20599   -0.91145    0.09073
         0.08921    0.57235   -0.96968
    site 15:
         0.38686   -0.17334   -0.15457
         0.10703   -0.89926    0.61183
         0.12292    0.57551   -1.09667
    site 16:
        -1.54128    0.34740    0.05078
         0.41081   -1.94948    0.04520
         0.05446   -0.16123   -2.25781
    site 17:
        -0.75932    0.50434    0.20701
         0.25065   -0.77308    0.43166
         0.06398   -0.04248   -1.61322
    site 18:
        -0.07034   -0.35412   -0.06826
        -0.29324   -0.57496    0.83050
        -0.45683    0.62710   -0.89265
    site 19:
        -0.14897    0.04309   -0.07899
        -0.30260   -0.75489    0.83011
        -0.01312    0.85796   -1.05231
    site 20:
        -1.48147    0.29564   -0.04360
         0.28584   -1.33719    0.14899
         0.12967    0.39605   -1.37287
    site 21:
        -1.18476    0.27779    0.21193
         0.20971   -1.69360    0.70204
         0.00154    0.68304   -1.69869
    site 22:
        -0.11269    0.03881   -0.16903
         0.12725   -0.89574    0.57987
         0.19354    0.10714   -1.02753
    site 23:
         0.57208   -0.13626   -0.03255
         0.10909   -0.93206    0.43426
        -0.10250    0.63813   -1.03054
    site 24:
        -1.56782    0.28120    0.23398
         0.02915   -1.64056    0.02151
         0.01197    0.05749   -1.68185
    site 25:
        -0.74854    0.28942    0.46869
         0.09425   -1.55783    0.09843
         0.23758    0.54925   -0.89313
    site 26:
        -0.00465   -0.15690   -0.29216
        -0.53576   -0.67434    0.57575
        -0.23479    0.81620   -0.80684
    site 27:
         0.49190    0.03902    0.03245
        -0.04170   -0.74946    0.67513
        -0.05852    0.64284   -0.97483
    site 28:
        -1.50727   -0.06827    0.32010
         0.16567   -1.60444    0.51372
         0.26505    0.23833   -1.68515
    site 29:
        -0.95564   -0.14594   -0.12462
         0.09706   -1.84415    1.19810
         0.07297    1.21747   -2.21621
    site 30:
        -0.08423   -0.15401    0.03634
         0.21508   -1.08341    0.15130
         0.13825    0.56277   -1.11865
    site 31:
         0.47248   -0.23915   -0.16035
        -0.11893   -0.72765    0.69554
        -0.08859    0.73391   -0.98271
    site 32:
        -1.60668    0.22908    0.17782
         0.35374   -2.03437    0.12382
         0.26605    0.12096   -2.10096
    site 33:
        -0.87211    0.45906    0.11892
         0.26683   -0.95170    0.60432
         0.10361   -0.00438   -1.83461
    site 34:
        -1.12743    0.28166    0.14915
         0.07336   -1.40625    0.33444
         0.04296    0.26714   -1.66159
    site 35:
        -1.44682    0.47084    0.48572
         0.08471   -1.34833   -0.29086
         0.60787   -0.58071   -1.33741
    site 36:
        -1.01847    0.17134    0.04513
         0.12810   -1.73268    0.41407
        -0.16363    0.45404   -2.04414
    site 37:
        -1.53236    0.59244    0.41942
         0.61074   -1.33725   -0.56410
        -0.03025   -0.28645   -1.18951
    site 38:
        -1.16001    0.23950    0.17244
         0.14075   -1.53631    0.19598
         0.08404    0.25247   -1.61591
    site 39:
        -1.44138    0.45619    0.51365
         0.31920   -1.55255   -0.35257
         0.56471   -0.52686   -1.22487
    site 40:
        -1.12250    0.21757    0.09464
         0.11935   -1.76802    0.38926
         0.17224    0.35610   -2.07099
    site 41:
        -1.43833    0.56481    0.37017
         0.61594   -1.44236   -0.55548
        -0.02187   -0.28444   -1.22013
    site 42:
         1.90832   -0.05140    0.00365
        -0.16713    1.86060   -0.68800
        -0.14489   -0.81323    1.98809
    site 43:
         1.72494   -0.34920    0.15391
        -0.55123    3.43493   -1.87373
         0.26863   -1.98334    3.63868
    site 44:
         2.21433   -0.95613   -0.47728
        -0.56016    3.48817   -0.28554
        -0.04482   -0.28538    4.13813
    site 45:
         2.42415   -0.82198   -0.54718
        -0.86306    3.39291   -0.37172
         0.04709   -0.18705    4.12159
    site 46:
         1.88345    0.03382   -0.04130
        -0.15019    1.82363   -0.80287
        -0.11587   -0.69568    2.15988
    site 47:
         2.42487   -0.66580   -0.66142
        -0.16261    3.88906   -0.22509
        -0.80727   -0.45119    3.66436
    site 48:
         1.67833    0.09463   -0.32256
         0.18113    3.09748   -1.97900
        -0.58756   -1.81203    3.91633
    site 49:
         2.49486   -0.88427   -0.55866
        -0.88228    3.21145    0.00800
         0.01550   -0.04942    3.87150
    site 50:
         0.83648   -0.44393   -0.35779
        -0.20432    1.85645    0.21679
        -0.17590    0.20692    1.78614
    site 51:
         0.88711   -0.46620   -0.33605
        -0.14468    2.00723    0.06351
        -0.25382    0.17170    1.72936
    site 52:
         1.59320    0.11911   -0.43202
         0.39772    3.76869   -2.12959
        -0.47595   -1.98175    5.09792
    site 53:
         1.59214   -0.33241    0.19179
        -0.40102    4.24659   -2.09907
         0.47428   -2.24930    4.48160
    site 54:
         2.15255    0.49174    0.43822
         0.07585    4.28060   -2.25913
         0.01834   -2.06455    4.97157
    site 55:
         2.36757    0.43352    0.37038
         0.04027    4.08188   -2.14671
         0.10392   -2.22372    4.77160
  Z* charge neutrality: 2.681e-4 e pre-enforcement
```

Its mean ε∞ is 6.6877, and its Born charges differ from the first run's by at most 0.018 e. Our DFT code warns that this run's mesh is coarse for a field.

The mean of ε∞ is 6.81 ± 0.13. Worked out again, it changes by 0.125 with the field's response from the other k-mesh.

The mean static permittivity is 10.39 ± 0.14. Worked out again, it changes by 0.024 with every frequency raised by 0.11%, as the tests moved the first frozen mode, with its noise added in quadrature; by 0.130 with the field's response from the other k-mesh. In quadrature those give 0.132.

The error bars are numerical, and rounded up. They leave out the functional's own error, which is usually the larger, and all effects of temperature.

```
Our DFT code, HSE06 with spin, ε∞ and the Born charges: 56 atoms (P1 at rest), 2×2×2 k-points, 500 eV, 15.0 min on one NVIDIA GB200 GPU
Our DFT code, HSE06 with spin, ε∞ and the Born charges on the finer mesh: 56 atoms (P1 at rest), 3×3×3 k-points, 500 eV, 61.9 min on one NVIDIA GB200 GPU
```

### Limits

The static value is harmonic, at 0 K and fixed cell shape, and leaves out any conduction by ions or electrons.

## Piezoelectricity, polarisation and second harmonics: polymorph F1 of TaTi4NbVPS16Cl4

Polymorph F1 of TaTi4NbVPS16Cl4 has several orderings, and each that is calculated stands for those nearest to it. At 300 K, ordering F1-1 (P1) stands for 92% of the polymorph. Orderings that stand for the other 8% weren't taken further.

### Strained cells

The point group 1 has no inversion centre, so a strain can polarise the crystal. The relaxed cell was strained in each of the six ways, in both senses, with the atoms held at their fractional places. Each cell gave its polarisation as a Berry phase, its stress and its forces, in r²SCAN+rVV10 with a Hubbard U of 4.44 eV on Ti and 4.55 eV on V in our DFT code, on a mesh of 4×4×4 k-points. Shears are engineering strains, and a positive stress is a tension. The phases are along the cell's three vectors, in cycles, and only their changes mean anything. For each cell our DFT code printed the axis, the mesh, and the electronic, ionic and total phases, and returned the stress in GPa, as xx, yy, zz, yz, xz and xy, and the forces in eV/Å:

```
strain xx +1%
b1 4×4×4 0.74996151 212.30187033 213.05183184
b2 4×4×4 0.03263458 220.07849026 220.11112484
b3 4×4×4 0.15843771 219.97667606 220.13511377
stress 1.6626 0.4662 0.4391 0.0639 -0.1587 -0.1978
P1 -0.06274 0.05830 0.04111
P2 -0.06472 0.04915 0.05316
S1 0.33305 -0.03532 -0.04735
S2 -0.33881 0.03212 0.06260
S3 -0.04499 0.01842 -0.01065
S4 0.12854 -0.04329 -0.03114
S5 -0.22693 0.09227 0.06428
S6 0.23267 -0.08981 -0.07243
S7 0.12200 -0.00895 0.00268
S8 -0.08582 -0.02135 0.01739
S9 0.33115 -0.05673 -0.02553
S10 -0.33273 0.07018 0.06055
S11 0.02595 0.00187 0.01545
S12 -0.02923 -0.00768 -0.00547
S13 -0.22164 0.07956 0.08474
S14 0.23213 -0.07818 -0.06639
S15 -0.11148 -0.00618 -0.01414
S16 -0.12376 0.03400 -0.00025
S17 0.32988 -0.03250 -0.05301
S18 -0.33576 0.06675 0.02439
S19 0.02948 0.01545 -0.00277
S20 0.12540 -0.03798 -0.03669
S21 -0.22163 0.09574 0.06614
S22 0.22848 -0.08453 -0.07932
S23 0.12779 -0.00990 -0.00935
S24 -0.12298 0.00620 0.03372
S25 0.33156 -0.05271 -0.02855
S26 -0.34925 0.04012 0.03602
S27 -0.03749 0.00090 0.01273
S28 -0.01929 0.00200 -0.00028
S29 -0.22475 0.07861 0.07993
S30 0.20013 -0.08029 -0.06982
S31 -0.10872 -0.01804 -0.01324
S32 -0.08464 0.01450 -0.02485
Cl1 0.05792 0.01552 0.01849
Cl2 0.09773 -0.01132 -0.03378
Cl3 -0.03930 -0.01052 -0.00960
Cl4 0.09671 -0.03382 -0.00027
Cl5 0.06151 0.02065 0.01475
Cl6 0.08877 -0.01291 -0.02995
Cl7 -0.03939 -0.01206 -0.00808
Cl8 0.09881 -0.03557 -0.00554
Ti1 -0.03527 0.01454 0.00962
Ti2 0.01738 -0.03217 -0.01952
Ti3 0.00121 0.00978 0.00001
Ti4 -0.00723 0.01371 0.01733
Ti5 -0.03353 0.00940 0.01266
Ti6 -0.01407 0.02053 0.00904
Ti7 0.01549 -0.02368 -0.03059
Ti8 0.00056 0.00616 0.01080
V1 -0.01779 -0.00431 -0.00305
V2 -0.01067 -0.01094 -0.00777
Nb1 0.02028 -0.01783 -0.02454
Nb2 0.02118 -0.02740 -0.01213
Ta1 -0.00168 0.02028 0.02069
Ta2 -0.00952 0.00922 0.00772

strain xx -1%
b1 4×4×4 0.73601626 212.30187033 213.03788659
b2 4×4×4 0.03453872 220.07849026 220.11302898
b3 4×4×4 0.16042723 219.97667606 220.13710329
stress -1.7957 -0.5023 -0.4777 -0.0743 0.1876 0.2355
P1 0.06913 -0.06069 -0.04048
P2 0.07682 -0.05207 -0.05780
S1 -0.35261 0.04152 0.05192
S2 0.35888 -0.03949 -0.06696
S3 0.03605 -0.02105 0.00603
S4 -0.13160 0.04927 0.03833
S5 0.24312 -0.10215 -0.07066
S6 -0.24830 0.09947 0.08035
S7 -0.12696 0.01309 -0.00106
S8 0.09031 0.01839 -0.01996
S9 -0.35308 0.06272 0.02800
S10 0.35399 -0.07769 -0.06499
S11 -0.03975 -0.00534 -0.01835
S12 0.04342 0.00984 0.00866
S13 0.24177 -0.08724 -0.09192
S14 -0.25091 0.08695 0.07264
S15 0.11359 -0.00208 0.01567
S16 0.12923 -0.03925 -0.00717
S17 -0.35175 0.03655 0.05897
S18 0.35752 -0.07272 -0.02622
S19 -0.04258 -0.01888 -0.00078
S20 -0.13196 0.04504 0.04118
S21 0.24044 -0.10370 -0.07465
S22 -0.24844 0.09378 0.08345
S23 -0.13239 0.01328 0.00867
S24 0.12726 -0.01023 -0.03497
S25 -0.35238 0.05976 0.03152
S26 0.37029 -0.04503 -0.03947
S27 0.02976 -0.00198 -0.01544
S28 0.03381 0.00009 0.00215
S29 0.24332 -0.08825 -0.08612
S30 -0.21735 0.08983 0.07534
S31 0.11005 0.01638 0.01150
S32 0.08784 -0.01444 0.02355
Cl1 -0.06052 -0.01513 -0.02053
Cl2 -0.10288 0.01432 0.03832
Cl3 0.03842 0.00893 0.01450
Cl4 -0.10041 0.03593 0.00285
Cl5 -0.06194 -0.01991 -0.01465
Cl6 -0.09308 0.01698 0.03487
Cl7 0.03656 0.01170 0.00973
Cl8 -0.10274 0.03981 0.00821
Ti1 0.02983 -0.01446 -0.00934
Ti2 -0.00859 0.03207 0.01922
Ti3 0.00243 -0.00597 -0.00729
Ti4 0.01291 -0.00974 -0.01592
Ti5 0.03039 -0.00932 -0.01180
Ti6 0.01198 -0.02366 -0.01028
Ti7 -0.00435 0.02370 0.02894
Ti8 0.00160 -0.00793 -0.01157
V1 0.01951 0.00440 0.00329
V2 0.00674 0.01001 0.00854
Nb1 -0.01389 0.01627 0.02204
Nb2 -0.00832 0.02492 0.01351
Ta1 -0.01140 -0.01786 -0.01975
Ta2 0.00126 -0.00880 -0.00389

strain yy +1%
b1 4×4×4 0.74186646 212.30187033 213.04373679
b2 4×4×4 0.03210618 220.07849026 220.11059644
b3 4×4×4 0.16306944 219.97667606 220.13974550
stress 0.4678 1.5265 0.3560 -0.0851 -0.0878 0.1393
P1 0.01549 0.16706 0.00413
P2 0.02221 0.15199 0.01381
S1 0.07387 0.08732 -0.02485
S2 -0.06740 -0.08753 0.02687
S3 -0.04871 -0.05618 -0.01612
S4 0.05127 0.05263 0.02603
S5 -0.04588 0.15904 0.02297
S6 0.05027 -0.15260 -0.01422
S7 0.06616 0.04522 -0.00508
S8 -0.06253 -0.12614 0.03094
S9 0.03968 0.04863 0.00722
S10 -0.05211 -0.02633 0.03388
S11 -0.03829 -0.17126 0.00640
S12 0.00775 0.09670 -0.00271
S13 -0.02137 0.08697 0.04031
S14 0.07093 -0.08947 -0.01319
S15 -0.06658 -0.08135 -0.00114
S16 -0.06144 0.01499 -0.00889
S17 0.07423 0.09148 -0.02718
S18 -0.04042 -0.05354 -0.00184
S19 -0.02525 -0.05354 -0.00811
S20 0.06361 0.16627 0.00226
S21 -0.04226 0.16431 0.01825
S22 0.02333 -0.07372 -0.03866
S23 0.07288 0.05747 -0.01630
S24 -0.07536 -0.08986 0.03767
S25 0.04335 0.04678 0.00378
S26 -0.05783 -0.07998 0.00756
S27 -0.05384 -0.16595 0.01783
S28 0.02467 0.12560 0.02091
S29 -0.02223 0.09338 0.04366
S30 0.04117 -0.15021 -0.02915
S31 -0.08223 -0.10104 -0.00124
S32 -0.03726 -0.00393 -0.02416
Cl1 0.03557 0.04188 0.00245
Cl2 0.04510 0.03109 -0.02331
Cl3 -0.04109 -0.07811 0.00154
Cl4 0.03867 -0.00135 -0.00170
Cl5 0.03778 0.05787 0.00487
Cl6 0.04202 0.03733 -0.02473
Cl7 -0.04670 -0.07814 0.00000
Cl8 0.04035 -0.00631 -0.00336
Ti1 0.00525 -0.02282 -0.00533
Ti2 -0.02350 -0.01352 0.00472
Ti3 0.01226 0.04164 -0.00881
Ti4 0.00385 -0.05205 0.00647
Ti5 0.00759 -0.04202 -0.00254
Ti6 0.02276 0.03911 -0.01426
Ti7 -0.02138 -0.02050 -0.05459
Ti8 0.01110 -0.05234 -0.00166
V1 -0.00498 -0.00092 0.00574
V2 -0.00455 -0.02177 0.00345
Nb1 0.01085 0.05366 -0.03687
Nb2 -0.02760 0.00419 -0.02219
Ta1 0.01499 -0.00173 0.01352
Ta2 0.00183 -0.00842 0.02489

strain yy -1%
b1 4×4×4 0.74398840 212.30187033 213.04585874
b2 4×4×4 0.03580866 220.07849026 220.11429892
b3 4×4×4 0.15523167 219.97667606 220.13190772
stress -0.5021 -1.6834 -0.3826 0.1019 0.0988 -0.1614
P1 -0.02140 -0.17659 0.00423
P2 -0.02137 -0.16207 -0.01066
S1 -0.07537 -0.09272 0.02380
S2 0.06819 0.09229 -0.02374
S3 0.04917 0.06622 0.01300
S4 -0.05170 -0.06546 -0.02356
S5 0.04553 -0.17949 -0.02342
S6 -0.04931 0.17099 0.01591
S7 -0.07265 -0.05115 0.00598
S8 0.07266 0.13416 -0.03841
S9 -0.04137 -0.05424 -0.00836
S10 0.05131 0.03288 -0.03301
S11 0.04484 0.18841 -0.00914
S12 -0.01204 -0.10661 0.00290
S13 0.02468 -0.09832 -0.03921
S14 -0.07417 0.10318 0.01154
S15 0.07202 0.08487 0.00150
S16 0.06467 -0.01275 0.00306
S17 -0.07827 -0.09890 0.02753
S18 0.03966 0.05804 0.00564
S19 0.02978 0.06133 0.00703
S20 -0.07073 -0.18599 0.00033
S21 0.04523 -0.18317 -0.01989
S22 -0.02524 0.08304 0.03549
S23 -0.07835 -0.06386 0.01640
S24 0.08106 0.09898 -0.04193
S25 -0.04395 -0.05115 -0.00450
S26 0.05905 0.08771 -0.00594
S27 0.06140 0.18621 -0.02097
S28 -0.02962 -0.14140 -0.01842
S29 0.02346 -0.10680 -0.04156
S30 -0.04459 0.16940 0.02684
S31 0.08474 0.10914 -0.00460
S32 0.03926 0.01124 0.02240
Cl1 -0.04051 -0.04757 -0.00219
Cl2 -0.04861 -0.03595 0.02688
Cl3 0.04450 0.08411 0.00051
Cl4 -0.03938 -0.00242 0.00315
Cl5 -0.04013 -0.06382 -0.00200
Cl6 -0.04568 -0.04190 0.02809
Cl7 0.04724 0.08236 -0.00062
Cl8 -0.04112 0.00525 0.00380
Ti1 -0.01171 0.02767 0.00678
Ti2 0.02906 0.01066 -0.00694
Ti3 -0.01154 -0.03971 0.00290
Ti4 0.00025 0.06352 -0.00464
Ti5 -0.01125 0.04806 0.00257
Ti6 -0.02583 -0.04328 0.01518
Ti7 0.03026 0.01868 0.05228
Ti8 -0.01163 0.05704 0.00435
V1 0.00736 -0.00090 -0.00531
V2 0.00216 0.02017 -0.00340
Nb1 -0.01160 -0.06208 0.03548
Nb2 0.03431 -0.00771 0.02324
Ta1 -0.01960 0.00667 -0.01312
Ta2 -0.00307 0.01373 -0.02335

strain zz +1%
b1 4×4×4 0.74237334 212.30187033 213.04424367
b2 4×4×4 0.03593741 220.07849026 220.11442767
b3 4×4×4 0.15764754 219.97667606 220.13432360
stress 0.4417 0.3580 1.5891 -0.0355 0.1798 -0.0474
P1 0.02480 0.03110 0.13803
P2 0.02514 0.02140 0.15959
S1 0.04199 0.01708 0.04362
S2 -0.03888 -0.01122 -0.04413
S3 -0.05773 -0.00337 -0.17392
S4 0.06684 0.02457 0.16743
S5 -0.01449 0.04594 0.07508
S6 0.01864 -0.03536 -0.05624
S7 0.07899 0.00576 0.07847
S8 -0.04243 -0.03697 0.00745
S9 0.07617 -0.01542 0.09838
S10 -0.04749 0.02979 -0.02619
S11 -0.02179 -0.02026 -0.04801
S12 0.00752 0.00876 0.09727
S13 -0.03338 0.03215 0.15087
S14 0.06580 -0.01552 -0.07748
S15 -0.08063 -0.00266 -0.11819
S16 -0.07954 0.02584 -0.10942
S17 0.04251 0.01772 0.04057
S18 -0.06639 0.02110 -0.08743
S19 -0.03340 -0.01760 -0.17149
S20 0.05238 0.03473 0.04404
S21 -0.01609 0.04331 0.06478
S22 0.04209 -0.02214 -0.14169
S23 0.07195 0.00083 0.05462
S24 -0.06476 -0.02041 0.02826
S25 0.07006 -0.01146 0.08991
S26 -0.05730 -0.00333 -0.07600
S27 -0.04507 -0.02245 -0.04847
S28 0.02272 0.03948 0.11865
S29 -0.03738 0.03192 0.15304
S30 0.03554 -0.03760 -0.13501
S31 -0.08251 -0.01825 -0.09915
S32 -0.06776 0.01914 -0.14365
Cl1 0.03815 0.01149 0.05688
Cl2 0.03701 0.00043 -0.00288
Cl3 -0.05220 -0.00702 -0.08747
Cl4 0.03589 -0.02057 0.04509
Cl5 0.03848 0.01056 0.04510
Cl6 0.03533 -0.00332 -0.00382
Cl7 -0.04194 -0.01331 -0.07962
Cl8 0.04228 -0.01881 0.03893
Ti1 -0.00265 -0.00915 -0.04059
Ti2 -0.01857 -0.05532 -0.01320
Ti3 0.00213 -0.00342 -0.06260
Ti4 0.02818 -0.00342 0.04806
Ti5 -0.00494 -0.00783 -0.02231
Ti6 0.00444 0.00207 -0.04794
Ti7 -0.01811 0.00216 -0.01729
Ti8 0.03654 -0.01067 0.07103
V1 -0.00488 0.00240 -0.00264
V2 -0.00306 -0.00246 -0.01678
Nb1 -0.02598 -0.01989 0.00453
Nb2 0.01996 -0.03092 0.06293
Ta1 0.00951 0.00656 -0.01088
Ta2 -0.01169 0.01380 -0.01810

strain zz -1%
b1 4×4×4 0.74349964 212.30187033 213.04536997
b2 4×4×4 0.03067766 220.07849026 220.10916792
b3 4×4×4 0.16202307 219.97667606 220.13869912
stress -0.4760 -0.3802 -1.7602 0.0353 -0.2115 0.0559
P1 -0.03009 -0.02711 -0.14754
P2 -0.02696 -0.01699 -0.17458
S1 -0.04154 -0.01644 -0.04977
S2 0.03664 0.01044 0.04941
S3 0.06285 0.00406 0.19109
S4 -0.07058 -0.02494 -0.18656
S5 0.01301 -0.04775 -0.08663
S6 -0.01597 0.03683 0.06527
S7 -0.08572 -0.00395 -0.09137
S8 0.04588 0.03522 -0.00236
S9 -0.08109 0.01447 -0.10742
S10 0.04697 -0.02994 0.03519
S11 0.02476 0.02067 0.05559
S12 -0.01163 -0.01209 -0.10539
S13 0.03720 -0.03464 -0.16918
S14 -0.06860 0.01708 0.08958
S15 0.08702 -0.00118 0.13036
S16 0.08697 -0.03223 0.11884
S17 -0.04499 -0.01891 -0.04565
S18 0.07007 -0.01879 0.09685
S19 0.04035 0.01779 0.18811
S20 -0.05615 -0.03520 -0.05759
S21 0.01810 -0.04333 -0.07758
S22 -0.04585 0.02599 0.15512
S23 -0.07679 0.00118 -0.06683
S24 0.06626 0.01944 -0.02211
S25 -0.07374 0.01123 -0.09800
S26 0.05919 0.00493 0.08461
S27 0.04552 0.02357 0.05743
S28 -0.02705 -0.04027 -0.13419
S29 0.03921 -0.03658 -0.17080
S30 -0.03876 0.04045 0.15103
S31 0.08783 0.01557 0.10829
S32 0.07825 -0.02325 0.15746
Cl1 -0.04367 -0.01015 -0.06691
Cl2 -0.03887 -0.00134 0.00230
Cl3 0.05567 0.00445 0.09947
Cl4 -0.03889 0.01945 -0.04866
Cl5 -0.04151 -0.00964 -0.05271
Cl6 -0.03620 0.00441 0.00475
Cl7 0.04468 0.01257 0.09046
Cl8 -0.04493 0.02041 -0.04456
Ti1 -0.00323 0.00951 0.04805
Ti2 0.02454 0.05392 0.01125
Ti3 -0.00074 0.00823 0.06292
Ti4 -0.02525 0.00820 -0.04739
Ti5 0.00230 0.00964 0.02821
Ti6 -0.00994 -0.00262 0.05401
Ti7 0.02546 -0.00278 0.01203
Ti8 -0.03753 0.01229 -0.07310
V1 0.00722 -0.00241 0.00036
V2 0.00035 0.00132 0.01554
Nb1 0.02667 0.01892 -0.00901
Nb2 -0.01511 0.02944 -0.06964
Ta1 -0.01252 -0.00430 0.01415
Ta2 0.01097 -0.01489 0.02766

strain yz +2%
b1 4×4×4 0.73972159 212.30187033 213.04159193
b2 4×4×4 0.03803894 220.07849026 220.11652920
b3 4×4×4 0.16187742 219.97667606 220.13855348
stress 0.1298 -0.2024 -0.1010 0.9021 -0.0776 -0.1751
P1 -0.04574 0.02347 0.07545
P2 -0.03978 0.03300 0.05970
S1 -0.00744 -0.03080 0.03124
S2 0.00495 0.00247 -0.05426
S3 -0.02490 -0.01089 -0.01772
S4 -0.00749 0.01198 0.01393
S5 -0.04857 0.04517 0.09518
S6 0.03844 -0.05676 -0.08748
S7 0.00118 -0.02541 -0.01588
S8 0.04201 0.09987 -0.07068
S9 0.00054 0.00734 -0.01512
S10 -0.00403 -0.00642 -0.02433
S11 -0.01776 0.03544 -0.03071
S12 0.00961 -0.00865 0.02032
S13 -0.05300 0.08163 0.06993
S14 0.02789 -0.06010 -0.07504
S15 0.01595 0.01293 -0.00048
S16 0.01886 -0.02704 0.08405
S17 -0.00921 -0.03827 0.03269
S18 -0.00401 -0.03140 -0.01403
S19 -0.02258 -0.01650 -0.01471
S20 -0.01662 -0.02752 0.02882
S21 -0.04812 0.04410 0.08959
S22 0.04503 -0.08231 -0.08132
S23 0.00236 -0.03890 -0.00757
S24 0.02327 0.11020 -0.04799
S25 0.00353 0.00477 -0.00657
S26 0.00134 -0.00575 -0.03093
S27 -0.01526 0.03139 -0.03609
S28 0.01400 0.00225 0.02868
S29 -0.05549 0.08374 0.06789
S30 0.03808 -0.05732 -0.08520
S31 0.03409 0.02567 -0.01281
S32 0.03154 -0.04469 0.07253
Cl1 -0.02173 -0.00498 0.01072
Cl2 0.01186 -0.03548 0.00174
Cl3 0.01218 0.00964 -0.00913
Cl4 0.01612 -0.00997 -0.01924
Cl5 -0.02135 -0.00222 0.01046
Cl6 0.01851 -0.04598 0.00387
Cl7 0.01111 0.00583 -0.01613
Cl8 0.01658 -0.00824 -0.02416
Ti1 0.07024 0.00000 -0.00426
Ti2 -0.02694 -0.00217 0.01023
Ti3 -0.03104 -0.02667 0.01554
Ti4 -0.02863 0.01370 -0.03819
Ti5 0.07275 0.00538 -0.00744
Ti6 -0.04235 -0.05297 0.00328
Ti7 -0.02778 0.01490 0.01030
Ti8 -0.01886 0.00887 -0.04656
V1 -0.00204 0.01614 0.01246
V2 0.00418 0.00495 0.00495
Nb1 -0.04512 -0.02945 0.00117
Nb2 -0.02996 -0.02122 0.00082
Ta1 0.05723 0.03036 0.01222
Ta2 0.07239 0.04291 0.02622

strain yz -2%
b1 4×4×4 0.74660572 212.30187033 213.04847605
b2 4×4×4 0.02866140 220.07849026 220.10715166
b3 4×4×4 0.15681471 219.97667606 220.13349077
stress -0.1454 0.1693 0.0446 -0.8801 0.0825 0.1778
P1 0.03968 -0.02363 -0.06992
P2 0.04121 -0.03625 -0.05975
S1 0.00814 0.02762 -0.03325
S2 -0.00669 0.00069 0.05909
S3 0.02383 0.00966 0.01490
S4 0.00867 -0.01312 -0.01475
S5 0.04539 -0.04733 -0.09318
S6 -0.03440 0.06056 0.08817
S7 -0.00439 0.03314 0.00856
S8 -0.03459 -0.09651 0.06356
S9 -0.00367 -0.01060 0.01081
S10 0.00429 0.00987 0.02754
S11 0.02035 -0.04020 0.02496
S12 -0.01416 0.00892 -0.01937
S13 0.05484 -0.08082 -0.07057
S14 -0.02536 0.06052 0.07500
S15 -0.01041 -0.02043 0.00994
S16 -0.01704 0.02227 -0.08871
S17 0.00610 0.03251 -0.03375
S18 0.00353 0.03786 0.01905
S19 0.02671 0.00866 0.01280
S20 0.01286 0.02645 -0.02957
S21 0.04792 -0.04431 -0.09055
S22 -0.04432 0.08356 0.07969
S23 -0.00626 0.03844 0.00812
S24 -0.02061 -0.10587 0.04404
S25 -0.00336 -0.00742 0.00382
S26 -0.00104 0.00973 0.03317
S27 0.01744 -0.02990 0.03209
S28 -0.01662 -0.00009 -0.02855
S29 0.05503 -0.08453 -0.06896
S30 -0.03787 0.05877 0.08336
S31 -0.03033 -0.01495 0.01459
S32 -0.02817 0.04372 -0.07186
Cl1 0.01597 0.00485 -0.01502
Cl2 -0.01421 0.03924 0.00148
Cl3 -0.00554 -0.01036 0.02231
Cl4 -0.01566 0.00794 0.02237
Cl5 0.02017 0.00057 -0.01198
Cl6 -0.02426 0.04469 0.00097
Cl7 -0.00972 -0.00959 0.01287
Cl8 -0.01818 0.00855 0.02401
Ti1 -0.06651 0.00262 0.00435
Ti2 0.02397 0.00041 -0.00613
Ti3 0.03567 0.03641 -0.01484
Ti4 0.02912 0.00107 0.04155
Ti5 -0.06849 -0.00191 0.00889
Ti6 0.03776 0.04317 -0.00110
Ti7 0.02799 -0.01419 -0.01323
Ti8 0.01064 -0.01287 0.03822
V1 0.00475 -0.01707 -0.01363
V2 -0.00844 -0.00954 -0.00311
Nb1 0.03614 0.02605 -0.00201
Nb2 0.02811 0.01562 0.00400
Ta1 -0.05631 -0.02896 -0.01615
Ta2 -0.05967 -0.04374 -0.02441

strain xz +2%
b1 4×4×4 0.73772063 212.30187033 213.03959096
b2 4×4×4 0.03452836 220.07849026 220.11301862
b3 4×4×4 0.15594911 219.97667606 220.13262517
stress -0.3826 -0.1934 0.3402 -0.0824 1.0604 0.1701
P1 0.10724 -0.05675 0.03712
P2 0.12272 -0.04091 0.04331
S1 -0.08792 0.02854 0.11902
S2 0.10811 -0.03927 -0.08140
S3 -0.03960 -0.03329 -0.07785
S4 0.00696 0.04068 0.15898
S5 0.18520 -0.07017 -0.05959
S6 -0.18713 0.07900 0.03069
S7 0.00858 0.01139 0.19244
S8 0.02839 0.05063 -0.14179
S9 -0.04314 0.02988 0.14016
S10 0.10174 -0.03661 -0.10607
S11 0.01336 -0.02819 -0.02092
S12 0.02412 0.03291 0.00997
S13 0.18571 -0.06781 -0.05581
S14 -0.18557 0.07028 0.06015
S15 -0.02228 -0.02518 -0.14521
S16 -0.02704 -0.00159 -0.21705
S17 -0.10514 0.02490 0.11986
S18 0.03624 -0.03641 -0.11010
S19 -0.04176 -0.04296 -0.06827
S20 -0.02789 0.03765 0.10638
S21 0.19203 -0.07416 -0.05515
S22 -0.17889 0.08055 0.06010
S23 0.00272 0.00036 0.17889
S24 0.05134 0.00902 -0.14716
S25 -0.04954 0.02913 0.13173
S26 0.07636 -0.02916 -0.10616
S27 0.02052 -0.01967 -0.03916
S28 0.03506 0.05435 0.02268
S29 0.17559 -0.06488 -0.05449
S30 -0.17888 0.07388 0.04820
S31 -0.02050 -0.00324 -0.14554
S32 -0.06229 0.01969 -0.20434
Cl1 0.03398 -0.02352 0.09640
Cl2 -0.07776 0.02223 0.08143
Cl3 -0.03223 -0.00561 -0.08077
Cl4 0.00441 0.00688 0.06821
Cl5 0.02500 -0.02857 0.09306
Cl6 -0.07142 0.02313 0.07265
Cl7 -0.02965 -0.00707 -0.07946
Cl8 -0.00299 0.01219 0.06761
Ti1 -0.06719 0.02987 -0.00129
Ti2 -0.01094 -0.03244 0.00118
Ti3 0.01401 -0.00806 -0.03015
Ti4 0.02361 0.01682 0.04213
Ti5 -0.05293 0.03428 -0.00309
Ti6 0.01266 -0.00638 -0.00639
Ti7 0.03858 -0.01405 -0.00861
Ti8 0.01512 0.00314 0.06092
V1 0.01575 0.00049 -0.00680
V2 0.00340 0.00942 -0.00659
Nb1 -0.02127 -0.04368 -0.02248
Nb2 0.00078 -0.04867 0.00544
Ta1 -0.02399 0.01942 0.02913
Ta2 -0.02133 0.03756 0.00375

strain xz -2%
b1 4×4×4 0.74763228 212.30187033 213.04950262
b2 4×4×4 0.03211105 220.07849026 220.11060131
b3 4×4×4 0.16372509 219.97667606 220.14040115
stress 0.3082 0.1783 -0.4401 0.0772 -1.1071 -0.1504
P1 -0.10474 0.05884 -0.04392
P2 -0.11510 0.04387 -0.05328
S1 0.07528 -0.02155 -0.13355
S2 -0.09496 0.03433 0.09667
S3 0.04355 0.03268 0.08727
S4 -0.01197 -0.03525 -0.16771
S5 -0.18422 0.06718 0.05886
S6 0.18847 -0.07544 -0.03092
S7 -0.02119 -0.01104 -0.19670
S8 -0.02035 -0.05458 0.14298
S9 0.01968 -0.02899 -0.15760
S10 -0.08461 0.03249 0.11937
S11 -0.01293 0.02742 0.02394
S12 -0.02696 -0.03043 -0.01247
S13 -0.18090 0.06648 0.05509
S14 0.18194 -0.06936 -0.06104
S15 0.03653 0.01209 0.16688
S16 0.03807 -0.00419 0.21895
S17 0.08846 -0.02105 -0.13286
S18 -0.01762 0.03797 0.12724
S19 0.04504 0.03926 0.07489
S20 0.01703 -0.03488 -0.11046
S21 -0.18848 0.07225 0.05285
S22 0.17764 -0.07836 -0.06276
S23 -0.01184 -0.00210 -0.18351
S24 -0.04318 -0.01437 0.14915
S25 0.02910 -0.02821 -0.14693
S26 -0.05767 0.02840 0.12166
S27 -0.01622 0.02360 0.04359
S28 -0.03825 -0.05072 -0.03165
S29 -0.17289 0.06201 0.05429
S30 0.17682 -0.06847 -0.04761
S31 0.03174 -0.00171 0.16085
S32 0.07249 -0.02033 0.21098
Cl1 -0.04055 0.02072 -0.10536
Cl2 0.06829 -0.01576 -0.07816
Cl3 0.04352 0.00012 0.09828
Cl4 -0.00255 -0.01029 -0.07844
Cl5 -0.03073 0.02900 -0.09958
Cl6 0.06388 -0.01910 -0.07269
Cl7 0.03347 0.00190 0.09156
Cl8 0.00230 -0.01337 -0.07647
Ti1 0.07438 -0.03206 0.00903
Ti2 -0.00220 0.03601 -0.00728
Ti3 -0.01154 0.02037 0.01897
Ti4 -0.03489 -0.00288 -0.04815
Ti5 0.06332 -0.03493 0.00785
Ti6 -0.00971 0.00971 0.00064
Ti7 -0.05009 0.01446 0.00692
Ti8 -0.02907 -0.00129 -0.06761
V1 -0.01060 -0.00227 0.00869
V2 -0.00222 -0.01115 0.00975
Nb1 0.00390 0.04203 0.02373
Nb2 -0.01529 0.04975 -0.00924
Ta1 0.03063 -0.02485 -0.02778
Ta2 0.03794 -0.04403 0.00276

strain xy +2%
b1 4×4×4 0.73679638 212.30187033 213.03866671
b2 4×4×4 0.03208189 220.07849026 220.11057215
b3 4×4×4 0.15978715 219.97667606 220.13646320
stress -0.4762 0.2528 -0.1148 -0.1755 0.1773 1.1284
P1 0.13904 0.03183 -0.03645
P2 0.12906 0.01848 -0.05861
S1 -0.06492 0.14090 0.02903
S2 0.05219 -0.12421 -0.03178
S3 0.01949 -0.06221 -0.04235
S4 -0.02477 0.11897 0.04611
S5 0.20887 -0.07779 -0.06529
S6 -0.20886 0.08706 0.07438
S7 0.00571 0.15884 0.00419
S8 -0.05719 -0.19680 0.02587
S9 -0.11017 0.12240 0.02923
S10 0.11565 -0.11872 -0.03485
S11 -0.04066 -0.08233 -0.03602
S12 0.03051 0.01976 0.03208
S13 0.22171 -0.07556 -0.07332
S14 -0.21317 0.08245 0.06943
S15 -0.00361 -0.14891 -0.00306
S16 0.05114 -0.14940 -0.00712
S17 -0.05895 0.14652 0.02817
S18 0.11595 -0.09630 -0.04263
S19 0.00906 -0.03231 -0.03707
S20 0.00310 0.16773 0.03176
S21 0.21773 -0.07682 -0.07050
S22 -0.21808 0.05430 0.08143
S23 0.00326 0.18236 -0.00058
S24 -0.01898 -0.20960 0.00942
S25 -0.10033 0.13418 0.02835
S26 0.08669 -0.11760 -0.03062
S27 -0.03794 -0.09258 -0.02781
S28 0.04183 0.03734 0.05572
S29 0.22000 -0.08185 -0.06852
S30 -0.21062 0.07278 0.07357
S31 -0.02296 -0.14707 -0.00426
S32 0.01672 -0.12752 0.04322
Cl1 0.02298 0.09303 -0.03117
Cl2 -0.01525 0.06992 0.01481
Cl3 -0.03587 -0.09289 -0.00509
Cl4 -0.07252 0.08326 0.01389
Cl5 0.02866 0.08546 -0.02364
Cl6 -0.03376 0.10215 0.02436
Cl7 -0.03153 -0.07803 -0.00418
Cl8 -0.08071 0.08724 0.02131
Ti1 -0.05898 0.00979 0.02811
Ti2 0.03377 -0.01392 -0.01100
Ti3 0.03074 0.04062 0.00199
Ti4 0.02323 -0.00460 0.01043
Ti5 -0.08012 0.00640 0.03414
Ti6 0.01902 0.04381 0.00189
Ti7 -0.00144 -0.00406 -0.03748
Ti8 0.00646 0.00632 -0.01560
V1 0.01859 -0.00577 0.00003
V2 -0.00757 0.00370 0.01360
Nb1 -0.00554 -0.00987 -0.04897
Nb2 -0.01655 -0.03172 -0.04256
Ta1 -0.01699 0.03350 0.02614
Ta2 -0.02313 0.01729 0.03784

strain xy -2%
b1 4×4×4 0.74870087 212.30187033 213.05057120
b2 4×4×4 0.03604522 220.07849026 220.11453548
b3 4×4×4 0.15848089 219.97667606 220.13515695
stress 0.3887 -0.3467 0.0912 0.1781 -0.1446 -1.1533
P1 -0.13413 -0.03719 0.04443
P2 -0.11899 -0.02809 0.05932
S1 0.04336 -0.15376 -0.02632
S2 -0.03369 0.13689 0.03125
S3 -0.01490 0.06307 0.03657
S4 0.01595 -0.12165 -0.04120
S5 -0.20636 0.07474 0.06388
S6 0.20964 -0.08495 -0.07234
S7 -0.01465 -0.15965 -0.00047
S8 0.06881 0.19883 -0.03097
S9 0.09249 -0.13393 -0.02317
S10 -0.09717 0.12852 0.03073
S11 0.04440 0.08751 0.03087
S12 -0.03334 -0.02279 -0.02732
S13 -0.21419 0.07421 0.07121
S14 0.20795 -0.08130 -0.06950
S15 0.01218 0.14892 -0.00144
S16 -0.04124 0.14600 -0.00399
S17 0.03370 -0.16188 -0.02302
S18 -0.09908 0.10960 0.04038
S19 -0.00675 0.03451 0.03419
S20 -0.01385 -0.17473 -0.02447
S21 -0.21086 0.07562 0.06673
S22 0.21302 -0.05355 -0.08201
S23 -0.01302 -0.18180 -0.00502
S24 0.02908 0.21270 -0.01346
S25 0.08390 -0.14450 -0.02164
S26 -0.06649 0.13132 0.02753
S27 0.04296 0.10122 0.02334
S28 -0.04519 -0.04450 -0.04983
S29 -0.21396 0.07815 0.06742
S30 0.20634 -0.06868 -0.07157
S31 0.03548 0.16067 -0.00592
S32 -0.00977 0.12981 -0.04774
Cl1 -0.02978 -0.09605 0.02893
Cl2 0.01314 -0.08022 -0.01351
Cl3 0.04083 0.09764 0.00337
Cl4 0.06567 -0.08243 -0.00980
Cl5 -0.03526 -0.09182 0.02450
Cl6 0.02456 -0.10265 -0.01690
Cl7 0.03623 0.08744 0.00186
Cl8 0.07124 -0.08287 -0.01461
Ti1 0.06690 -0.00623 -0.03086
Ti2 -0.04911 0.01475 0.01319
Ti3 -0.03093 -0.03899 -0.00645
Ti4 -0.01304 0.00535 0.00135
Ti5 0.08969 -0.00051 -0.03715
Ti6 -0.03772 -0.05079 0.00894
Ti7 -0.01004 0.00032 0.04097
Ti8 -0.00504 -0.00504 0.01710
V1 -0.01284 0.00699 -0.00248
V2 0.00529 -0.00274 -0.01383
Nb1 -0.01672 0.00507 0.05192
Nb2 0.00401 0.03336 0.04417
Ta1 0.03154 -0.03232 -0.03374
Ta2 0.03978 -0.01757 -0.04349
```

A change of one cycle is a polarisation of one electron's charge times that vector over the volume. For the strain xx the phases change by 0.01395, -0.00190, -0.00199 over 2%. Multiplying by the unstrained vectors, dividing by 1167.60 Å³ and by the strain, and taking 1 e/Å² as 16.022 C/m² gives 0.087, -0.018, -0.015 C/m² along x, y and z. Here and below a 3×6 matrix has the polarisation along x, y and z as rows and the strains xx, yy, zz, yz, xz and xy as columns. With the atoms held, and averaged over the symmetry, the piezoelectric tensor e in C/m² is:

```
 0.087  -0.004  -0.006  -0.005  -0.042  -0.045
-0.018  -0.019   0.034   0.038   0.005  -0.013
-0.015   0.057  -0.032   0.018  -0.028   0.005
```

Real atoms don't stay put. The strain's forces on them, Λ, shift them by Φ⁻¹Λ, where Φ is the force constants, and the Born charges turn those shifts into a polarisation. The shifts, in Å for a strain of 1, are the following for one atom of each site, along x, y and z:

| Site | xx | yy | zz | yz | xz | xy |
| --- | --- | --- | --- | --- | --- | --- |
| P1 | -1.53 0.18 0.15 | -1.05 0.30 -0.81 | -1.11 -0.75 0.62 | 0.26 0.10 0.20 | 0.49 0.73 -1.26 | 0.60 -0.96 0.73 |
| P2 | -1.61 0.17 0.14 | -1.09 0.57 -0.75 | -1.15 -0.79 0.36 | 0.29 -0.01 0.25 | 0.40 0.71 -1.25 | 0.66 -1.00 0.72 |
| S1 | 2.72 0.42 -0.08 | -0.36 3.21 0.01 | -0.03 0.53 2.39 | -0.75 0.59 1.18 | 0.64 -1.01 1.47 | 0.93 1.30 -0.95 |
| S2 | -2.64 -0.14 0.12 | 0.32 -2.98 0.02 | 0.14 -0.38 -1.86 | 0.66 -0.76 -1.42 | -0.47 0.82 -1.42 | -0.78 -1.23 0.85 |
| S3 | 0.51 0.33 0.31 | -0.07 -0.21 0.40 | 0.17 0.44 -0.75 | 0.07 0.26 0.20 | -0.27 -0.37 0.19 | -0.11 -0.17 -0.43 |
| S4 | -0.33 -0.32 -0.35 | -0.39 0.41 -0.11 | -0.38 -0.31 1.38 | 0.07 -0.16 -0.34 | 0.32 0.47 -0.05 | 0.30 0.12 0.41 |
| S5 | 0.80 0.17 0.29 | -0.67 3.49 -0.51 | -0.30 0.03 2.64 | -0.93 0.50 1.16 | 1.05 -0.53 0.39 | 1.28 0.19 -0.61 |
| S6 | -0.88 -0.19 -0.13 | 0.64 -3.23 0.68 | 0.40 0.03 -1.97 | 0.87 -0.53 -1.29 | -0.80 0.55 -0.41 | -1.11 -0.07 0.50 |
| S7 | 2.72 -0.21 -0.11 | 0.70 0.93 0.64 | 0.73 0.62 0.72 | -0.04 0.38 0.33 | -0.16 -0.77 1.65 | -0.19 1.38 -0.78 |
| S8 | -2.38 0.17 0.10 | -0.86 -1.19 -0.38 | -1.04 -1.22 -0.31 | 0.19 0.20 -0.71 | 0.34 0.95 -1.72 | 0.16 -1.55 0.73 |
| S9 | 2.85 -0.15 0.30 | -0.46 2.84 0.46 | -0.18 0.46 3.02 | -0.65 0.87 0.80 | 0.84 -1.06 1.61 | 0.76 1.16 -1.06 |
| S10 | -2.76 0.28 0.23 | 0.70 -2.79 -0.16 | 0.63 -0.40 -2.45 | 0.44 -0.59 -0.86 | -0.55 0.84 -1.50 | -0.66 -1.21 0.88 |
| S11 | 0.66 0.31 0.12 | 0.22 -0.71 0.44 | 0.09 0.19 -0.25 | 0.08 0.47 0.05 | -0.12 -0.43 0.08 | -0.41 0.05 -0.41 |
| S12 | -0.58 -0.23 -0.20 | -0.10 0.73 -0.42 | 0.06 -0.26 0.92 | -0.28 -0.38 -0.16 | 0.34 0.47 -0.14 | 0.41 0.00 0.46 |
| S13 | 1.02 0.36 0.02 | -0.91 2.74 -0.22 | -0.55 -0.24 3.22 | -0.80 0.81 0.90 | 1.23 -0.48 0.42 | 1.25 0.11 -0.46 |
| S14 | -0.95 -0.09 -0.07 | 1.44 -2.58 0.57 | 1.37 0.42 -2.38 | 0.39 -0.67 -1.00 | -0.96 0.55 -0.38 | -1.17 -0.20 0.54 |
| S15 | -1.19 0.91 0.78 | -0.12 -1.14 1.02 | -0.33 0.93 -1.48 | 0.13 0.27 -0.07 | 0.01 -0.66 -0.59 | -0.02 -0.83 -0.62 |
| S16 | -2.50 0.23 0.22 | -0.93 -0.87 -1.03 | -0.81 -0.32 -1.00 | 0.20 -0.51 0.26 | 0.18 0.66 -1.91 | 0.43 -1.33 0.89 |
| S17 | 2.83 0.35 -0.10 | -0.40 3.38 0.29 | -0.28 0.68 2.46 | -0.63 0.54 1.10 | 0.63 -1.07 1.55 | 0.98 1.21 -1.08 |
| S18 | -2.64 0.09 -0.13 | 0.33 -2.43 -0.27 | 0.16 0.01 -2.66 | 0.66 -1.22 -0.94 | -0.64 0.76 -1.53 | -0.58 -1.18 0.81 |
| S19 | 0.67 0.21 0.27 | 0.16 -0.13 0.35 | 0.17 0.29 -0.91 | 0.08 0.19 0.25 | -0.34 -0.36 0.21 | -0.18 -0.08 -0.41 |
| S20 | -0.39 -0.37 -0.25 | -0.41 1.21 -0.50 | -0.40 0.11 0.46 | 0.09 -0.58 0.04 | 0.19 0.43 0.02 | 0.42 0.06 0.44 |
| S21 | 0.93 0.10 0.29 | -0.84 3.44 -0.44 | -0.71 -0.03 2.42 | -0.80 0.52 1.10 | 1.06 -0.49 0.33 | 1.47 0.25 -0.49 |
| S22 | -0.87 -0.14 -0.16 | 0.69 -2.29 0.16 | 0.41 0.56 -3.05 | 0.87 -1.00 -0.84 | -0.89 0.54 -0.25 | -0.96 -0.26 0.59 |
| S23 | 2.91 -0.34 -0.26 | 0.68 0.95 0.59 | 0.68 0.67 0.69 | -0.11 0.28 0.31 | -0.20 -0.77 1.66 | -0.28 1.33 -0.76 |
| S24 | -2.55 0.23 0.16 | -0.74 -1.00 -0.34 | -1.01 -1.21 -0.48 | 0.16 0.15 -0.59 | 0.29 0.87 -1.71 | 0.29 -1.58 0.74 |
| S25 | 2.71 0.09 0.48 | -0.30 2.77 0.31 | -0.06 0.26 3.04 | -0.72 0.90 0.81 | 0.83 -0.91 1.70 | 0.78 1.13 -0.99 |
| S26 | -3.15 0.26 0.21 | 0.71 -3.00 -0.45 | 0.55 -0.74 -2.70 | 0.46 -0.54 -0.79 | -0.60 0.83 -1.41 | -0.75 -1.11 0.87 |
| S27 | 0.54 0.38 0.23 | 0.20 -0.60 0.61 | 0.01 0.24 -0.33 | 0.08 0.39 0.00 | -0.06 -0.42 0.05 | -0.29 0.03 -0.40 |
| S28 | -0.52 -0.26 -0.23 | -0.03 0.73 -0.52 | -0.01 -0.30 0.91 | -0.21 -0.30 -0.09 | 0.33 0.43 -0.10 | 0.39 0.06 0.45 |
| S29 | 0.74 0.32 0.11 | -0.59 3.00 -0.14 | -0.37 -0.28 3.35 | -0.91 0.75 0.84 | 1.09 -0.57 0.40 | 1.25 0.20 -0.55 |
| S30 | -1.28 -0.23 -0.19 | 1.19 -2.87 0.27 | 1.05 0.13 -2.64 | 0.53 -0.61 -0.92 | -0.98 0.55 -0.36 | -1.22 -0.17 0.57 |
| S31 | -1.15 0.83 0.70 | -0.31 -1.06 0.84 | -0.31 0.71 -1.29 | 0.17 0.16 -0.14 | -0.08 -0.52 -0.62 | -0.10 -0.83 -0.58 |
| S32 | -2.39 0.12 0.10 | -1.01 -0.73 -1.06 | -0.92 -0.38 -1.25 | 0.22 -0.65 0.30 | 0.07 0.71 -1.89 | 0.37 -1.44 0.96 |
| Cl1 | 2.01 -0.24 -0.16 | 0.76 1.01 0.27 | 0.79 0.55 1.17 | -0.27 0.31 0.32 | -0.11 -0.81 1.47 | -0.33 1.39 -0.70 |
| Cl2 | 1.43 -1.19 -1.16 | 0.16 0.86 -0.91 | 0.79 -0.74 -0.08 | -0.13 -0.62 0.08 | -0.72 0.68 0.87 | -0.17 0.82 0.45 |
| Cl3 | -0.62 0.63 0.59 | -0.29 -1.69 1.05 | -0.47 0.80 -2.13 | 0.53 0.20 -0.14 | -0.38 -0.56 -0.30 | -0.44 -0.64 -0.57 |
| Cl4 | 1.47 -1.29 -0.94 | 0.73 -0.22 -0.74 | -0.11 -0.81 1.10 | -0.01 -0.06 -0.28 | 0.06 0.48 0.66 | -0.68 1.07 0.60 |
| Cl5 | 2.07 -0.18 -0.16 | 0.89 1.26 0.42 | 0.80 0.39 0.95 | -0.28 0.25 0.34 | -0.15 -0.68 1.56 | -0.23 1.21 -0.72 |
| Cl6 | 1.35 -1.12 -1.10 | 0.07 0.69 -1.08 | 0.60 -0.60 -0.12 | 0.06 -0.57 0.22 | -0.74 0.65 0.73 | -0.11 1.11 0.58 |
| Cl7 | -0.72 0.73 0.60 | -0.31 -1.81 1.04 | -0.40 0.70 -2.11 | 0.52 0.29 -0.23 | -0.31 -0.52 -0.31 | -0.31 -0.54 -0.60 |
| Cl8 | 1.44 -1.37 -1.00 | 0.69 -0.31 -0.87 | 0.11 -0.80 1.20 | -0.15 -0.06 -0.35 | -0.11 0.37 0.63 | -0.76 1.11 0.66 |
| Ti1 | 0.76 0.47 0.36 | -0.37 1.40 -0.04 | -0.07 0.09 1.18 | -0.16 0.58 0.69 | 0.28 -0.58 0.61 | 0.48 0.30 -0.66 |
| Ti2 | -1.24 -0.31 -0.16 | -0.11 -1.43 0.05 | 0.13 -0.34 -0.93 | 0.24 -0.30 -0.69 | -0.22 0.61 -0.61 | -0.22 -0.38 0.56 |
| Ti3 | 1.04 0.10 0.19 | 0.48 0.26 0.83 | 0.37 0.34 -0.85 | 0.05 0.14 0.23 | -0.46 -0.33 0.75 | -0.39 0.34 -0.65 |
| Ti4 | 1.04 -0.02 0.04 | 0.47 -0.72 0.36 | 0.63 0.64 0.13 | -0.03 0.32 -0.02 | -0.37 -0.62 0.47 | -0.65 0.58 -0.38 |
| Ti5 | 0.82 0.46 0.40 | -0.25 1.47 0.14 | -0.25 0.00 1.20 | -0.11 0.53 0.59 | 0.41 -0.63 0.56 | 0.37 0.37 -0.59 |
| Ti6 | 1.02 0.08 0.05 | 0.70 0.23 0.65 | 0.48 0.24 -0.87 | -0.11 0.05 0.14 | -0.49 -0.28 0.75 | -0.46 0.28 -0.58 |
| Ti7 | -1.25 -0.19 -0.27 | 0.14 -1.21 -0.26 | -0.10 0.01 -1.31 | 0.21 -0.57 -0.36 | -0.18 0.57 -0.55 | -0.24 -0.44 0.61 |
| Ti8 | 1.03 0.10 0.11 | 0.57 -0.77 0.61 | 0.53 0.65 0.07 | 0.13 0.39 -0.08 | -0.32 -0.61 0.48 | -0.56 0.60 -0.42 |
| V1 | -1.15 -0.28 -0.24 | -0.54 -0.10 -0.59 | -0.40 -0.51 0.11 | -0.29 -0.40 -0.26 | 0.19 0.47 -0.60 | 0.27 -0.43 0.46 |
| V2 | -1.11 -0.27 -0.23 | -0.36 -0.37 -0.57 | -0.45 -0.45 -0.12 | -0.20 -0.34 -0.21 | 0.23 0.45 -0.57 | 0.30 -0.25 0.48 |
| Nb1 | -1.42 -0.23 -0.32 | 0.22 -1.39 -0.11 | 0.06 -0.15 -0.84 | 0.22 -0.45 -0.55 | -0.19 0.52 -0.63 | -0.39 -0.39 0.54 |
| Nb2 | -1.42 -0.34 -0.18 | 0.15 -1.04 -0.13 | 0.15 -0.13 -1.16 | 0.22 -0.53 -0.55 | -0.33 0.53 -0.59 | -0.24 -0.45 0.55 |
| Ta1 | 1.50 0.36 0.32 | -0.06 1.51 0.18 | 0.15 0.21 1.33 | -0.34 0.48 0.56 | 0.36 -0.57 0.69 | 0.44 0.47 -0.59 |
| Ta2 | 1.64 0.25 0.21 | -0.08 1.49 0.16 | -0.03 0.19 1.25 | -0.26 0.54 0.62 | 0.34 -0.57 0.68 | 0.40 0.47 -0.57 |

They add this to e, in C/m²:

```
-0.156  -0.003   0.026  -0.013   0.002   0.011
 0.025   0.015  -0.066   0.009  -0.014  -0.032
 0.029  -0.029   0.041   0.017  -0.030  -0.026
```

So the whole tensor is:

```
-0.069  -0.007   0.020  -0.018  -0.040  -0.034
 0.008  -0.004  -0.032   0.046  -0.009  -0.045
 0.013   0.029   0.009   0.036  -0.058  -0.021
```

Its largest entry has a size of 0.07 ± 0.01 C/m². Worked out again, it changes by 0.001 with every frequency raised by 0.11%, as the tests moved the first frozen mode, with its noise added in quadrature; by 0.001 with the field's response from the other k-mesh. In quadrature those give 0.001.

The same shifts lower the elastic constants by ΛᵀΦ⁻¹Λ/V, from a mean of 167.0 GPa for C₁₁, C₂₂ and C₃₃ with the atoms held to 60.2. At zero field, in GPa, they are:

```
 42.1   17.5   15.3    5.6   -5.3   -6.4
 17.5   64.0   24.6  -14.0   -0.2   -2.8
 15.3   24.6   74.3  -17.1   -1.7    0.4
  5.6  -14.0  -17.1   32.0   -2.5   -2.5
 -5.3   -0.2   -1.7   -2.5   17.2    3.5
 -6.4   -2.8    0.4   -2.5    3.5   18.7
```

The response to a stress is d = e C⁻¹, in pC/N:

```
-2.63   0.24   0.68  -0.03  -2.59  -2.19
-0.46   0.31  -0.09   1.44   0.05  -2.34
-0.82   0.86   0.28   1.49  -3.24  -0.46
```

Over all directions, the largest longitudinal coefficient, the charge on two faces for a force across them, is 3.8 ± 0.1 pC/N, along (-0.91, -0.22, -0.35). Worked out again, it changes by 0.08 with every frequency raised by 0.11%, as the tests moved the first frozen mode, with its noise added in quadrature. The strained cells' mesh, cutoff and step weren't tested, and aren't in these error bars. In Kelvin's form, which doubles the shear constants, the lowest eigenvalue of the elastic constants is 21.7 GPa.

The log of the vibrations tells of the spins and the U.

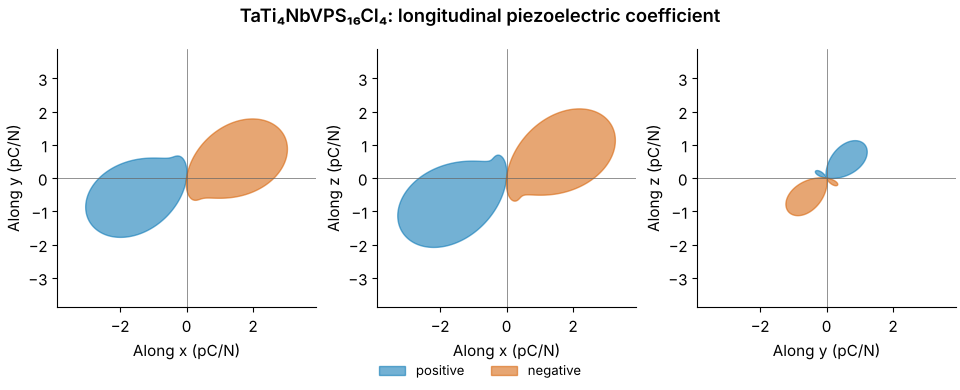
The longitudinal piezoelectric coefficient of ordering F1-1 (P1) in the three Cartesian planes. The distance from the centre is its size along that direction, and the colour its sign. A plane that looks empty has almost none.

### Polarisation

The point group 1 is polar. A polarisation has a meaning only against a non-polar reference, and no centrosymmetric arrangement was found in this cell, so none is given.

### Second harmonics

The second-harmonic coefficients weren't calculated, since third-order perturbation theory was used only without spin.

These values belong to single orderings and aren't averaged. A disordered crystal that holds each ordering and its inverse equally has no net piezoelectricity, polarisation or second harmonic.

The error bars are numerical, and rounded up. They leave out the functional's own error, which is usually the larger, and all effects of temperature.

```
Our DFT code, r²SCAN+rVV10+U with spin, the stress and forces of a strained cell: 56 atoms (P1 at rest), 4×4×4 k-points, 500 eV, 146 s (median of 12 runs) on one NVIDIA GB200 GPU
```

### Limits

All values are at 0 K, for a single domain.

## Infrared spectrum and reflectivity: polymorph F1 of TaTi4NbVPS16Cl4

Polymorph F1 of TaTi4NbVPS16Cl4 has several orderings, and each that is calculated stands for those nearest to it. At 300 K, ordering F1-1 (P1) stands for 92% of the polymorph. Orderings that stand for the other 8% weren't taken further.

### The lines

A vibration absorbs infrared light if it moves charge. Its dipole p is the sum over the atoms of the Born charge times the mass-weighted eigenvector over the root of the mass. The modes are from r²SCAN+rVV10 with a Hubbard U of 4.44 eV on Ti and 4.55 eV on V and the Born charges from HSE06, both in our DFT code. A line's strength, averaged over directions, is 974.88 |p|² in km/mol of cells, with p in e/√amu. For the strongest, at 266 cm⁻¹ (A), that is 974.88 × 0.90172 = 879.1 km/mol, or 439.5 for each of the cell's 2 formula units.

The log of the vibrations tells of the spins and the U.

| cm⁻¹ | µm | Symmetry | Strength (km/mol per formula unit) | Share of all (%) | Share along x, y, z (%) | Kinetic energy and motion |
| --- | --- | --- | --- | --- | --- | --- |
| 58.3 | 171.6 | A | 0.306 | 0.0 | 9 91 0 | S 54% |
| 64.5 | 155.1 | A | 0.0890 | 0.0 | 42 13 45 | S 42%, Cl 15% |
| 65.1 | 153.6 | A | 0.0056 | 0.0 | 26 61 13 | S 45%, Ta 33% |
| 67.2 | 148.8 | A | 0.491 | 0.0 | 4 96 0 | Ta 40%, S 35% |
| 70.6 | 141.6 | A | 0.345 | 0.0 | 0 29 71 | S 39%, Ti 36% |
| 74.3 | 134.6 | A | 0.789 | 0.0 | 20 36 44 | S 40%, Ti 18%, Ta 16% |
| 74.8 | 133.7 | A | 33.3 | 0.5 | 98 1 1 | S 41%, Cl 19% |
| 76.7 | 130.3 | A | 0.610 | 0.0 | 30 6 64 | S 38%, Ti 36% |
| 77.7 | 128.7 | A | 3.12 | 0.0 | 83 2 15 | S 42%, Ti 19%, Cl 16% |
| 82.7 | 120.9 | A | 0.417 | 0.0 | 9 3 88 | S 32%, Cl 25%, Ti 23% |
| 84.2 | 118.8 | A | 0.601 | 0.0 | 2 12 86 | S 46%, Cl 17% |
| 92.2 | 108.5 | A | 0.0058 | 0.0 | 5 35 60 | S 49%, Ti 19% |
| 93.2 | 107.3 | A | 1.14 | 0.0 | 36 17 47 | S 43% |
| 94.1 | 106.3 | A | 0.596 | 0.0 | 9 58 34 | S 45%, Ti 18%, Cl 17% |
| 97.4 | 102.7 | A | 7.06 | 0.1 | 13 50 36 | S 33%, Ti 33%, Cl 18% |
| 100.6 | 99.4 | A | 1.33 | 0.0 | 55 42 2 | S 50%, Cl 27% |
| 102.8 | 97.3 | A | 0.766 | 0.0 | 26 51 23 | S 41%, Cl 22% |
| 105.9 | 94.5 | A | 45.9 | 0.6 | 70 14 16 | Ti 36%, S 33%, Cl 15% |
| 107.9 | 92.6 | A | 9.07 | 0.1 | 29 1 70 | S 53%, Cl 20% |
| 108.3 | 92.4 | A | 19.3 | 0.3 | 56 38 6 | S 54%, Cl 20% |
| 109.4 | 91.4 | A | 7.79 | 0.1 | 62 37 0 | S 41%, Cl 25%, Ti 18% |
| 112.1 | 89.2 | A | 16.5 | 0.2 | 0 41 59 | S 47%, Ti 20% |
| 113.1 | 88.4 | A | 3.33 | 0.0 | 36 8 56 | S 47%, Ti 17% |
| 116.5 | 85.8 | A | 3.33 | 0.0 | 29 10 61 | S 37%, Ta 21% |
| 117.0 | 85.5 | A | 20.0 | 0.3 | 0 58 41 | S 44%, Ti 24%, Cl 18% |
| 118.4 | 84.4 | A | 39.0 | 0.5 | 0 39 61 | S 47%, Ti 26% |
| 120.5 | 83.0 | A | 2.61 | 0.0 | 47 53 0 | S 46%, Ti 16%, Ta 15% |
| 122.1 | 81.9 | A | 11.3 | 0.2 | 1 34 65 | S 45%, Cl 32% |
| 124.2 | 80.5 | A | 6.26 | 0.1 | 2 72 26 | Cl 33%, S 28%, Ti 16% |
| 125.8 | 79.5 | A | 0.645 | 0.0 | 0 66 34 | S 35%, Ta 22%, Cl 19% |
| 126.0 | 79.4 | A | 3.21 | 0.0 | 8 8 84 | S 46%, Ta 25% |
| 128.7 | 77.7 | A | 0.539 | 0.0 | 13 86 1 | S 60%, Cl 25% |
| 132.2 | 75.6 | A | 6.68 | 0.1 | 0 63 37 | S 64% |
| 133.4 | 75.0 | A | 1.53 | 0.0 | 46 8 46 | S 57% |
| 136.5 | 73.2 | A | 3.21 | 0.0 | 41 20 39 | S 63% |
| 138.2 | 72.3 | A | 5.03 | 0.1 | 2 14 84 | Cl 35%, S 34% |
| 141.3 | 70.8 | A | 26.8 | 0.4 | 61 25 13 | S 40%, Cl 30%, Ti 16% |
| 141.7 | 70.6 | A | 9.27 | 0.1 | 73 2 25 | S 47%, Cl 25%, Ti 19% |
| 143.3 | 69.8 | A | 23.5 | 0.3 | 2 32 66 | S 52%, Ti 18%, Cl 16% |
| 143.6 | 69.6 | A | 73.8 | 1.0 | 0 47 53 | S 43%, Cl 21% |
| 148.0 | 67.6 | A | 1.59 | 0.0 | 33 8 59 | S 55% |
| 149.4 | 67.0 | A | 9.48 | 0.1 | 0 24 76 | Cl 47%, S 27%, Ti 18% |
| 150.6 | 66.4 | A | 42.0 | 0.6 | 0 42 58 | Cl 37%, S 30%, Ti 20% |
| 151.2 | 66.1 | A | 3.25 | 0.0 | 20 80 0 | Cl 56%, S 22% |
| 154.3 | 64.8 | A | 9.41 | 0.1 | 54 43 2 | Cl 71%, S 17% |
| 157.4 | 63.5 | A | 6.17 | 0.1 | 11 16 73 | S 45%, Ti 17%, Cl 16% |
| 159.6 | 62.6 | A | 3.61 | 0.0 | 1 66 34 | S 45%, Cl 22% |
| 163.5 | 61.1 | A | 14.4 | 0.2 | 20 72 8 | Cl 44%, S 28% |
| 164.2 | 60.9 | A | 44.1 | 0.6 | 19 31 50 | Cl 61%, S 22% |
| 165.6 | 60.4 | A | 19.8 | 0.3 | 4 39 57 | S 42%, Cl 22%, Ti 20% |
| 166.2 | 60.2 | A | 3.28 | 0.0 | 82 2 17 | S 41%, Cl 30% |
| 167.6 | 59.7 | A | 3.36 | 0.0 | 57 23 20 | S 38%, Cl 33% |
| 169.0 | 59.2 | A | 4.43 | 0.1 | 2 31 66 | Cl 51%, S 29% |
| 170.3 | 58.7 | A | 3.36 | 0.0 | 8 40 52 | S 55% |
| 170.6 | 58.6 | A | 2.30 | 0.0 | 0 53 47 | S 84% |
| 172.4 | 58.0 | A | 11.1 | 0.2 | 0 37 62 | S 44%, Cl 24%, Ti 16% |
| 173.7 | 57.6 | A | 2.77 | 0.0 | 1 30 69 | S 51%, Ti 26%, Cl 18% |
| 183.1 | 54.6 | A | 25.5 | 0.4 | 32 41 27 | S 37%, Cl 31% |
| 186.6 | 53.6 | A | 4.27 | 0.1 | 46 50 4 | S 62%, Cl 17% |
| 188.6 | 53.0 | A | 4.91 | 0.1 | 94 6 0 | S 58%, Cl 20% |
| 189.4 | 52.8 | A | 24.5 | 0.3 | 1 30 69 | S 70% |
| 191.0 | 52.3 | A | 16.1 | 0.2 | 6 48 46 | S 54%, Cl 25% |
| 193.2 | 51.8 | A | 63.8 | 0.9 | 0 43 56 | S 82% |
| 195.7 | 51.1 | A | 12.1 | 0.2 | 2 39 59 | S 78% |
| 198.3 | 50.4 | A | 4.32 | 0.1 | 7 1 93 | Cl 40%, S 35% |
| 200.4 | 49.9 | A | 8.20 | 0.1 | 94 3 3 | S 60% |
| 202.2 | 49.5 | A | 2.73 | 0.0 | 64 2 34 | Cl 55%, S 32% |
| 205.5 | 48.7 | A | 182 | 2.5 | 0 41 59 | S 83% |
| 206.6 | 48.4 | A | 7.99 | 0.1 | 66 1 33 | S 63%, Cl 22% |
| 207.7 | 48.2 | A | 2.82 | 0.0 | 59 21 21 | S 57%, Cl 25% |
| 212.3 | 47.1 | A | 4.69 | 0.1 | 88 3 10 | S 44%, Cl 41% |
| 213.9 | 46.7 | A | 27.2 | 0.4 | 1 56 43 | S 87% |
| 215.4 | 46.4 | A | 8.40 | 0.1 | 51 42 8 | S 47%, Cl 44% |
| 216.3 | 46.2 | A | 8.91 | 0.1 | 18 79 3 | S 49%, Cl 40% |
| 219.2 | 45.6 | A | 1.30 | 0.0 | 0 74 25 | S 47%, Cl 23% |
| 222.3 | 45.0 | A | 68.5 | 0.9 | 0 21 79 | S 65%, Cl 23% |
| 223.6 | 44.7 | A | 126 | 1.7 | 0 75 25 | S 51%, Cl 36% |
| 226.2 | 44.2 | A | 44.5 | 0.6 | 1 29 70 | S 70%, Cl 20% |
| 228.3 | 43.8 | A | 114 | 1.6 | 0 36 64 | S 71% |
| 230.9 | 43.3 | A | 340 | 4.7 | 0 31 69 | S 59%, Cl 25% |
| 233.4 | 42.8 | A | 10.3 | 0.1 | 55 25 19 | S 69%, Cl 16% |
| 235.3 | 42.5 | A | 7.53 | 0.1 | 88 5 7 | S 72% |
| 236.5 | 42.3 | A | 114 | 1.6 | 0 37 63 | S 66%, Cl 16% |
| 237.0 | 42.2 | A | 69.5 | 1.0 | 10 89 1 | S 56%, Cl 26% |
| 237.4 | 42.1 | A | 8.48 | 0.1 | 17 34 49 | S 64%, Cl 22% |
| 238.6 | 41.9 | A | 35.3 | 0.5 | 11 88 1 | S 43%, Cl 36% |
| 239.6 | 41.7 | A | 33.9 | 0.5 | 0 87 13 | S 66% |
| 239.8 | 41.7 | A | 142 | 2.0 | 1 13 87 | S 58%, Cl 22% |
| 240.3 | 41.6 | A | 11.8 | 0.2 | 4 95 1 | S 59%, V 18% |
| 242.4 | 41.3 | A | 58.8 | 0.8 | 2 12 86 | S 71% |
| 245.5 | 40.7 | A | 25.6 | 0.4 | 1 17 82 | S 70% |
| 247.7 | 40.4 | A | 9.94 | 0.1 | 17 83 1 | S 69% |
| 248.6 | 40.2 | A | 162 | 2.2 | 3 36 61 | S 66% |
| 248.8 | 40.2 | A | 55.5 | 0.8 | 30 65 5 | S 76% |
| 250.2 | 40.0 | A | 24.1 | 0.3 | 1 0 98 | S 69% |
| 251.3 | 39.8 | A | 32.1 | 0.4 | 1 98 1 | S 67% |
| 252.7 | 39.6 | A | 20.7 | 0.3 | 3 57 40 | S 69% |
| 253.9 | 39.4 | A | 2.35 | 0.0 | 7 36 57 | S 77% |
| 256.0 | 39.1 | A | 17.2 | 0.2 | 6 6 88 | S 69% |
| 257.7 | 38.8 | A | 28.3 | 0.4 | 45 50 5 | S 74% |
| 259.1 | 38.6 | A | 38.6 | 0.5 | 29 68 3 | S 70% |
| 260.3 | 38.4 | A | 63.2 | 0.9 | 35 42 23 | S 70% |
| 261.4 | 38.3 | A | 46.8 | 0.6 | 42 37 21 | S 73% |
| 264.7 | 37.8 | A | 47.7 | 0.7 | 9 0 91 | S 72% |
| 266.3 | 37.5 | A | 440 | 6.1 | 0 47 53 | S 54%, Ti 24% |
| 268.4 | 37.3 | A | 99.9 | 1.4 | 29 59 12 | S 61%, V 16% |
| 269.2 | 37.2 | A | 287 | 4.0 | 2 25 73 | S 55%, Ti 20% |
| 270.3 | 37.0 | A | 14.8 | 0.2 | 15 35 50 | S 70% |
| 270.6 | 37.0 | A | 93.1 | 1.3 | 5 37 58 | S 63% |
| 272.7 | 36.7 | A | 29.9 | 0.4 | 71 14 15 | S 75% |
| 273.8 | 36.5 | A | 16.1 | 0.2 | 0 79 21 | S 51%, Ti 27% |
| 274.6 | 36.4 | A | 17.7 | 0.2 | 34 17 49 | S 71%, Ti 19% |
| 276.9 | 36.1 | A | 56.9 | 0.8 | 59 25 16 | S 59%, Cl 17% |
| 278.4 | 35.9 | A | 23.4 | 0.3 | 97 2 1 | S 72% |
| 280.6 | 35.6 | A | 25.7 | 0.4 | 4 34 62 | S 75% |
| 283.5 | 35.3 | A | 37.5 | 0.5 | 27 64 9 | S 33%, Ti 32%, Cl 22% |
| 284.0 | 35.2 | A | 62.3 | 0.9 | 55 18 27 | S 37%, Cl 32%, Ti 23% |
| 287.4 | 34.8 | A | 18.4 | 0.3 | 82 12 6 | S 65%, Ti 19% |
| 289.2 | 34.6 | A | 131 | 1.8 | 4 31 66 | S 57%, Ti 27% |
| 291.5 | 34.3 | A | 43.2 | 0.6 | 57 36 7 | S 46%, Ti 37% |
| 295.0 | 33.9 | A | 106 | 1.5 | 2 66 31 | S 49%, Ti 40% |
| 297.2 | 33.6 | A | 9.46 | 0.1 | 1 21 78 | S 52%, Ti 44% |
| 300.9 | 33.2 | A | 155 | 2.1 | 0 37 63 | S 58%, Ti 29% |
| 302.8 | 33.0 | A | 10.8 | 0.1 | 73 16 11 | S 62%, Ti 15% |
| 305.2 | 32.8 | A | 11.2 | 0.2 | 1 33 66 | S 56%, Ti 30% |
| 306.9 | 32.6 | A | 215 | 3.0 | 3 40 57 | S 56%, Ti 34% |
| 307.0 | 32.6 | A | 271 | 3.7 | 3 55 42 | S 56%, Ti 33% |
| 307.7 | 32.5 | A | 97.3 | 1.3 | 5 17 78 | S 50%, Ti 40% |
| 312.1 | 32.0 | A | 236 | 3.3 | 51 39 10 | S 60%, Ti 17% |
| 315.9 | 31.7 | A | 115 | 1.6 | 85 7 8 | S 64%, Ti 29% |
| 318.2 | 31.4 | A | 55.6 | 0.8 | 0 37 63 | S 60%, Nb 19%, Ti 19% |
| 320.4 | 31.2 | A | 28.6 | 0.4 | 55 13 32 | S 81% |
| 325.3 | 30.7 | A | 68.6 | 0.9 | 30 69 1 | S 60%, Ti 33% |
| 326.8 | 30.6 | A | 56.8 | 0.8 | 29 16 55 | S 64%, Ti 29% |
| 328.6 | 30.4 | A | 2.89 | 0.0 | 9 91 0 | S 67%, Ti 24% |
| 329.6 | 30.3 | A | 27.5 | 0.4 | 4 44 52 | S 66%, Ti 27% |
| 330.5 | 30.3 | A | 0.803 | 0.0 | 18 4 78 | S 71% |
| 334.8 | 29.9 | A | 7.87 | 0.1 | 40 43 16 | S 64%, Ti 30% |
| 336.7 | 29.7 | A | 14.6 | 0.2 | 22 77 0 | S 68%, Ti 24% |
| 338.0 | 29.6 | A | 37.0 | 0.5 | 97 0 2 | S 80% |
| 338.3 | 29.6 | A | 126 | 1.7 | 21 45 35 | S 64%, Ti 29% |
| 341.0 | 29.3 | A | 16.7 | 0.2 | 86 6 8 | S 77% |
| 346.0 | 28.9 | A | 65.8 | 0.9 | 8 46 46 | S 71%, Ti 17% |
| 349.7 | 28.6 | A | 33.1 | 0.5 | 15 40 45 | S 73%, Ti 21% |
| 354.5 | 28.2 | A | 54.0 | 0.7 | 0 3 97 | S 73%, Ti 21% |
| 356.8 | 28.0 | A | 132 | 1.8 | 75 14 11 | S 79% |
| 358.6 | 27.9 | A | 5.40 | 0.1 | 5 85 9 | S 71%, Ti 22% |
| 361.8 | 27.6 | A | 82.1 | 1.1 | 51 30 19 | S 82% |
| 367.3 | 27.2 | A | 62.8 | 0.9 | 2 68 30 | S 78%, Ti 18% |
| 368.6 | 27.1 | A | 11.9 | 0.2 | 47 22 31 | S 58%, Ti 39% |
| 381.6 | 26.2 | A | 356 | 4.9 | 16 28 56 | S 49%, Ti 46% |
| 409.8 | 24.4 | A | 3.33 | 0.0 | 95 0 5 | P 50%, S 48%; stretches P–S |
| 411.1 | 24.3 | A | 84.2 | 1.2 | 95 2 3 | P 50%, S 48%; stretches P–S |
| 421.3 | 23.7 | A | 193 | 2.7 | 1 38 62 | P 50%, S 48%; stretches P–S |
| 430.5 | 23.2 | A | 61.9 | 0.9 | 0 71 29 | S 50%, P 47%; stretches P–S |
| 445.4 | 22.5 | A | 196 | 2.7 | 0 49 51 | P 50%, S 49%; stretches P–S |
| 455.5 | 22.0 | A | 34.0 | 0.5 | 4 19 77 | P 49%, S 49%; stretches P–S |
| 524.1 | 19.1 | A | 0.439 | 0.0 | 31 37 32 | S 97%; stretches S–S |
| 532.5 | 18.8 | A | 0.248 | 0.0 | 3 56 42 | S 99%; stretches S–S |
| 537.9 | 18.6 | A | 0.953 | 0.0 | 1 61 38 | S 98%; stretches S–S |
| 538.4 | 18.6 | A | 0.0737 | 0.0 | 6 15 79 | S 99%; stretches S–S |
| 539.9 | 18.5 | A | 2.57 | 0.0 | 0 54 45 | S 98%; stretches S–S |
| 544.8 | 18.4 | A | 54.5 | 0.8 | 1 57 42 | S 99%; stretches S–S |
| 547.7 | 18.3 | A | 1.03 | 0.0 | 76 2 21 | S 98%; stretches S–S |
| 552.5 | 18.1 | A | 11.8 | 0.2 | 70 16 14 | S 98%; stretches S–S |

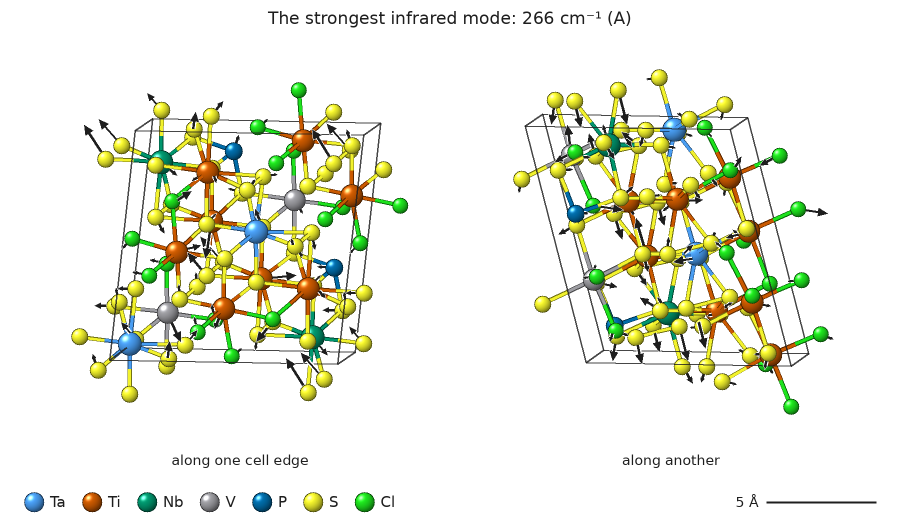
The strongest infrared mode of ordering F1-1 (P1), at 266 cm⁻¹ (A). Its kinetic energy and motion: S 54%, Ti 24%. The arrows give the atoms' displacements, much enlarged and seen along two edges of the cell. Those under 15% of the largest are left out.

### The spectrum

A line's oscillator tensor is S(αβ) = 4π(e²/4πε₀) p(α) p(β)/V, with e²/4πε₀ = 14.400 eV Å and V = 1167.60 Å³, times 521.47² to put it in cm⁻². With ε∞, from the permittivity's run, in the last row:

| cm⁻¹ | S xx | yy | zz | yz | xz | xy |
| --- | --- | --- | --- | --- | --- | --- |
| 58.3 | 3 | 24 | 0 | 0 | 0 | 8 |
| 64.5 | 3 | 1 | 3 | 2 | -3 | -2 |
| 65.1 | 0 | 0 | 0 | 0 | 0 | 0 |
| 67.2 | 2 | 41 | 0 | 1 | 0 | 8 |
| 70.6 | 0 | 9 | 21 | -13 | 1 | 0 |
| 74.3 | 14 | 25 | 30 | -27 | 20 | -18 |
| 74.8 | 2819 | 27 | 36 | 31 | -318 | -274 |
| 76.7 | 16 | 3 | 34 | 11 | -23 | -7 |
| 77.7 | 223 | 5 | 42 | 15 | -96 | -34 |
| 82.7 | 3 | 1 | 32 | 6 | -10 | -2 |
| 84.2 | 1 | 6 | 45 | -17 | -7 | 3 |
| 92.2 | 0 | 0 | 0 | 0 | 0 | 0 |
| 93.2 | 35 | 17 | 46 | 28 | -40 | -24 |
| 94.1 | 4 | 30 | 17 | -23 | -9 | 11 |
| 97.4 | 81 | 308 | 221 | 261 | -134 | -158 |
| 100.6 | 64 | 48 | 3 | 11 | -13 | -55 |
| 102.8 | 17 | 34 | 15 | 23 | -16 | -24 |
| 105.9 | 2773 | 558 | 635 | 595 | -1327 | -1244 |
| 107.9 | 230 | 8 | 546 | 64 | -354 | -42 |
| 108.3 | 944 | 635 | 93 | 243 | -296 | -774 |
| 109.4 | 420 | 250 | 3 | -27 | 35 | -324 |
| 112.1 | 0 | 586 | 842 | -702 | 9 | -7 |
| 113.1 | 104 | 23 | 161 | -61 | -129 | 49 |
| 116.5 | 83 | 30 | 174 | -72 | 121 | -50 |
| 117.0 | 2 | 1010 | 716 | -850 | 37 | -44 |
| 118.4 | 0 | 1304 | 2065 | -1641 | -3 | 2 |
| 120.5 | 105 | 120 | 0 | 2 | -2 | -113 |
| 122.1 | 10 | 327 | 637 | -456 | -79 | 56 |
| 124.2 | 11 | 389 | 142 | -235 | 39 | -65 |
| 125.8 | 0 | 37 | 19 | 26 | 0 | -1 |
| 126.0 | 21 | 23 | 233 | -73 | -71 | 22 |
| 128.7 | 6 | 40 | 0 | -4 | 1 | -16 |
| 132.2 | 2 | 363 | 212 | 278 | 21 | 27 |
| 133.4 | 61 | 11 | 61 | 26 | 61 | 26 |
| 136.5 | 114 | 55 | 109 | 77 | -111 | -79 |
| 138.2 | 7 | 61 | 366 | -150 | -51 | 21 |
| 141.3 | 1421 | 588 | 306 | 425 | -660 | -914 |
| 141.7 | 588 | 14 | 199 | 52 | -342 | -90 |
| 143.3 | 34 | 658 | 1341 | -939 | 214 | -150 |
| 143.6 | 0 | 3003 | 3381 | -3186 | -39 | 36 |
| 148.0 | 45 | 11 | 81 | -30 | -61 | 22 |
| 149.4 | 1 | 193 | 625 | -347 | -30 | 17 |
| 150.6 | 0 | 1515 | 2114 | -1790 | 12 | -10 |
| 151.2 | 57 | 223 | 0 | -3 | 2 | -113 |
| 154.3 | 442 | 351 | 20 | 84 | -94 | -394 |
| 157.4 | 58 | 85 | 390 | -182 | -151 | 70 |
| 159.6 | 2 | 205 | 105 | -147 | 14 | -19 |
| 163.5 | 244 | 900 | 102 | 303 | -158 | -468 |
| 164.2 | 741 | 1174 | 1894 | 1491 | -1185 | -933 |
| 165.6 | 63 | 671 | 976 | -809 | 248 | -206 |
| 166.2 | 231 | 5 | 47 | 15 | -104 | -33 |
| 167.6 | 166 | 66 | 58 | -62 | -98 | 105 |
| 169.0 | 9 | 120 | 253 | -175 | -49 | 34 |
| 170.3 | 23 | 117 | 150 | 133 | -59 | -52 |
| 170.6 | 1 | 105 | 94 | -99 | -7 | 8 |
| 172.4 | 1 | 360 | 600 | -464 | -25 | 20 |
| 173.7 | 3 | 71 | 165 | -108 | -22 | 14 |
| 183.1 | 715 | 901 | 589 | 729 | -649 | -803 |
| 186.6 | 169 | 186 | 15 | 52 | -50 | -177 |
| 188.6 | 398 | 26 | 1 | 5 | 20 | 101 |
| 189.4 | 11 | 646 | 1465 | -972 | -129 | 86 |
| 191.0 | 77 | 674 | 640 | -657 | -221 | 227 |
| 193.2 | 23 | 2389 | 3109 | -2725 | 266 | -233 |
| 195.7 | 17 | 408 | 619 | -502 | -104 | 84 |
| 198.3 | 26 | 2 | 346 | -26 | 94 | -7 |
| 200.4 | 667 | 21 | 22 | 21 | 120 | 117 |
| 202.2 | 152 | 4 | 80 | 19 | 110 | 26 |
| 205.5 | 6 | 6503 | 9219 | -7743 | 226 | -190 |
| 206.6 | 453 | 9 | 229 | -46 | -322 | 65 |
| 207.7 | 143 | 50 | 50 | 50 | -85 | -85 |
| 212.3 | 355 | 11 | 39 | 21 | -117 | -63 |
| 213.9 | 21 | 1312 | 1020 | -1157 | 146 | -165 |
| 215.4 | 370 | 302 | 55 | -129 | 142 | -334 |
| 216.3 | 139 | 605 | 26 | 125 | 60 | 290 |
| 219.2 | 0 | 84 | 28 | -49 | 3 | -6 |
| 222.3 | 9 | 1242 | 4669 | -2408 | 202 | -104 |
| 223.6 | 6 | 8194 | 2708 | -4711 | -127 | 221 |
| 226.2 | 52 | 1119 | 2674 | -1730 | 374 | -242 |
| 228.3 | 0 | 3583 | 6303 | -4752 | -13 | 10 |
| 230.9 | 29 | 9022 | 20383 | -13561 | -769 | 512 |
| 233.4 | 491 | 227 | 172 | -198 | -291 | 334 |
| 235.3 | 571 | 35 | 44 | 39 | -158 | -142 |
| 236.5 | 7 | 3593 | 6226 | -4730 | -216 | 164 |
| 237.0 | 625 | 5336 | 48 | 504 | -173 | -1827 |
| 237.4 | 126 | 248 | 359 | -298 | 213 | -177 |
| 238.6 | 330 | 2692 | 34 | -301 | 106 | -943 |
| 239.6 | 5 | 2542 | 381 | -985 | 46 | -118 |
| 239.8 | 68 | 1551 | 10621 | -4059 | -849 | 324 |
| 240.3 | 39 | 971 | 10 | -98 | 20 | -193 |
| 242.4 | 84 | 620 | 4380 | -1648 | -605 | 228 |
| 245.5 | 18 | 372 | 1825 | -823 | 182 | -82 |
| 247.7 | 142 | 713 | 4 | -57 | 25 | -319 |
| 248.6 | 390 | 5037 | 8573 | -6571 | -1830 | 1402 |
| 248.8 | 1453 | 3101 | 245 | -872 | 597 | -2123 |
| 250.2 | 31 | 2 | 2048 | -60 | -253 | 7 |
| 251.3 | 21 | 2724 | 35 | -309 | 27 | -239 |
| 252.7 | 47 | 1022 | 721 | -859 | 185 | -220 |
| 253.9 | 13 | 73 | 117 | -92 | -39 | 31 |
| 256.0 | 89 | 88 | 1307 | 339 | -342 | -89 |
| 257.7 | 1099 | 1233 | 111 | 371 | -350 | -1164 |
| 259.1 | 973 | 2275 | 92 | 459 | -300 | -1488 |
| 260.3 | 1937 | 2277 | 1255 | 1690 | -1559 | -2100 |
| 261.4 | 1683 | 1509 | 852 | 1133 | -1197 | -1593 |
| 264.7 | 357 | 16 | 3748 | -241 | -1156 | 74 |
| 266.3 | 25 | 17818 | 20158 | -18952 | 713 | -671 |
| 268.4 | 2473 | 5130 | 1033 | 2302 | -1598 | -3562 |
| 269.2 | 528 | 6207 | 18088 | -10596 | -3091 | 1811 |
| 270.3 | 196 | 448 | 636 | -534 | -353 | 296 |
| 270.6 | 436 | 2957 | 4654 | -3710 | 1425 | -1136 |
| 272.7 | 1845 | 351 | 390 | -370 | 848 | -805 |
| 273.8 | 0 | 1091 | 298 | -570 | 9 | -18 |
| 274.6 | 514 | 267 | 746 | -447 | -619 | 371 |
| 276.9 | 2887 | 1228 | 801 | 992 | -1521 | -1883 |
| 278.4 | 1956 | 41 | 29 | -34 | 236 | -283 |
| 280.6 | 86 | 756 | 1379 | 1021 | 345 | 255 |
| 283.5 | 868 | 2069 | 301 | -789 | 511 | -1340 |
| 284.0 | 2954 | 985 | 1448 | 1195 | -2069 | -1706 |
| 287.4 | 1310 | 189 | 96 | 135 | -354 | -498 |
| 289.2 | 401 | 3495 | 7435 | -5097 | -1726 | 1183 |
| 291.5 | 2138 | 1335 | 263 | 593 | -750 | -1690 |
| 295.0 | 204 | 6102 | 2893 | -4201 | 769 | -1116 |
| 297.2 | 10 | 171 | 637 | -330 | -81 | 42 |
| 300.9 | 31 | 4971 | 8428 | -6472 | -509 | 391 |
| 302.8 | 679 | 152 | 102 | -125 | 263 | -322 |
| 305.2 | 8 | 321 | 639 | -453 | -70 | 49 |
| 306.9 | 473 | 7498 | 10621 | -8924 | -2242 | 1884 |
| 307.0 | 700 | 12945 | 9758 | -11239 | 2613 | -3010 |
| 307.7 | 428 | 1430 | 6551 | -3061 | -1674 | 782 |
| 312.1 | 10347 | 7973 | 2066 | 4059 | -4624 | -9083 |
| 315.9 | 8475 | 710 | 783 | 745 | -2575 | -2453 |
| 318.2 | 0 | 1785 | 3018 | -2321 | -5 | 4 |
| 320.4 | 1368 | 327 | 780 | 505 | -1033 | -669 |
| 325.3 | 1779 | 4115 | 36 | -384 | 252 | -2706 |
| 326.8 | 1438 | 771 | 2705 | 1444 | -1972 | -1053 |
| 328.6 | 23 | 227 | 0 | -7 | -2 | 73 |
| 329.6 | 89 | 1054 | 1233 | 1140 | -332 | -307 |
| 330.5 | 13 | 3 | 54 | 12 | 26 | 6 |
| 334.8 | 275 | 296 | 109 | 180 | -174 | -285 |
| 336.7 | 283 | 975 | 3 | 54 | -29 | -526 |
| 338.0 | 3109 | 14 | 78 | 34 | -492 | -212 |
| 338.3 | 2260 | 4837 | 3761 | 4265 | -2915 | -3306 |
| 341.0 | 1242 | 85 | 114 | -98 | -376 | 325 |
| 346.0 | 464 | 2608 | 2613 | 2611 | -1101 | -1100 |
| 349.7 | 424 | 1141 | 1300 | 1218 | 743 | 696 |
| 354.5 | 8 | 141 | 4521 | 798 | 193 | 34 |
| 356.8 | 8577 | 1620 | 1197 | 1393 | 3204 | 3728 |
| 358.6 | 25 | 398 | 44 | -132 | -33 | 99 |
| 361.8 | 3622 | 2143 | 1329 | 1688 | -2194 | -2786 |
| 367.3 | 110 | 3668 | 1653 | 2462 | -426 | -635 |
| 368.6 | 489 | 226 | 315 | -267 | -393 | 332 |
| 381.6 | 4894 | 8652 | 17256 | 12219 | 9189 | 6507 |
| 409.8 | 274 | 1 | 14 | 4 | 61 | 16 |
| 411.1 | 6938 | 109 | 234 | 160 | -1273 | -871 |
| 421.3 | 84 | 6309 | 10264 | -8047 | 930 | -729 |
| 430.5 | 1 | 3806 | 1543 | 2423 | -32 | -50 |
| 445.4 | 11 | 8298 | 8614 | -8454 | -301 | 295 |
| 455.5 | 110 | 562 | 2268 | 1129 | 500 | 249 |
| 524.1 | 12 | 14 | 12 | 13 | -12 | -13 |
| 532.5 | 1 | 12 | 9 | -10 | 2 | -3 |
| 537.9 | 1 | 50 | 31 | 40 | 5 | 6 |
| 538.4 | 0 | 1 | 5 | 2 | 1 | 1 |
| 539.9 | 1 | 121 | 100 | 110 | -9 | -10 |
| 544.8 | 60 | 2689 | 1959 | 2295 | 344 | 403 |
| 547.7 | 68 | 2 | 19 | 6 | -36 | -12 |
| 552.5 | 711 | 167 | 143 | 154 | 318 | 344 |
| ε∞ | 5.921 | 7.012 | 7.506 | -1.282 | -0.291 | -0.371 |

Each line is a damped oscillator, which adds S/(ω₀² − ω² − iγω) to ε∞. A harmonic calculation gives no γ, so for drawing and tabulating the curves it is set to 3 cm⁻¹ plus 2% of ω₀, which is a setting and not a result. The peaks' heights rest on that, and their areas don't. With the complex index N = √ε, the reflectivity at normal incidence is |(N − 1)/(N + 1)|² and the absorption coefficient is 4πω Im N, with ω in cm⁻¹. Where a line is strong enough for its longitudinal frequency to lie well above it compared with the damping, the real part of the permittivity along its polarisation is negative over much of the range between the two, so light of that polarisation is strongly reflected there (a reststrahlen band), with a peak reflectivity that depends on the assumed damping. The permittivity has off-diagonal entries, which mix the polarisations, so these curves from its diagonal are approximate.

| cm⁻¹ | ε xx (real, imaginary) | ε yy (real, imaginary) | ε zz (real, imaginary) | Reflectivity along x, y, z (%) | Mean absorption (cm⁻¹) |
| --- | --- | --- | --- | --- | --- |
| 8 | 8.12, 0.01 | 10.86, 0.01 | 12.21, 0.01 | 23.1 28.6 30.8 | 0.0988 |
| 16 | 8.15, 0.01 | 10.88, 0.01 | 12.24, 0.01 | 23.1 28.6 30.8 | 0.407 |
| 24 | 8.20, 0.02 | 10.92, 0.02 | 12.28, 0.02 | 23.3 28.7 30.9 | 0.964 |
| 32 | 8.29, 0.03 | 10.97, 0.02 | 12.34, 0.03 | 23.5 28.8 31.0 | 1.86 |
| 40 | 8.43, 0.05 | 11.05, 0.03 | 12.43, 0.04 | 23.8 28.9 31.1 | 3.28 |
| 48 | 8.65, 0.08 | 11.15, 0.05 | 12.54, 0.05 | 24.3 29.1 31.3 | 5.75 |
| 56 | 9.03, 0.16 | 11.31, 0.10 | 12.70, 0.07 | 25.1 29.3 31.6 | 12.2 |
| 64 | 9.85, 0.43 | 11.43, 0.14 | 12.91, 0.11 | 26.7 29.5 31.9 | 27.9 |
| 72 | 12.55, 3.56 | 11.56, 0.21 | 13.20, 0.28 | 32.5 29.7 32.3 | 171 |
| 80 | 5.03, 1.73 | 11.73, 0.17 | 13.23, 0.33 | 16.3 30.0 32.4 | 151 |
| 88 | 7.28, 0.47 | 12.21, 0.24 | 13.66, 0.31 | 21.2 30.8 33.0 | 60.1 |
| 96 | 8.65, 0.78 | 12.88, 0.89 | 14.39, 0.79 | 24.4 31.9 34.0 | 145 |
| 104 | 10.62, 4.33 | 13.57, 1.62 | 15.51, 1.70 | 30.5 33.1 35.6 | 473 |
| 112 | 4.21, 2.08 | 12.32, 2.70 | 14.64, 3.28 | 14.9 31.7 35.0 | 610 |
| 120 | 5.89, 0.66 | 10.17, 3.38 | 11.52, 4.29 | 17.5 28.9 31.6 | 644 |
| 128 | 6.75, 0.39 | 10.97, 1.23 | 12.48, 1.44 | 19.8 28.9 31.4 | 249 |
| 136 | 7.66, 0.91 | 12.58, 1.47 | 14.78, 1.99 | 22.2 31.6 34.7 | 358 |
| 144 | 5.76, 1.60 | 10.96, 5.38 | 12.51, 6.88 | 18.0 32.0 35.2 | 1243 |
| 152 | 6.73, 0.74 | 9.79, 2.94 | 10.50, 3.60 | 19.9 27.9 29.6 | 736 |
| 160 | 7.04, 0.75 | 11.38, 1.96 | 12.77, 2.16 | 20.7 29.9 32.1 | 490 |
| 168 | 6.27, 0.92 | 10.15, 2.10 | 11.73, 2.67 | 18.7 27.9 30.8 | 632 |
| 176 | 6.91, 0.37 | 11.33, 1.11 | 12.85, 1.42 | 20.2 29.5 32.0 | 319 |
| 184 | 7.06, 0.92 | 12.69, 1.85 | 14.96, 1.97 | 20.8 31.9 35.0 | 529 |
| 192 | 6.94, 0.57 | 13.06, 3.49 | 15.41, 4.66 | 20.3 33.1 36.6 | 944 |
| 200 | 7.32, 0.87 | 13.82, 2.67 | 16.18, 3.85 | 21.4 33.7 37.0 | 831 |
| 208 | 7.16, 0.80 | 11.99, 4.44 | 12.97, 6.02 | 21.0 32.4 34.9 | 1389 |
| 216 | 7.18, 0.71 | 14.71, 4.12 | 17.25, 4.32 | 21.0 35.5 38.3 | 1067 |
| 224 | 7.68, 0.43 | 15.12, 9.67 | 20.00, 11.15 | 22.1 39.9 44.1 | 2318 |
| 232 | 8.33, 0.96 | 11.08, 10.83 | 10.37, 17.68 | 23.7 38.7 46.5 | 3790 |
| 240 | 7.91, 1.19 | 6.94, 10.27 | 7.50, 14.13 | 22.9 36.6 42.5 | 3945 |
| 248 | 8.52, 1.72 | 8.81, 8.66 | 6.83, 10.51 | 24.6 34.5 37.0 | 3442 |
| 256 | 9.06, 2.30 | 9.25, 6.69 | 9.17, 6.81 | 26.1 31.8 31.9 | 2660 |
| 264 | 7.75, 2.97 | 10.78, 11.94 | 13.73, 15.10 | 24.3 40.0 44.3 | 4402 |
| 272 | 7.44, 3.55 | 0.22, 9.63 | -2.66, 13.46 | 24.5 41.1 51.6 | 6456 |
| 280 | 6.32, 3.54 | 3.66, 4.55 | 1.88, 5.35 | 22.6 22.2 26.4 | 3636 |
| 288 | 5.72, 2.88 | 5.94, 4.89 | 5.05, 6.00 | 20.1 25.0 27.1 | 3263 |
| 296 | 6.19, 1.74 | 6.29, 6.05 | 6.18, 6.11 | 19.3 27.9 28.0 | 3188 |
| 304 | 7.96, 2.44 | 6.95, 8.91 | 6.05, 10.47 | 24.1 34.1 37.0 | 4636 |
| 312 | 7.06, 6.14 | 0.19, 7.85 | -1.41, 7.10 | 28.8 37.6 41.4 | 6675 |
| 320 | 3.35, 3.82 | 1.27, 3.75 | 0.60, 3.68 | 19.4 21.0 23.3 | 4478 |
| 328 | 4.03, 2.33 | 2.12, 3.16 | 2.14, 2.77 | 15.1 16.5 14.5 | 3159 |
| 336 | 5.02, 2.56 | 3.24, 2.88 | 3.42, 2.37 | 17.9 15.6 14.0 | 2678 |
| 344 | 4.27, 1.88 | 3.06, 2.29 | 3.87, 2.30 | 14.5 13.0 14.7 | 2343 |
| 352 | 5.38, 2.14 | 3.54, 1.73 | 4.21, 2.58 | 17.9 12.2 16.3 | 2217 |
| 360 | 3.64, 2.97 | 4.08, 1.92 | 3.89, 2.06 | 16.5 14.1 14.0 | 2555 |
| 368 | 3.50, 1.31 | 3.90, 1.95 | 4.67, 1.77 | 10.9 13.8 15.4 | 1890 |
| 376 | 4.36, 1.05 | 4.58, 1.65 | 5.92, 2.57 | 13.2 14.9 19.9 | 1804 |
| 384 | 3.83, 1.30 | 3.36, 2.12 | 2.83, 3.87 | 11.9 13.0 19.5 | 3013 |
| 392 | 4.21, 0.53 | 3.80, 0.73 | 3.24, 1.19 | 12.1 10.9 9.8 | 1052 |
| 400 | 4.80, 0.53 | 4.54, 0.47 | 4.33, 0.68 | 14.1 13.2 12.6 | 658 |
| 408 | 5.06, 1.35 | 5.17, 0.52 | 5.20, 0.74 | 15.8 15.3 15.5 | 979 |
| 416 | 3.82, 0.98 | 5.76, 1.05 | 5.93, 1.51 | 11.3 17.4 18.4 | 1347 |
| 424 | 4.15, 0.34 | 5.04, 1.64 | 4.50, 2.16 | 11.8 16.2 15.8 | 1669 |
| 432 | 4.44, 0.17 | 4.82, 1.37 | 4.68, 1.18 | 12.7 15.1 14.4 | 1123 |
| 440 | 4.64, 0.11 | 5.20, 1.29 | 5.35, 1.33 | 13.4 16.1 16.6 | 1089 |
| 448 | 4.78, 0.09 | 4.20, 1.55 | 4.37, 1.73 | 13.9 13.6 14.5 | 1497 |
| 456 | 4.87, 0.08 | 4.30, 0.61 | 4.32, 0.94 | 14.2 12.5 12.9 | 746 |
| 464 | 4.95, 0.06 | 4.66, 0.28 | 4.59, 0.40 | 14.4 13.5 13.3 | 335 |
| 472 | 5.03, 0.04 | 4.94, 0.17 | 4.95, 0.22 | 14.7 14.4 14.4 | 194 |
| 480 | 5.09, 0.04 | 5.14, 0.12 | 5.20, 0.15 | 14.9 15.1 15.3 | 138 |
| 488 | 5.15, 0.03 | 5.30, 0.10 | 5.40, 0.12 | 15.1 15.6 15.9 | 109 |
| 496 | 5.20, 0.03 | 5.43, 0.08 | 5.56, 0.10 | 15.2 16.0 16.4 | 91.8 |
| 504 | 5.25, 0.03 | 5.55, 0.07 | 5.70, 0.08 | 15.4 16.3 16.8 | 82.0 |
| 512 | 5.29, 0.03 | 5.66, 0.07 | 5.82, 0.08 | 15.5 16.6 17.1 | 78.2 |
| 520 | 5.33, 0.03 | 5.76, 0.08 | 5.93, 0.08 | 15.6 17.0 17.5 | 82.9 |
| 528 | 5.36, 0.03 | 5.87, 0.10 | 6.05, 0.10 | 15.7 17.3 17.8 | 104 |
| 536 | 5.40, 0.04 | 5.98, 0.20 | 6.16, 0.16 | 15.9 17.6 18.1 | 182 |
| 544 | 5.44, 0.07 | 5.89, 0.41 | 6.12, 0.32 | 16.0 17.4 18.0 | 371 |
| 552 | 5.41, 0.12 | 5.71, 0.23 | 6.02, 0.19 | 15.9 16.8 17.7 | 255 |
| 560 | 5.38, 0.06 | 5.80, 0.10 | 6.10, 0.09 | 15.8 17.1 17.9 | 121 |
| 568 | 5.41, 0.03 | 5.88, 0.06 | 6.19, 0.06 | 15.9 17.3 18.2 | 70.8 |
| 576 | 5.44, 0.02 | 5.95, 0.04 | 6.25, 0.04 | 16.0 17.5 18.4 | 51.7 |
| 584 | 5.47, 0.01 | 6.00, 0.03 | 6.31, 0.04 | 16.1 17.7 18.5 | 42.1 |
| 592 | 5.49, 0.01 | 6.05, 0.03 | 6.37, 0.03 | 16.1 17.8 18.7 | 36.2 |
| 600 | 5.51, 0.01 | 6.09, 0.03 | 6.41, 0.03 | 16.2 17.9 18.8 | 32.2 |
| 608 | 5.52, 0.01 | 6.13, 0.02 | 6.46, 0.02 | 16.2 18.0 18.9 | 29.3 |
| 616 | 5.54, 0.01 | 6.17, 0.02 | 6.50, 0.02 | 16.3 18.1 19.0 | 26.9 |
| 624 | 5.55, 0.01 | 6.20, 0.02 | 6.53, 0.02 | 16.3 18.2 19.1 | 25.0 |
| 632 | 5.57, 0.01 | 6.23, 0.02 | 6.57, 0.02 | 16.4 18.3 19.2 | 23.4 |
| 640 | 5.58, 0.01 | 6.25, 0.02 | 6.60, 0.02 | 16.4 18.4 19.3 | 22.0 |

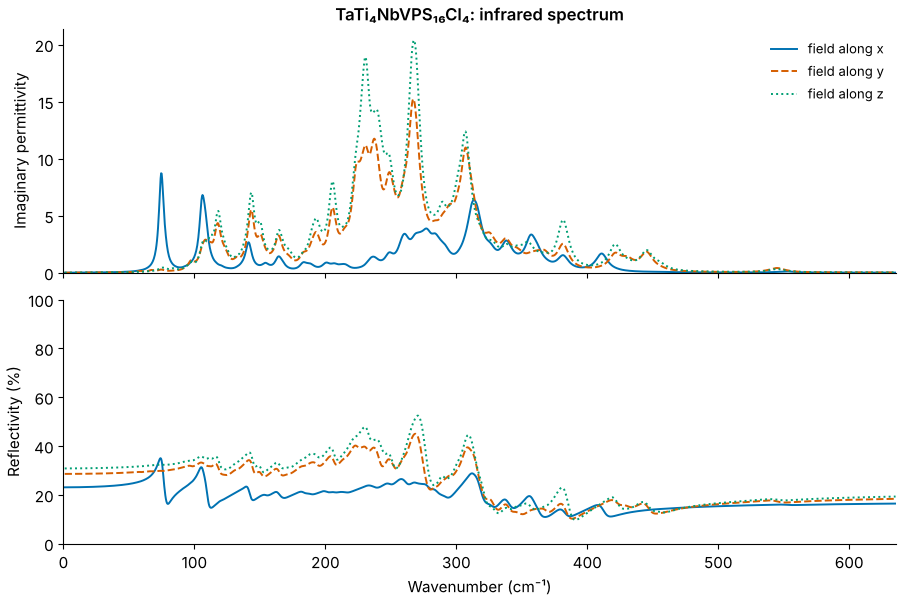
The imaginary permittivity (top) and the reflectivity at normal incidence (bottom) of ordering F1-1 (P1), for light polarised along each Cartesian axis. Each line has an assumed width of 3 cm⁻¹ plus 2% of its frequency.

Without damping, the widest bands of negative permittivity are 316–318 cm⁻¹ along x; 307–310 cm⁻¹ along y; 382–386 cm⁻¹ along z.

### Error bars

The whole strength is 7255 ± 2 km/mol per formula unit. Worked out again, it changes by 1.4 with the field's response from the other k-mesh.

The error bars are numerical, and rounded up. They leave out the functional's own error, which is usually the larger, and all effects of temperature.

### Limits

Widths are assumed. Overtones, combinations, free carriers and the shifts that a powder's grains cause are left out.
